# Simulated properties of NaZn2AsSe, polymorph F2-1

The nominal charges in NaZn2AsSe are Na +1, Zn +2, As -3 and Se -2. A structure search gave the polymorphs and their orderings their names. “The learned potential” is the interatomic potential of that search. PET-MAD and PET-OMat are open learned potentials, and are named wherever they're used. Our DFT code, like VASP, is a plane-wave DFT code. These logs supplement a report on the compound, whose other calculations supply the inputs that aren't derived here.

F2-1, an ordered state, as relaxed in r²SCAN+rVV10 with no U, in fractional coordinates:
P1; a 4.096, b 4.096, c 43.675, α 87.3, β 87.3, γ 60.0
Na 0.100 0.099 0.773
Na 0.155 0.154 0.608
Na 0.313 0.314 0.110
Na 0.375 0.375 0.942
Na 0.208 0.209 0.442
Na 0.259 0.261 0.276
Zn 0.061 0.060 0.890
Zn 0.746 0.745 0.837
Zn 0.456 0.455 0.708
Zn 0.805 0.804 0.660
Zn 0.610 0.611 0.223
Zn 0.959 0.960 0.175
Zn 0.670 0.671 0.044
Zn 0.021 0.021 0.997
Zn 0.506 0.505 0.555
Zn 0.854 0.854 0.507
Zn 0.562 0.563 0.376
Zn 0.910 0.911 0.329
As 0.726 0.726 0.894
As 0.474 0.474 0.651
As 0.941 0.942 0.231
As 0.691 0.691 0.988
As 0.836 0.836 0.563
As 0.579 0.580 0.320
Se 0.420 0.419 0.816
Se 0.782 0.781 0.730
Se 0.633 0.634 0.152
Se 0.996 0.996 0.067
Se 0.528 0.528 0.484
Se 0.889 0.889 0.399
Na has 6 As/Se at 3.00–3.17 Å; Zn has 3 or 4 As/Se at 2.37–2.56 Å.
By those neighbours, the Na polyhedra share edges with one another and form sheets; the Zn polyhedra share corners with one another and form sheets. All the bonds between cations and anions together form a three-dimensional network.

A calculation below may use another cell or other axes, or relax the structure again.

## Charges and bonding of NaZn2AsSe in polymorph F2-1

It is one ordered structure, in space group Cm.

Bader's analysis divides space at the surfaces across which the electron density has no gradient, so that each nucleus has a basin. The basins were found in the density of all electrons, rebuilt from the projector-augmented waves, with the weights of Yu and Trinkle in critic2. The smooth valence density was then added up in them, since a grid can't resolve the cusps at the nuclei.

The cell has 30 atoms, and these vectors in Å, which fix the axes x, y and z and all fractional coordinates: a₁ = (4.0960, 0.0001, 0.0000); a₂ = (2.0480, 3.5471, -0.0001); a₃ = (0.0010, 2.3420, 43.6126). The density is that of r²SCAN+rVV10 in VASP at 600 eV, on a 7×7×1 mesh of k-points, and is tabulated on a grid of 72×72×750 points.

```
       N       E                     dE             d eps       ncg     rms          rms(c)
DAV:   1    -0.313103798894E+03   -0.31310E+03   -0.91164E+00 13376   0.252E+01    0.334E+00
DAV:   2    -0.312764156941E+03    0.33964E+00   -0.22967E+00 12592   0.261E+01    0.132E+00
DAV:   3    -0.312750252243E+03    0.13905E-01   -0.52119E-01 13376   0.124E+01    0.549E-01
DAV:   4    -0.312750463919E+03   -0.21168E-03   -0.13397E-01 14040   0.632E+00    0.223E-01
DAV:   5    -0.312751327288E+03   -0.86337E-03   -0.25554E-02 14664   0.203E+00    0.134E-01
DAV:   6    -0.312750869047E+03    0.45824E-03   -0.44535E-03 13392   0.892E-01    0.691E-02
DAV:   7    -0.312750342688E+03    0.52636E-03   -0.10959E-03 12064   0.448E-01    0.269E-02
DAV:   8    -0.312750179448E+03    0.16324E-03   -0.23314E-04 11752   0.292E-01    0.138E-02
DAV:   9    -0.312750126976E+03    0.52472E-04   -0.67034E-05  9784   0.989E-02    0.772E-03
DAV:  10    -0.312750091967E+03    0.35008E-04   -0.13550E-05  6336   0.661E-02    0.245E-03
DAV:  11    -0.312750085320E+03    0.66468E-05   -0.94549E-06  6264   0.388E-02
   1 F= -.31275009E+03 E0= -.31275009E+03  d E =-.423544E-12
```

This is critic2's table, with the atoms in order of atomic number. Volumes are in bohr³, each of 0.14818 Å³. The last column has the valence electrons in each basin, and the columns cp, ncp and mult, which label the sites, aren't used. Nor are Pop and Lap, the sums of the whole density and its Laplacian, which the cusps spoil.

```
* Integrated atomic properties
# Integrable properties 1 to 4
# Id   cp   ncp   Name  Z   mult     Volume            Pop             Lap          electrons
  1    1    1      Na   11  --   6.49907944E+01  1.01769703E+01 -1.95696208E-01  6.14557153E+00
  2    2    2      Na   11  --   6.25942861E+01  1.01800231E+01 -7.20812204E-02  6.15804279E+00
  3    3    3      Na   11  --   6.49103169E+01  1.00693697E+01 -1.08151007E-01  6.14628086E+00
  4    4    4      Na   11  --   6.59140188E+01  1.02757143E+01 -6.55526491E-02  6.15324765E+00
  5    5    5      Na   11  --   6.48017507E+01  1.01620400E+01 -2.29153113E-01  6.14637432E+00
  6    6    6      Na   11  --   6.27042392E+01  1.01534083E+01 -1.96317655E-01  6.15783575E+00
  7    7    7      Zn   30  --   1.20151822E+02  2.88155548E+01 -6.12632039E-01  1.15341242E+01
  8    8    8      Zn   30  --   1.01552973E+02  2.86173184E+01  1.94959130E-02  1.12758949E+01
  9    9    9      Zn   30  --   1.01996391E+02  2.91694986E+01  3.03586364E-01  1.12662202E+01
  10   10   10     Zn   30  --   1.07712150E+02  3.09502874E+01 -2.27175698E+00  1.14750134E+01
  11   11   11     Zn   30  --   1.08526599E+02  2.89249562E+01 -9.90984026E-01  1.14796424E+01
  12   12   12     Zn   30  --   1.02674513E+02  3.31419078E+01  4.39211198E-01  1.12677057E+01
  13   13   13     Zn   30  --   1.02274829E+02  2.82482933E+01  1.60949066E-01  1.12711232E+01
  14   14   14     Zn   30  --   1.10837181E+02  2.86199819E+01 -6.15736386E-02  1.14806300E+01
  15   15   15     Zn   30  --   1.08473687E+02  2.85570300E+01 -1.69887346E-01  1.14797992E+01
  16   16   16     Zn   30  --   1.02641664E+02  2.88656570E+01  3.85258895E-01  1.12680668E+01
  17   17   17     Zn   30  --   1.02057657E+02  2.84732237E+01  3.22329532E-01  1.12662544E+01
  18   18   18     Zn   30  --   1.07800882E+02  2.83727678E+01 -1.42290026E+00  1.14751838E+01
  19   19   19     As   33  --   2.00401042E+02  3.32304831E+01  7.76155288E-01  1.59823420E+01
  20   20   20     As   33  --   2.02583182E+02  3.33711541E+01  2.33685702E+00  1.60393850E+01
  21   21   21     As   33  --   2.02613883E+02  3.29058844E+01  3.10697266E-01  1.60253695E+01
  22   22   22     As   33  --   2.05721017E+02  3.36096006E+01 -2.79369320E-01  1.60357718E+01
  23   23   23     As   33  --   2.02305929E+02  3.41540086E+01 -1.18195438E+00  1.60247872E+01
  24   24   24     As   33  --   2.02846077E+02  3.35395229E+01 -1.38683125E-01  1.60393829E+01
  25   25   25     Se   34  --   2.35960758E+02  3.59504929E+01  2.23229256E-01  7.05512646E+00
  26   26   26     Se   34  --   2.31838301E+02  3.37058148E+01 -1.44591767E-01  7.06654736E+00
  27   27   27     Se   34  --   2.32816011E+02  3.39045407E+01  4.71171713E-01  7.07574300E+00
  28   28   28     Se   34  --   2.32055604E+02  3.43451275E+01  3.37196465E-01  7.06638039E+00
  29   29   29     Se   34  --   2.32351072E+02  5.10318806E+01  8.15438665E-01  7.07577981E+00
  30   30   30     Se   34  --   2.31959137E+02  5.19998506E+01  1.23970809E+00  7.06637374E+00
------------------------------------------------------------------------------------------------
  Sum                            4.27606777E+03  8.53522363E+02  2.06998862E-11  3.12000000E+02
```

critic2 took 14.2 s, reading the grids included, with 16 threads (Intel(R) Xeon(R) Processor).

The basins hold 312.000 of the cell's 312 valence electrons, and fill 633.65 of its 633.65 Å³. An atom's charge is the valence count that the calculation gives it, less the electrons N in its basin. Its radius is that of a sphere of the basin's volume.

| Site | Atoms | Fractional position | Valence | N | Charge (e) | Volume (Å³) | Radius (Å) |
| --- | --- | --- | --- | --- | --- | --- | --- |
| Na1 | 1 | 0.100 0.801 0.227 | 7 | 6.146 | +0.854 | 9.63 | 1.32 |
| Na2 | 1 | 0.155 0.691 0.392 | 7 | 6.158 | +0.842 | 9.28 | 1.30 |
| Na3 | 1 | 0.313 0.373 0.890 | 7 | 6.146 | +0.854 | 9.62 | 1.32 |
| Na4 | 1 | 0.375 0.251 0.058 | 7 | 6.153 | +0.847 | 9.77 | 1.33 |
| Na5 | 1 | 0.208 0.583 0.558 | 7 | 6.146 | +0.854 | 9.60 | 1.32 |
| Na6 | 1 | 0.259 0.480 0.724 | 7 | 6.158 | +0.842 | 9.29 | 1.30 |
| Zn1 | 1 | 0.061 0.879 0.110 | 12 | 11.534 | +0.466 | 17.80 | 1.62 |
| Zn2 | 1 | 0.746 0.509 0.163 | 12 | 11.276 | +0.724 | 15.05 | 1.53 |
| Zn3 | 1 | 0.456 0.089 0.292 | 12 | 11.266 | +0.734 | 15.11 | 1.53 |
| Zn4 | 1 | 0.805 0.391 0.340 | 12 | 11.475 | +0.525 | 15.96 | 1.56 |
| Zn5 | 1 | 0.610 0.779 0.777 | 12 | 11.480 | +0.520 | 16.08 | 1.57 |
| Zn6 | 1 | 0.959 0.082 0.825 | 12 | 11.268 | +0.732 | 15.21 | 1.54 |
| Zn7 | 1 | 0.670 0.659 0.956 | 12 | 11.271 | +0.729 | 15.16 | 1.54 |
| Zn8 | 1 | 0.021 0.957 0.003 | 12 | 11.481 | +0.519 | 16.42 | 1.58 |
| Zn9 | 1 | 0.506 0.989 0.445 | 12 | 11.480 | +0.520 | 16.07 | 1.57 |
| Zn10 | 1 | 0.854 0.291 0.493 | 12 | 11.268 | +0.732 | 15.21 | 1.54 |
| Zn11 | 1 | 0.562 0.875 0.624 | 12 | 11.266 | +0.734 | 15.12 | 1.53 |
| Zn12 | 1 | 0.910 0.180 0.671 | 12 | 11.475 | +0.525 | 15.97 | 1.56 |
| As1 | 1 | 0.726 0.548 0.106 | 15 | 15.982 | -0.982 | 29.70 | 1.92 |
| As2 | 1 | 0.474 0.052 0.349 | 15 | 16.039 | -1.039 | 30.02 | 1.93 |
| As3 | 1 | 0.941 0.118 0.769 | 15 | 16.025 | -1.025 | 30.02 | 1.93 |
| As4 | 1 | 0.691 0.618 0.012 | 15 | 16.036 | -1.036 | 30.48 | 1.94 |
| As5 | 1 | 0.836 0.328 0.437 | 15 | 16.025 | -1.025 | 29.98 | 1.93 |
| As6 | 1 | 0.579 0.841 0.680 | 15 | 16.039 | -1.039 | 30.06 | 1.93 |
| Se1 | 1 | 0.420 0.162 0.184 | 6 | 7.055 | -1.055 | 34.97 | 2.03 |
| Se2 | 1 | 0.782 0.437 0.270 | 6 | 7.066 | -1.066 | 34.35 | 2.02 |
| Se3 | 1 | 0.633 0.733 0.848 | 6 | 7.076 | -1.076 | 34.50 | 2.02 |
| Se4 | 1 | 0.996 0.008 0.933 | 6 | 7.066 | -1.066 | 34.39 | 2.02 |
| Se5 | 1 | 0.528 0.943 0.516 | 6 | 7.076 | -1.076 | 34.43 | 2.02 |
| Se6 | 1 | 0.888 0.222 0.601 | 6 | 7.066 | -1.066 | 34.37 | 2.02 |

For an error bar the charges were found again in r²SCAN with lighter settings: 500 eV, a 3×3×1 mesh, a grid of 60×60×600 points and no rVV10.

```
* Integrated atomic properties
# Integrable properties 1 to 4
# Id   cp   ncp   Name  Z   mult     Volume            Pop             Lap          electrons
  1    1    1      Na   11  --   6.49952752E+01  1.05924332E+01  6.77577999E-01  6.13995521E+00
  2    2    2      Na   11  --   6.26040369E+01  1.00021614E+01  2.71478314E-01  6.15291470E+00
  3    3    3      Na   11  --   6.49200032E+01  1.02689101E+01  3.65378954E-01  6.14112340E+00
  4    4    4      Na   11  --   6.59523633E+01  1.00018695E+01 -1.75709699E-02  6.14871895E+00
  5    5    5      Na   11  --   6.48198662E+01  1.01489818E+01  2.33922237E-01  6.14135969E+00
  6    6    6      Na   11  --   6.27107900E+01  1.00120367E+01  2.28823347E-01  6.15267474E+00
  7    7    7      Zn   30  --   1.17678190E+02  2.81693329E+01 -5.65230640E-02  1.14714986E+01
  8    8    8      Zn   30  --   1.00581862E+02  2.77844056E+01 -2.34981722E-01  1.12504920E+01
  9    9    9      Zn   30  --   1.01199886E+02  2.78964429E+01  1.01607092E-01  1.12431666E+01
  10   10   10     Zn   30  --   1.05363443E+02  2.84185430E+01 -1.35114132E+00  1.14137062E+01
  11   11   11     Zn   30  --   1.06170107E+02  2.85871648E+01 -4.04573005E-01  1.14183755E+01
  12   12   12     Zn   30  --   1.01874796E+02  2.85378272E+01  5.63683500E-01  1.12446958E+01
  13   13   13     Zn   30  --   1.01472829E+02  2.81250248E+01  6.63591681E-02  1.12477030E+01
  14   14   14     Zn   30  --   1.08412825E+02  2.83736981E+01 -5.15882342E-01  1.14192053E+01
  15   15   15     Zn   30  --   1.06107589E+02  2.85039447E+01 -1.30504423E-01  1.14186471E+01
  16   16   16     Zn   30  --   1.01844299E+02  2.86019407E+01  4.72751457E-01  1.12450749E+01
  17   17   17     Zn   30  --   1.01258000E+02  2.83560690E+01  1.95119784E-02  1.12431878E+01
  18   18   18     Zn   30  --   1.05446615E+02  2.81530518E+01  5.01964743E-01  1.14140981E+01
  19   19   19     As   33  --   2.02609412E+02  3.25989165E+01  1.03685566E-01  1.60433016E+01
  20   20   20     As   33  --   2.04811085E+02  3.30856419E+01  2.95345767E-01  1.61001641E+01
  21   21   21     As   33  --   2.04863267E+02  3.27256722E+01 -3.03909727E-01  1.60863019E+01
  22   22   22     As   33  --   2.08039794E+02  3.30501944E+01  1.44921983E-01  1.60975275E+01
  23   23   23     As   33  --   2.04530132E+02  3.32388838E+01 -7.82759431E-01  1.60855731E+01
  24   24   24     As   33  --   2.05051984E+02  3.40482024E+01 -8.68556203E-01  1.61000684E+01
  25   25   25     Se   34  --   2.37161743E+02  3.38260472E+01 -3.20875883E-01  7.08753554E+00
  26   26   26     Se   34  --   2.32743501E+02  4.16385947E+01  7.81427856E-01  7.09460739E+00
  27   27   27     Se   34  --   2.33711965E+02  3.41985994E+01 -6.94428868E-02  7.10399441E+00
  28   28   28     Se   34  --   2.32994931E+02  3.46496121E+01 -4.83536388E-02  7.09535515E+00
  29   29   29     Se   34  --   2.33271363E+02  3.35319069E+01  2.19844975E-01  7.10410403E+00
  30   30   30     Se   34  --   2.32865817E+02  3.38083101E+01  5.67896749E-02  7.09486695E+00
------------------------------------------------------------------------------------------------
  Sum                            4.27606777E+03  8.10934420E+02 -2.61041189E-14  3.11999998E+02
```

critic2 took 5.2 s, reading the grids included, with 16 threads (Intel(R) Xeon(R) Processor).

Then they were found with those settings in the hybrid HSE06.

```
       N       E                     dE             d eps       ncg     rms          rms(c)
DAV:   1    -0.101481926332E+03   -0.10148E+03   -0.94259E+00  2724   0.324E+01    0.474E+00
DAV:   2    -0.101600369679E+03   -0.11844E+00   -0.13946E+00  2820   0.600E+00    0.388E+00
DAV:   3    -0.101578108688E+03    0.22261E-01   -0.65482E-02  2460   0.282E+00    0.287E+00
DAV:   4    -0.101569177821E+03    0.89309E-02   -0.17915E-02  2280   0.128E+00    0.206E+00
DAV:   5    -0.101565100985E+03    0.40768E-02   -0.40028E-03  1620   0.441E-01    0.146E+00
DAV:   6    -0.101562834595E+03    0.22664E-02   -0.13272E-03  1260   0.225E-01    0.108E+00
DAV:   7    -0.101561569533E+03    0.12651E-02   -0.92720E-04  1164   0.197E-01    0.748E-01
DAV:   8    -0.101560877854E+03    0.69168E-03   -0.50782E-04  1080   0.193E-01    0.550E-01
DAV:   9    -0.101560508316E+03    0.36954E-03   -0.46102E-04  1080   0.150E-01    0.401E-01
DAV:  10    -0.101560312652E+03    0.19566E-03   -0.36669E-04  1080   0.160E-01    0.290E-01
DAV:  11    -0.101560213837E+03    0.98815E-04   -0.28817E-04  1080   0.122E-01    0.207E-01
DAV:  12    -0.101560165781E+03    0.48056E-04   -0.22294E-04  1080   0.121E-01    0.145E-01
DAV:  13    -0.101560143325E+03    0.22456E-04   -0.15277E-04  1080   0.991E-02    0.101E-01
DAV:  14    -0.101560134346E+03    0.89788E-05   -0.11406E-04  1008   0.803E-02
   1 F= -.10156013E+03 E0= -.10156013E+03  d E =-.862182E-27
```

```
* Integrated atomic properties
# Integrable properties 1 to 4
# Id   cp   ncp   Name  Z   mult     Volume            Pop             Lap          electrons
  1    1    1      Na   11  --   6.52208402E+01  1.05983275E+01  1.17742304E+00  6.14555477E+00
  2    2    2      Na   11  --   6.27334143E+01  1.00105203E+01  4.02094333E-01  6.16082275E+00
  3    3    3      Na   11  --   6.51397119E+01  1.02747190E+01  6.28499132E-01  6.14675463E+00
  4    4    4      Na   11  --   6.61438407E+01  1.00099808E+01 -1.65468736E-02  6.15649112E+00
  5    5    5      Na   11  --   6.50344761E+01  1.01547821E+01  3.62517539E-01  6.14694810E+00
  6    6    6      Na   11  --   6.28444135E+01  1.00204160E+01  3.68923993E-01  6.16063052E+00
  7    7    7      Zn   30  --   1.15586757E+02  2.81410848E+01 -2.43181443E-02  1.14439256E+01
  8    8    8      Zn   30  --   9.95996207E+01  2.77679081E+01 -1.91743329E-01  1.12341684E+01
  9    9    9      Zn   30  --   9.99415805E+01  2.78781075E+01  1.44659921E-01  1.12249743E+01
  10   10   10     Zn   30  --   1.03894966E+02  2.83982604E+01 -1.59312123E+00  1.13937099E+01
  11   11   11     Zn   30  --   1.04670379E+02  2.85665637E+01 -5.00591200E-01  1.13981355E+01
  12   12   12     Zn   30  --   1.00606387E+02  2.85194388E+01  5.95370746E-01  1.12265620E+01
  13   13   13     Zn   30  --   1.00201244E+02  2.81062898E+01  1.06176866E-01  1.12293220E+01
  14   14   14     Zn   30  --   1.06829585E+02  2.83529078E+01 -6.03105920E-01  1.13988227E+01
  15   15   15     Zn   30  --   1.04593621E+02  2.84830179E+01 -1.08135586E-01  1.13980141E+01
  16   16   16     Zn   30  --   1.00571207E+02  2.85834935E+01  5.10186000E-01  1.12268336E+01
  17   17   17     Zn   30  --   9.99939369E+01  2.83375393E+01  7.19853067E-02  1.12248897E+01
  18   18   18     Zn   30  --   1.03963319E+02  2.81323972E+01  4.51487097E-01  1.13938426E+01
  19   19   19     As   33  --   2.04624977E+02  3.26253815E+01  8.21883955E-02  1.60691225E+01
  20   20   20     As   33  --   2.06526805E+02  3.31078962E+01  2.62421048E-01  1.61214366E+01
  21   21   21     As   33  --   2.06574483E+02  3.27476094E+01 -3.32381429E-01  1.61074020E+01
  22   22   22     As   33  --   2.09863919E+02  3.30728233E+01  1.40586887E-01  1.61193605E+01
  23   23   23     As   33  --   2.06243320E+02  3.32611441E+01 -9.01739970E-01  1.61068916E+01
  24   24   24     As   33  --   2.06766391E+02  3.40704445E+01 -9.67212536E-01  1.61214264E+01
  25   25   25     Se   34  --   2.37988712E+02  3.38378823E+01 -6.83044492E-01  7.09908372E+00
  26   26   26     Se   34  --   2.33577957E+02  4.16488107E+01  7.36266686E-01  7.10456106E+00
  27   27   27     Se   34  --   2.34593301E+02  3.42091992E+01 -2.00803076E-01  7.11464005E+00
  28   28   28     Se   34  --   2.33856465E+02  3.46599607E+01 -1.13637336E-01  7.10567242E+00
  29   29   29     Se   34  --   2.34152825E+02  3.35425958E+01  1.55615378E-01  7.11468538E+00
  30   30   30     Se   34  --   2.33729315E+02  3.38188712E+01  3.99787452E-02  7.10531310E+00
------------------------------------------------------------------------------------------------
  Sum                            4.27606777E+03  8.10938373E+02 -2.57988075E-14  3.11999998E+02
```

The error bar is the root of the sum of the squares of the two changes in each element's mean. It covers the settings and the choice between these two functionals, and not the choice of how to divide space.

| Element | First run (e) | Lighter settings (e) | HSE06 (e) | ± |
| --- | --- | --- | --- | --- |
| Na | +0.849 | +0.854 | +0.847 | 0.008 |
| Zn | +0.622 | +0.664 | +0.684 | 0.047 |
| As | -1.025 | -1.086 | -1.108 | 0.065 |
| Se | -1.068 | -1.097 | -1.107 | 0.031 |

Hirshfeld's rule divides space otherwise. It shares the density at each point among the atoms in proportion to their free, neutral densities, and usually gives smaller charges. Here it was applied to the smooth valence density of the first run.

```
* Integrated atomic properties
# Integrable properties 1 to 4
# Id   cp   ncp   Name  Z   mult     Volume            Pop             Lap          electrons
  1    1    1      Na   11  --   1.35940687E+02  1.08967205E+01  1.14553222E+00  6.84645012E+00
  2    2    2      Na   11  --   1.20164286E+02  1.08850440E+01  9.59765931E-01  6.87600578E+00
  3    3    3      Na   11  --   1.35928225E+02  1.07879790E+01  1.14062174E+00  6.84591046E+00
  4    4    4      Na   11  --   1.28562111E+02  1.09700260E+01  9.64507653E-01  6.85887515E+00
  5    5    5      Na   11  --   1.35565417E+02  1.08808233E+01  1.26321855E+00  6.84612620E+00
  6    6    6      Na   11  --   1.20500259E+02  1.08582274E+01  9.53352648E-01  6.87555887E+00
  7    7    7      Zn   30  --   1.30528008E+02  2.91021932E+01 -5.05086011E-01  1.18531451E+01
  8    8    8      Zn   30  --   1.28983962E+02  2.91250505E+01 -2.81747379E-02  1.17790137E+01
  9    9    9      Zn   30  --   1.28405821E+02  2.96778412E+01 -4.40377533E-02  1.17709456E+01
  10   10   10     Zn   30  --   1.23677076E+02  3.13029311E+01 -4.41660327E-01  1.18570384E+01
  11   11   11     Zn   30  --   1.24458452E+02  2.92716679E+01 -4.31642830E-01  1.18564430E+01
  12   12   12     Zn   30  --   1.29189517E+02  3.36490733E+01 -7.40203099E-02  1.17714853E+01
  13   13   13     Zn   30  --   1.28601088E+02  2.87544398E+01 -3.49649367E-02  1.17736957E+01
  14   14   14     Zn   30  --   1.25291147E+02  2.89705002E+01 -4.15435910E-01  1.18604439E+01
  15   15   15     Zn   30  --   1.24384580E+02  2.89033496E+01 -4.17161879E-01  1.18562524E+01
  16   16   16     Zn   30  --   1.29088331E+02  2.93722022E+01  3.84541624E-02  1.17712948E+01
  17   17   17     Zn   30  --   1.28511720E+02  2.89817331E+01  4.70214155E-02  1.17711193E+01
  18   18   18     Zn   30  --   1.23778815E+02  2.87253543E+01 -4.07232255E-01  1.18571680E+01
  19   19   19     As   33  --   1.57390748E+02  3.25171726E+01  1.54622037E-01  1.52228823E+01
  20   20   20     As   33  --   1.56643175E+02  3.26128107E+01  1.25765657E-01  1.52350006E+01
  21   21   21     As   33  --   1.56921194E+02  3.21568521E+01  1.34963658E-01  1.52300335E+01
  22   22   22     As   33  --   1.58591453E+02  3.28600915E+01  9.91039028E-02  1.52408700E+01
  23   23   23     As   33  --   1.56757356E+02  3.34053853E+01  1.11059155E-01  1.52297585E+01
  24   24   24     As   33  --   1.56776108E+02  3.27813094E+01  1.03474755E-01  1.52351750E+01
  25   25   25     Se   34  --   1.74497387E+02  3.51620161E+01 -6.84707991E-01  6.28932991E+00
  26   26   26     Se   34  --   1.71232667E+02  3.28912439E+01 -6.87049708E-01  6.27498501E+00
  27   27   27     Se   34  --   1.71593884E+02  3.30880197E+01 -6.79343129E-01  6.28216636E+00
  28   28   28     Se   34  --   1.71409177E+02  3.35313567E+01 -6.96127083E-01  6.27551104E+00
  29   29   29     Se   34  --   1.71366221E+02  5.02150457E+01 -8.44664011E-01  6.28194314E+00
  30   30   30     Se   34  --   1.71328899E+02  5.11859029E+01 -8.50154607E-01  6.27537292E+00
------------------------------------------------------------------------------------------------
  Sum                            4.27606777E+03  8.53522363E+02  3.60867891E-09  3.12000000E+02
```

critic2 took 40.2 s, reading the grids included, with 16 threads (Intel(R) Xeon(R) Processor).

| Element | Valence | Mean N | Hirshfeld charge (e) | Bader charge (e) |
| --- | --- | --- | --- | --- |
| Na | 7 | 6.858 | +0.142 | +0.849 |
| Zn | 12 | 11.815 | +0.185 | +0.622 |
| As | 15 | 15.232 | -0.232 | -1.025 |
| Se | 6 | 6.280 | -0.280 | -1.068 |

The nominal charges are oxidation states that were assumed with the composition, and not calculated, so they need not be this structure's. Against them the mean Bader charges are Na +0.85 for +1 (85%), Zn +0.62 for +2 (31%), As -1.02 for -3 (34%) and Se -1.07 for -2 (53%).

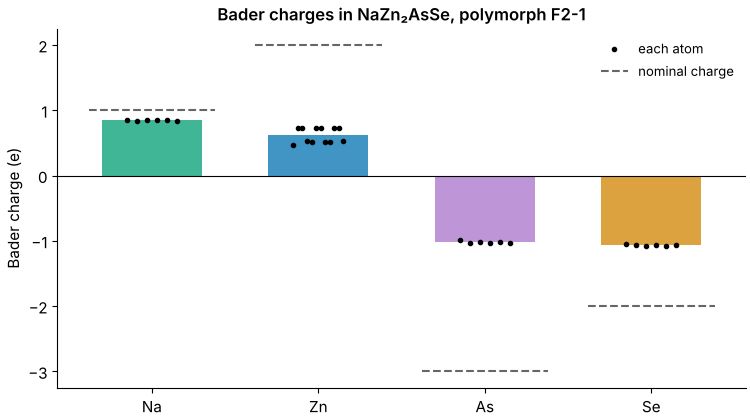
The Bader charge of each atom (dots) and each element's mean (bars), with the assumed nominal charges (dashed).

Neighbours are pairs with no third atom in the sphere that they span, and within 1.2 times either atom's nearest distance, with each distance scaled by the two covalent radii. A contact with under a fifth of the density of the densest one between the same elements is left out, as is one whose line dips twice. Along each pair's straight line the density of all electrons was interpolated, and its least value found. That lies close to the bond critical point of an unbent bond. It is low where closed shells touch, and higher where electrons are shared. Its place divides the distance into two radii.

| Pair | Distance (Å) | In the cell | Least density (e/Å³) | First radius (Å) | Second radius (Å) |
| --- | --- | --- | --- | --- | --- |
| Zn1–As1 | 2.371 | 3 | 0.492 | 1.09 | 1.28 |
| Zn5–As3 | 2.389 | 3 | 0.475 | 1.10 | 1.29 |
| Zn9–As5 | 2.389 | 3 | 0.475 | 1.10 | 1.29 |
| Zn4–As2 | 2.396 | 3 | 0.469 | 1.10 | 1.29 |
| Zn8–As4 | 2.396 | 3 | 0.468 | 1.10 | 1.29 |
| Zn12–As6 | 2.396 | 3 | 0.469 | 1.10 | 1.29 |
| Zn10–As5 | 2.453 | 1 | 0.420 | 1.13 | 1.32 |
| Zn6–As3 | 2.455 | 1 | 0.419 | 1.13 | 1.33 |
| Zn3–As2 | 2.458 | 1 | 0.416 | 1.13 | 1.33 |
| Zn7–As4 | 2.458 | 1 | 0.416 | 1.13 | 1.33 |
| Zn11–As6 | 2.459 | 1 | 0.415 | 1.13 | 1.33 |
| Zn2–As1 | 2.483 | 1 | 0.397 | 1.14 | 1.34 |
| Zn2–Se1 | 2.544 | 3 | 0.358 | 1.12 | 1.42 |
| Zn3–Se2 | 2.555 | 1 | 0.349 | 1.12 | 1.43 |
| Zn11–Se6 | 2.555 | 1 | 0.349 | 1.12 | 1.43 |
| Zn3–Se2 | 2.556 | 2 | 0.348 | 1.12 | 1.43 |
| Zn7–Se4 | 2.556 | 1 | 0.348 | 1.12 | 1.43 |
| Zn11–Se6 | 2.556 | 1 | 0.349 | 1.12 | 1.43 |
| Zn11–Se6 | 2.557 | 1 | 0.348 | 1.13 | 1.43 |
| Zn7–Se4 | 2.558 | 2 | 0.347 | 1.13 | 1.43 |
| Zn6–Se3 | 2.560 | 3 | 0.346 | 1.13 | 1.43 |
| Zn10–Se5 | 2.560 | 2 | 0.346 | 1.13 | 1.43 |
| Zn10–Se5 | 2.561 | 1 | 0.345 | 1.13 | 1.43 |
| Zn4–Se2 | 3.040 | 1 | 0.138 | 1.34 | 1.70 |
| Zn12–Se6 | 3.043 | 1 | 0.137 | 1.34 | 1.70 |
| Zn8–Se4 | 3.044 | 1 | 0.137 | 1.34 | 1.70 |
| Na5–Se5 | 2.996 | 1 | 0.072 | 1.17 | 1.83 |
| Na5–Se5 | 2.997 | 1 | 0.072 | 1.17 | 1.83 |
| Na5–Se5 | 3.000 | 1 | 0.071 | 1.17 | 1.83 |
| Na3–Se3 | 3.003 | 1 | 0.071 | 1.17 | 1.83 |
| Na3–Se3 | 3.004 | 1 | 0.071 | 1.17 | 1.83 |
| Na3–Se3 | 3.006 | 1 | 0.070 | 1.17 | 1.83 |
| Na1–Se1 | 3.013 | 1 | 0.070 | 1.18 | 1.84 |
| Na3–Se4 | 3.013 | 1 | 0.069 | 1.18 | 1.84 |
| Na1–Se1 | 3.014 | 1 | 0.070 | 1.18 | 1.84 |
| Na1–Se2 | 3.015 | 1 | 0.069 | 1.18 | 1.84 |
| Na1–Se1 | 3.017 | 1 | 0.069 | 1.18 | 1.84 |
| Na1–Se2 | 3.022 | 2 | 0.068 | 1.18 | 1.84 |
| Na5–Se6 | 3.022 | 1 | 0.068 | 1.18 | 1.84 |
| Na5–Se6 | 3.023 | 1 | 0.068 | 1.18 | 1.84 |
| Na3–Se4 | 3.025 | 1 | 0.067 | 1.18 | 1.85 |
| Na3–Se4 | 3.026 | 1 | 0.067 | 1.18 | 1.85 |
| Na5–Se6 | 3.028 | 1 | 0.067 | 1.18 | 1.85 |
| Na2–As2 | 3.039 | 1 | 0.070 | 1.19 | 1.85 |
| Na2–As2 | 3.040 | 1 | 0.070 | 1.19 | 1.85 |
| Na6–As6 | 3.040 | 1 | 0.070 | 1.19 | 1.85 |
| Na6–As6 | 3.042 | 1 | 0.070 | 1.19 | 1.86 |
| Na2–As2 | 3.045 | 1 | 0.070 | 1.19 | 1.86 |
| Na6–As6 | 3.049 | 1 | 0.069 | 1.19 | 1.86 |
| Na2–As5 | 3.066 | 1 | 0.067 | 1.20 | 1.87 |
| Na6–As3 | 3.068 | 1 | 0.067 | 1.20 | 1.87 |
| Na2–As5 | 3.069 | 2 | 0.067 | 1.20 | 1.87 |
| Na6–As3 | 3.070 | 1 | 0.067 | 1.20 | 1.87 |
| Na6–As3 | 3.071 | 1 | 0.067 | 1.20 | 1.87 |
| Na4–As4 | 3.082 | 1 | 0.066 | 1.20 | 1.88 |
| Na4–As4 | 3.098 | 1 | 0.064 | 1.21 | 1.89 |
| Na4–As4 | 3.099 | 1 | 0.064 | 1.21 | 1.89 |
| Na4–As1 | 3.152 | 1 | 0.060 | 1.23 | 1.92 |
| Na4–As1 | 3.153 | 1 | 0.060 | 1.23 | 1.92 |
| Na4–As1 | 3.167 | 1 | 0.058 | 1.20 | 1.96 |
| Na4–Zn1 | 3.263 | 1 | 0.045 | 1.31 | 1.96 |
| Na4–Zn1 | 3.277 | 1 | 0.044 | 1.28 | 2.00 |
| Na4–Zn1 | 3.278 | 1 | 0.044 | 1.28 | 2.00 |
| Na2–Zn9 | 3.293 | 1 | 0.046 | 1.28 | 2.01 |
| Na2–Zn4 | 3.294 | 1 | 0.047 | 1.28 | 2.01 |
| Na2–Zn9 | 3.294 | 1 | 0.046 | 1.28 | 2.01 |
| Na6–Zn12 | 3.295 | 1 | 0.047 | 1.29 | 2.01 |
| Na2–Zn9 | 3.296 | 1 | 0.045 | 1.29 | 2.01 |
| Na6–Zn5 | 3.296 | 1 | 0.045 | 1.29 | 2.01 |
| Na6–Zn5 | 3.298 | 1 | 0.045 | 1.29 | 2.01 |
| Na2–Zn4 | 3.300 | 2 | 0.046 | 1.29 | 2.01 |
| Na6–Zn5 | 3.300 | 1 | 0.045 | 1.29 | 2.01 |
| Na6–Zn12 | 3.301 | 1 | 0.046 | 1.29 | 2.01 |
| Na6–Zn12 | 3.303 | 1 | 0.046 | 1.29 | 2.01 |
| Na4–Zn8 | 3.351 | 2 | 0.044 | 1.31 | 2.04 |
| Na4–Zn8 | 3.366 | 1 | 0.043 | 1.31 | 2.05 |

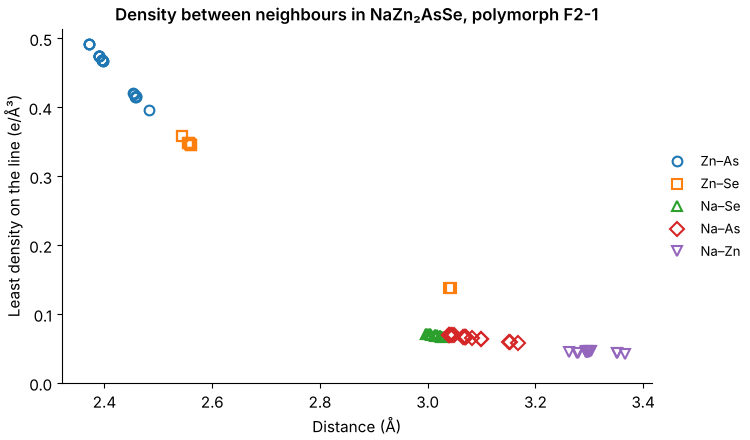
The least electron density on the straight line between each pair of neighbours, against their distance.

This is the density in e/Å³ along the densest contact of each pair of elements, against the share of the way from the first atom to the second.

| Share | Zn–As, 2.37 Å | Zn–Se, 2.54 Å | Na–Se, 3.00 Å | Na–As, 3.04 Å | Na–Zn, 3.29 Å |
| --- | --- | --- | --- | --- | --- |
| 0.15 | 27.5 | 22.2 | 5.23 | 4.97 | 3.68 |
| 0.20 | 9.79 | 7.22 | 1.61 | 1.5 | 1.01 |
| 0.25 | 3.48 | 2.45 | 0.509 | 0.47 | 0.294 |
| 0.30 | 1.44 | 1 | 0.181 | 0.168 | 0.102 |
| 0.35 | 0.77 | 0.534 | 0.0871 | 0.0832 | 0.0534 |
| 0.40 | 0.551 | 0.387 | 0.0722 | 0.0711 | 0.0469 |
| 0.45 | 0.493 | 0.359 | 0.09 | 0.0877 | 0.0539 |
| 0.50 | 0.51 | 0.397 | 0.131 | 0.123 | 0.0683 |
| 0.55 | 0.58 | 0.482 | 0.199 | 0.18 | 0.0913 |
| 0.60 | 0.686 | 0.622 | 0.308 | 0.267 | 0.127 |
| 0.65 | 0.871 | 0.826 | 0.476 | 0.402 | 0.19 |
| 0.70 | 1.29 | 1.15 | 0.732 | 0.6 | 0.328 |
| 0.75 | 2.65 | 1.92 | 1.16 | 0.988 | 0.7 |
| 0.80 | 7.99 | 5.11 | 2.41 | 2.34 | 2.07 |
| 0.85 | 28.3 | 20.6 | 9.53 | 9.7 | 8.21 |

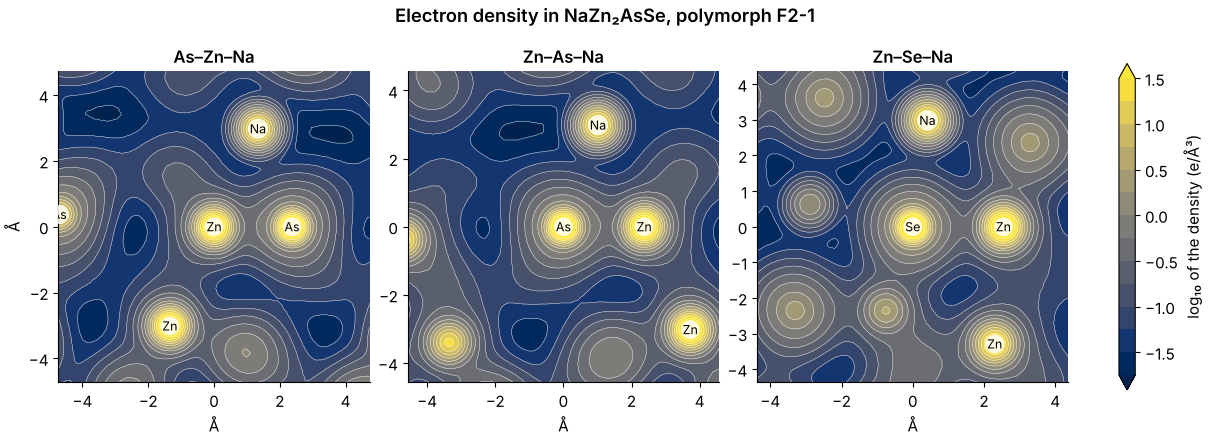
The density of all electrons in planes through As–Zn–Na, Zn–As–Na and Zn–Se–Na, with contours a quarter of a decade apart. Atoms within 0.35 Å of a plane are labelled.

The electron localisation function, ELF, is near 1 where electrons pair, 0.5 in a uniform gas, and near 0 between closed shells. It was found from the smooth valence orbitals on a grid of 28×28×270 points, so it is only qualitative near a nucleus, and means nothing inside the cores. These are its values along the same lines.

| Share | Zn–As | Zn–Se | Na–Se | Na–As | Na–Zn |
| --- | --- | --- | --- | --- | --- |
| 0.25 | 0.11 | 0.12 | 0.30 | 0.28 | 0.20 |
| 0.30 | 0.19 | 0.17 | 0.08 | 0.07 | 0.03 |
| 0.35 | 0.24 | 0.17 | 0.02 | 0.02 | 0.01 |
| 0.40 | 0.28 | 0.19 | 0.03 | 0.04 | 0.03 |
| 0.45 | 0.41 | 0.35 | 0.21 | 0.21 | 0.08 |
| 0.50 | 0.62 | 0.61 | 0.56 | 0.53 | 0.14 |
| 0.55 | 0.73 | 0.78 | 0.75 | 0.69 | 0.19 |
| 0.60 | 0.77 | 0.85 | 0.82 | 0.73 | 0.22 |
| 0.65 | 0.77 | 0.87 | 0.85 | 0.72 | 0.19 |
| 0.70 | 0.72 | 0.86 | 0.87 | 0.73 | 0.19 |
| 0.75 | 0.63 | 0.83 | 0.86 | 0.71 | 0.21 |

| Pair | Mean ELF where the density is least |
| --- | --- |
| Zn–As | 0.44 |
| Zn–Se | 0.27 |
| Na–Se | 0.02 |
| Na–As | 0.03 |
| Na–Zn | 0.02 |

Its maxima above 0.6 that lie over 0.45 Å from every nucleus mark bonding pairs, lone pairs, or the closed outer shell of an anion or a cation. One this close to a heavy atom can lie inside its core. In a void with almost no density the function is unreliable. Those over 0.5 Å beyond the nearest atom's covalent radius aren't listed. This is the highest beside each site.

| Nearest site | ELF | Fractional position | Distance (Å) | Next nearest | Its distance (Å) |
| --- | --- | --- | --- | --- | --- |
| Se1 | 0.91 | 0.429 0.143 0.204 | 0.86 | Na1 | 2.56 |
| Se5 | 0.90 | 0.536 0.929 0.537 | 0.92 | Na5 | 2.53 |
| Se6 | 0.90 | 0.893 0.214 0.581 | 0.87 | Na5 | 2.51 |
| Se2 | 0.90 | 0.786 0.429 0.248 | 0.95 | Na1 | 2.46 |
| Se3 | 0.90 | 0.643 0.714 0.867 | 0.83 | Na3 | 2.56 |
| Se4 | 0.90 | 0.000 0.000 0.911 | 0.97 | Na3 | 2.45 |
| As1 | 0.77 | 0.857 0.679 0.104 | 0.93 | Zn1 | 1.46 |
| As5 | 0.77 | 0.714 0.571 0.433 | 0.87 | Zn9 | 1.59 |
| As4 | 0.77 | 0.821 0.357 0.015 | 0.93 | Zn8 | 1.53 |
| As3 | 0.77 | 0.179 0.000 0.767 | 0.85 | Zn5 | 1.58 |
| As6 | 0.77 | 0.321 0.964 0.681 | 0.92 | Zn12 | 1.52 |
| As2 | 0.77 | 0.607 0.179 0.352 | 0.94 | Zn4 | 1.54 |

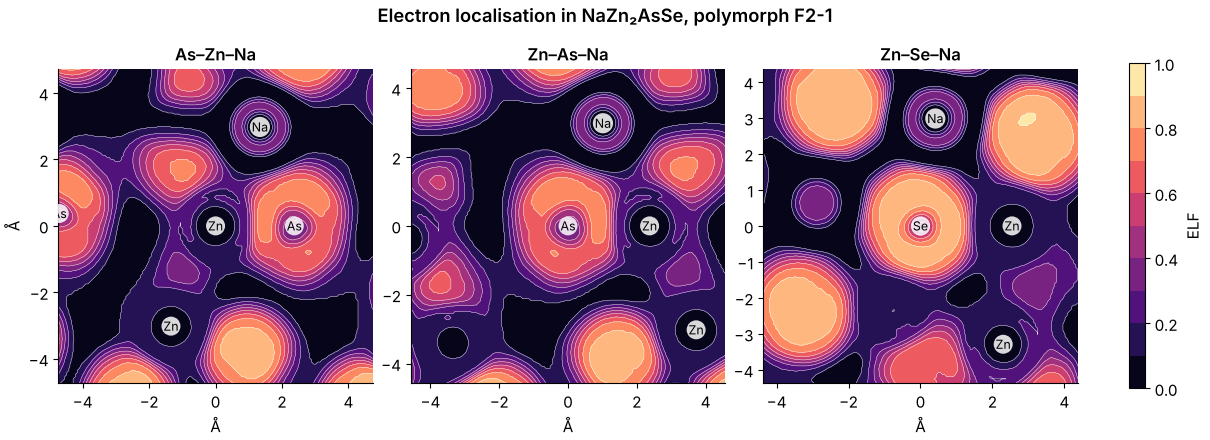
The electron localisation function of the valence electrons in planes through As–Zn–Na, Zn–As–Na and Zn–Se–Na. Atoms within 0.35 Å of a plane are labelled, and values inside their cores mean nothing. Any specks or ragged edges where the density is low are numerical noise.

VASP averages an electron's electrostatic energy in the smooth density over a small sphere round each nucleus. Between atoms of one element, a lower energy tends to bind the core electrons more tightly. It isn't a core level, which also feels exchange and correlation, and the true shape of the atom's own shells inside its sphere. So calculated core levels can split by more or less. These are VASP's values in eV, with the atoms in order of atomic number.

```
 average (electrostatic) potential at core
       1 -51.4338       2 -51.3037       3 -51.6931       4 -51.8249       5 -51.5490
       6 -51.4258       7 -71.3135       8 -71.1691       9 -71.1713      10 -70.9438
      11 -71.1146      12 -71.3296      13 -71.4386      14 -71.2499      15 -70.9968
      16 -71.2070      17 -71.2842      18 -71.0591      19 -38.0174      20 -37.6586
      21 -37.8350      22 -37.9561      23 -37.7165      24 -37.7747      25 -59.3218
      26 -59.4240      27 -59.5846      28 -59.6946      29 -59.4587      30 -59.5377
```

| Site | Energy at the core (eV) | Below the element's mean (eV) | Madelung potential of the Bader charges (V) | Of the nominal charges (V) |
| --- | --- | --- | --- | --- |
| Na1 | -51.434 | -0.10 | -8.09 | -9.33 |
| Na2 | -51.304 | -0.23 | -5.11 | -14.38 |
| Na3 | -51.693 | +0.15 | -8.12 | -7.07 |
| Na4 | -51.825 | +0.29 | -4.57 | -11.88 |
| Na5 | -51.549 | +0.01 | -8.13 | -8.28 |
| Na6 | -51.426 | -0.11 | -5.19 | -13.34 |
| Zn1 | -71.314 | +0.12 | -4.72 | -21.99 |
| Zn2 | -71.169 | -0.02 | -8.45 | -18.09 |
| Zn3 | -71.171 | -0.02 | -7.87 | -16.73 |
| Zn4 | -70.944 | -0.25 | -5.06 | -21.54 |
| Zn5 | -71.115 | -0.08 | -5.16 | -20.56 |
| Zn6 | -71.330 | +0.14 | -8.06 | -15.31 |
| Zn7 | -71.439 | +0.25 | -7.84 | -14.45 |
| Zn8 | -71.250 | +0.06 | -4.88 | -19.17 |
| Zn9 | -70.997 | -0.19 | -5.08 | -21.65 |
| Zn10 | -71.207 | +0.02 | -8.01 | -16.44 |
| Zn11 | -71.284 | +0.09 | -7.97 | -15.73 |
| Zn12 | -71.059 | -0.13 | -5.16 | -20.53 |
| As1 | -38.017 | +0.19 | +9.33 | +25.28 |
| As2 | -37.659 | -0.17 | +10.31 | +24.95 |
| As3 | -37.835 | +0.01 | +10.03 | +26.14 |
| As4 | -37.956 | +0.13 | +10.40 | +27.16 |
| As5 | -37.717 | -0.11 | +10.10 | +25.08 |
| As6 | -37.775 | -0.05 | +10.21 | +25.97 |
| Se1 | -59.322 | -0.18 | +8.03 | +18.52 |
| Se2 | -59.424 | -0.08 | +8.61 | +19.65 |
| Se3 | -59.585 | +0.08 | +8.49 | +21.30 |
| Se4 | -59.695 | +0.19 | +8.55 | +21.90 |
| Se5 | -59.459 | -0.04 | +8.53 | +20.16 |
| Se6 | -59.538 | +0.03 | +8.50 | +20.65 |

The Madelung potentials are Ewald sums over point charges at the other nuclei. A higher one binds electrons more tightly, but it leaves out the atom's own charge and the shapes of its neighbours, so it need not follow small shifts. Their energy, E = ½ Σ qV, is -3.33 eV per atom with the Bader charges and -20.28 with the nominal ones.

## Vibrations at the zone centre, in DFT: polymorph F2-1 of NaZn2AsSe

### The relaxed cell

Frequencies are curvatures of the energy at its minimum, and a low one moves a lot with a small error in the structure. So the cell and the atoms were relaxed again with the settings that give the forces: r²SCAN+rVV10 in our DFT code, with projector-augmented waves up to 500 eV and a mesh of 8×8×1 k-points through Γ. All the runs here are without spin polarisation or spin–orbit coupling. Our DFT code's steps follow, between which the energy can also shift slightly as the basis follows the cell. The aim was forces under 0.004 eV/Å and stresses under 0.01 GPa.

| Step | Energy above the lowest (meV/atom) | Largest force component (eV/Å) | Pressure (GPa) |
| --- | --- | --- | --- |
| 1 | 0.178 | 0.0475 | -0.017 |
| 2 | 0.023 | 0.0202 | 0.018 |
| 3 | 0.012 | 0.0073 | -0.011 |
| 4 | 0.009 | 0.0036 | -0.001 |
| 5 | 0.008 | 0.0018 | 0.003 |
| 6 | 0.000 | 0.0018 | 0.003 |

The volume went from 21.122 to 21.172 Å³ per atom. The total energy at rest is -3696.1673 eV per atom, which compares only with runs of the same build and settings. The space group is Cm and the point group m. The gap on this mesh is 0.68 eV. The primitive cell that it returned, averaged over that symmetry, has these vectors, as rows in Å. They fix the Cartesian axes x, y and z of every tensor below:

```
 4.0899   0.0001   0.0006
 2.0449   3.5420   0.0005
 2.0301   1.1726  43.8464
```

The conventional cell, to whose axes a, b and c the modes' labels refer, is:

```
-6.1348  -3.5421  -0.0011
 2.0450  -3.5418   0.0000
 2.0301   1.1726  43.8464
```

| Atom | Fractional coordinates in the primitive cell |
| --- | --- |
| Na1 | 0.09796 0.09808 0.77334 |
| Na2 | 0.15300 0.15312 0.60757 |
| Na3 | 0.31753 0.31765 0.10983 |
| Na4 | 0.37394 0.37406 0.94266 |
| Na5 | 0.20767 0.20779 0.44159 |
| Na6 | 0.26239 0.26251 0.27580 |
| Zn1 | 0.05845 0.05857 0.89092 |
| Zn2 | 0.74314 0.74326 0.83766 |
| Zn3 | 0.45302 0.45314 0.70795 |
| Zn4 | 0.80207 0.80219 0.66061 |
| Zn5 | 0.61325 0.61337 0.22288 |
| Zn6 | 0.96258 0.96270 0.17470 |
| Zn7 | 0.67261 0.67273 0.04442 |
| Zn8 | 0.02191 0.02203 0.99722 |
| Zn9 | 0.50378 0.50390 0.55464 |
| Zn10 | 0.85295 0.85307 0.50647 |
| Zn11 | 0.56255 0.56267 0.37619 |
| Zn12 | 0.91150 0.91162 0.32884 |
| As1 | 0.72397 0.72409 0.89443 |
| As2 | 0.47169 0.47181 0.65174 |
| As3 | 0.94394 0.94406 0.23082 |
| As4 | 0.69158 0.69170 0.98820 |
| As5 | 0.83448 0.83460 0.56258 |
| As6 | 0.58111 0.58123 0.31998 |
| Se1 | 0.41686 0.41698 0.81637 |
| Se2 | 0.77901 0.77913 0.73005 |
| Se3 | 0.63667 0.63679 0.15237 |
| Se4 | 0.99859 0.99871 0.06656 |
| Se5 | 0.52701 0.52713 0.48414 |
| Se6 | 0.88856 0.88868 0.39829 |

### Displaced cells and force constants

Each atom that symmetry doesn't relate to an earlier one was moved by 0.015 Å, in as many directions as its site's symmetry needs, and in both senses unless symmetry turns one into the other. That takes 120 cells, where there would be 180 without symmetry. Our DFT code returned these energies in eV (at zero smearing) and forces along x, y and z in eV/Å, with the shifts in Å:

```
at rest; energy -110885.017856
Na1 -0.00046 -0.00027 -0.00015
Na2 -0.00037 -0.00021 0.00019
Na3 -0.00015 -0.00009 -0.00010
Na4 0.00014 0.00008 -0.00030
Na5 0.00001 0.00001 0.00017
Na6 0.00002 0.00001 0.00025
Zn1 -0.00020 -0.00012 -0.00080
Zn2 -0.00034 -0.00019 -0.00025
Zn3 -0.00008 -0.00005 -0.00032
Zn4 -0.00011 -0.00006 -0.00038
Zn5 0.00018 0.00010 0.00002
Zn6 0.00017 0.00010 0.00071
Zn7 0.00037 0.00021 -0.00074
Zn8 0.00022 0.00013 -0.00023
Zn9 0.00004 0.00002 0.00002
Zn10 -0.00018 -0.00011 0.00100
Zn11 0.00014 0.00008 -0.00022
Zn12 0.00007 0.00004 -0.00036
As1 -0.00070 -0.00040 0.00107
As2 -0.00005 -0.00003 -0.00059
As3 0.00010 0.00006 0.00071
As4 0.00061 0.00035 -0.00082
As5 -0.00002 -0.00001 0.00059
As6 0.00002 0.00001 -0.00065
Se1 0.00032 0.00019 0.00032
Se2 -0.00006 -0.00004 0.00088
Se3 0.00012 0.00007 -0.00116
Se4 0.00002 0.00001 0.00183
Se5 0.00003 0.00002 -0.00180
Se6 0.00017 0.00010 0.00112

Na1 moved by 0.01500 0.00000 0.00000; energy -110885.017716
Na1 -0.01822 -0.00030 -0.00020
Na2 -0.00037 -0.00021 0.00019
Na3 -0.00015 -0.00009 -0.00010
Na4 0.00014 0.00008 -0.00030
Na5 0.00001 0.00001 0.00017
Na6 0.00002 0.00001 0.00025
Zn1 -0.00015 -0.00012 -0.00080
Zn2 0.00145 -0.00022 -0.00024
Zn3 0.00168 -0.00003 -0.00033
Zn4 -0.00018 -0.00006 -0.00039
Zn5 0.00018 0.00010 0.00002
Zn6 0.00017 0.00010 0.00071
Zn7 0.00037 0.00021 -0.00074
Zn8 0.00022 0.00013 -0.00023
Zn9 0.00004 0.00002 0.00002
Zn10 -0.00018 -0.00011 0.00100
Zn11 0.00014 0.00008 -0.00022
Zn12 0.00007 0.00004 -0.00036
As1 -0.00092 -0.00040 0.00107
As2 -0.00026 -0.00003 -0.00059
As3 0.00010 0.00006 0.00071
As4 0.00062 0.00035 -0.00082
As5 -0.00002 -0.00001 0.00059
As6 0.00002 0.00001 -0.00065
Se1 0.00772 0.00037 0.00055
Se2 0.00718 -0.00020 0.00068
Se3 0.00012 0.00007 -0.00116
Se4 0.00003 0.00001 0.00183
Se5 0.00003 0.00002 -0.00180
Se6 0.00017 0.00010 0.00112

Na1 moved by -0.01500 0.00000 0.00000; energy -110885.017731
Na1 0.01726 -0.00026 -0.00014
Na2 -0.00037 -0.00021 0.00019
Na3 -0.00015 -0.00009 -0.00010
Na4 0.00014 0.00008 -0.00030
Na5 0.00001 0.00001 0.00017
Na6 0.00002 0.00001 0.00025
Zn1 -0.00025 -0.00012 -0.00080
Zn2 -0.00212 -0.00021 -0.00024
Zn3 -0.00183 -0.00003 -0.00033
Zn4 -0.00004 -0.00006 -0.00039
Zn5 0.00018 0.00010 0.00002
Zn6 0.00017 0.00010 0.00071
Zn7 0.00037 0.00021 -0.00074
Zn8 0.00022 0.00013 -0.00023
Zn9 0.00004 0.00002 0.00002
Zn10 -0.00018 -0.00011 0.00100
Zn11 0.00014 0.00008 -0.00022
Zn12 0.00007 0.00004 -0.00036
As1 -0.00048 -0.00040 0.00107
As2 0.00016 -0.00003 -0.00059
As3 0.00010 0.00006 0.00071
As4 0.00061 0.00035 -0.00082
As5 -0.00002 -0.00001 0.00059
As6 0.00002 0.00001 -0.00065
Se1 -0.00708 0.00033 0.00049
Se2 -0.00732 -0.00020 0.00068
Se3 0.00012 0.00007 -0.00116
Se4 0.00002 0.00001 0.00183
Se5 0.00003 0.00002 -0.00180
Se6 0.00017 0.00010 0.00112

Na1 moved by 0.00069 0.00040 0.01498; energy -110885.017509
Na1 -0.00133 -0.00077 -0.04622
Na2 -0.00037 -0.00021 0.00239
Na3 -0.00015 -0.00009 0.00252
Na4 0.00014 0.00008 0.00218
Na5 0.00001 0.00001 0.00280
Na6 0.00002 0.00001 0.00246
Zn1 -0.00020 -0.00011 -0.00015
Zn2 -0.00025 -0.00015 0.00800
Zn3 0.00000 0.00000 0.00787
Zn4 -0.00011 -0.00007 0.00037
Zn5 0.00018 0.00010 0.00109
Zn6 0.00017 0.00010 0.00257
Zn7 0.00037 0.00021 0.00103
Zn8 0.00022 0.00013 0.00068
Zn9 0.00004 0.00002 0.00110
Zn10 -0.00018 -0.00011 0.00287
Zn11 0.00014 0.00008 0.00163
Zn12 0.00007 0.00004 0.00074
As1 -0.00071 -0.00041 -0.00099
As2 -0.00006 -0.00003 -0.00288
As3 0.00010 0.00006 -0.00170
As4 0.00061 0.00035 -0.00315
As5 -0.00002 -0.00001 -0.00183
As6 0.00002 0.00001 -0.00310
Se1 0.00071 0.00041 0.01606
Se2 0.00025 0.00014 0.01537
Se3 0.00012 0.00007 -0.00409
Se4 0.00002 0.00001 -0.00109
Se5 0.00003 0.00002 -0.00474
Se6 0.00017 0.00010 -0.00180

Na1 moved by -0.00069 -0.00040 -0.01498; energy -110885.017514
Na1 0.00037 0.00021 0.04590
Na2 -0.00037 -0.00021 -0.00201
Na3 -0.00015 -0.00009 -0.00272
Na4 0.00014 0.00008 -0.00278
Na5 0.00001 0.00001 -0.00245
Na6 0.00002 0.00001 -0.00197
Zn1 -0.00020 -0.00012 -0.00144
Zn2 -0.00042 -0.00024 -0.00841
Zn3 -0.00016 -0.00009 -0.00861
Zn4 -0.00011 -0.00006 -0.00114
Zn5 0.00018 0.00010 -0.00106
Zn6 0.00017 0.00010 -0.00115
Zn7 0.00037 0.00021 -0.00250
Zn8 0.00022 0.00013 -0.00115
Zn9 0.00004 0.00002 -0.00106
Zn10 -0.00018 -0.00011 -0.00087
Zn11 0.00014 0.00008 -0.00207
Zn12 0.00007 0.00004 -0.00145
As1 -0.00069 -0.00040 0.00314
As2 -0.00004 -0.00002 0.00169
As3 0.00010 0.00006 0.00311
As4 0.00061 0.00035 0.00150
As5 -0.00002 -0.00001 0.00301
As6 0.00002 0.00001 0.00180
Se1 -0.00003 -0.00002 -0.01515
Se2 -0.00042 -0.00024 -0.01391
Se3 0.00012 0.00007 0.00178
Se4 0.00002 0.00001 0.00476
Se5 0.00003 0.00002 0.00115
Se6 0.00017 0.00010 0.00405

Na2 moved by 0.01500 0.00000 0.00000; energy -110885.017685
Na1 -0.00046 -0.00027 -0.00015
Na2 -0.02246 -0.00022 0.00020
Na3 -0.00015 -0.00009 -0.00010
Na4 0.00014 0.00008 -0.00030
Na5 0.00001 0.00001 0.00017
Na6 0.00002 0.00001 0.00025
Zn1 -0.00020 -0.00012 -0.00080
Zn2 -0.00034 -0.00019 -0.00025
Zn3 -0.00011 -0.00005 -0.00033
Zn4 0.00302 -0.00011 -0.00032
Zn5 0.00018 0.00010 0.00002
Zn6 0.00017 0.00010 0.00071
Zn7 0.00037 0.00021 -0.00074
Zn8 0.00022 0.00013 -0.00023
Zn9 0.00327 0.00008 -0.00005
Zn10 -0.00024 -0.00011 0.00101
Zn11 0.00014 0.00008 -0.00022
Zn12 0.00007 0.00004 -0.00036
As1 -0.00070 -0.00040 0.00107
As2 0.00856 0.00013 -0.00040
As3 0.00010 0.00006 0.00071
As4 0.00061 0.00035 -0.00082
As5 0.00767 -0.00017 0.00040
As6 0.00002 0.00001 -0.00065
Se1 0.00032 0.00019 0.00032
Se2 -0.00030 -0.00003 0.00088
Se3 0.00012 0.00007 -0.00116
Se4 0.00002 0.00001 0.00183
Se5 -0.00022 0.00002 -0.00180
Se6 0.00017 0.00010 0.00112

Na2 moved by -0.01500 0.00000 0.00000; energy -110885.017696
Na1 -0.00046 -0.00027 -0.00015
Na2 0.02171 -0.00024 0.00015
Na3 -0.00015 -0.00009 -0.00010
Na4 0.00014 0.00008 -0.00030
Na5 0.00001 0.00001 0.00017
Na6 0.00002 0.00001 0.00025
Zn1 -0.00020 -0.00012 -0.00080
Zn2 -0.00034 -0.00019 -0.00025
Zn3 -0.00004 -0.00005 -0.00033
Zn4 -0.00325 -0.00012 -0.00032
Zn5 0.00018 0.00010 0.00002
Zn6 0.00017 0.00010 0.00071
Zn7 0.00037 0.00021 -0.00074
Zn8 0.00022 0.00013 -0.00023
Zn9 -0.00320 0.00007 -0.00004
Zn10 -0.00013 -0.00011 0.00101
Zn11 0.00014 0.00008 -0.00022
Zn12 0.00007 0.00004 -0.00036
As1 -0.00070 -0.00040 0.00107
As2 -0.00866 0.00013 -0.00039
As3 0.00010 0.00006 0.00071
As4 0.00061 0.00035 -0.00082
As5 -0.00772 -0.00014 0.00043
As6 0.00002 0.00001 -0.00065
Se1 0.00033 0.00019 0.00032
Se2 0.00018 -0.00003 0.00088
Se3 0.00012 0.00007 -0.00116
Se4 0.00002 0.00001 0.00183
Se5 0.00028 0.00002 -0.00180
Se6 0.00017 0.00010 0.00112

Na2 moved by 0.00069 0.00040 0.01498; energy -110885.017487
Na1 -0.00046 -0.00027 0.00205
Na2 -0.00137 -0.00079 -0.04940
Na3 -0.00015 -0.00009 0.00207
Na4 0.00014 0.00008 0.00172
Na5 0.00001 0.00001 0.00234
Na6 0.00002 0.00001 0.00208
Zn1 -0.00020 -0.00012 -0.00066
Zn2 -0.00034 -0.00019 0.00151
Zn3 -0.00008 -0.00005 0.00179
Zn4 0.00004 0.00002 0.00773
Zn5 0.00018 0.00010 0.00091
Zn6 0.00017 0.00010 0.00225
Zn7 0.00037 0.00021 0.00072
Zn8 0.00022 0.00013 0.00052
Zn9 0.00018 0.00010 0.00742
Zn10 -0.00019 -0.00011 0.00313
Zn11 0.00014 0.00008 0.00133
Zn12 0.00007 0.00004 0.00056
As1 -0.00070 -0.00040 -0.00074
As2 0.00036 0.00021 0.01612
As3 0.00010 0.00006 -0.00129
As4 0.00061 0.00035 -0.00274
As5 0.00030 0.00017 0.01616
As6 0.00002 0.00001 -0.00269
Se1 0.00032 0.00019 -0.00188
Se2 -0.00007 -0.00004 -0.00141
Se3 0.00012 0.00007 -0.00359
Se4 0.00002 0.00001 -0.00058
Se5 0.00002 0.00001 -0.00410
Se6 0.00017 0.00010 -0.00133

Na2 moved by -0.00069 -0.00040 -0.01498; energy -110885.017482
Na1 -0.00046 -0.00026 -0.00235
Na2 0.00061 0.00035 0.04977
Na3 -0.00015 -0.00009 -0.00227
Na4 0.00014 0.00008 -0.00231
Na5 0.00001 0.00001 -0.00199
Na6 0.00002 0.00001 -0.00159
Zn1 -0.00020 -0.00012 -0.00094
Zn2 -0.00034 -0.00019 -0.00201
Zn3 -0.00008 -0.00004 -0.00240
Zn4 -0.00025 -0.00014 -0.00836
Zn5 0.00018 0.00010 -0.00087
Zn6 0.00017 0.00010 -0.00083
Zn7 0.00037 0.00021 -0.00219
Zn8 0.00022 0.00013 -0.00098
Zn9 -0.00011 -0.00006 -0.00753
Zn10 -0.00018 -0.00010 -0.00116
Zn11 0.00014 0.00008 -0.00176
Zn12 0.00007 0.00004 -0.00127
As1 -0.00070 -0.00040 0.00288
As2 -0.00042 -0.00025 -0.01700
As3 0.00010 0.00006 0.00270
As4 0.00061 0.00035 0.00109
As5 -0.00038 -0.00022 -0.01527
As6 0.00002 0.00001 0.00138
Se1 0.00032 0.00019 0.00251
Se2 -0.00005 -0.00003 0.00317
Se3 0.00012 0.00007 0.00128
Se4 0.00002 0.00001 0.00425
Se5 0.00004 0.00002 0.00050
Se6 0.00017 0.00010 0.00357

Na3 moved by 0.01500 0.00000 0.00000; energy -110885.017715
Na1 -0.00046 -0.00027 -0.00015
Na2 -0.00037 -0.00021 0.00019
Na3 -0.01866 -0.00011 -0.00013
Na4 0.00014 0.00008 -0.00030
Na5 0.00001 0.00001 0.00017
Na6 0.00002 0.00001 0.00025
Zn1 -0.00020 -0.00012 -0.00080
Zn2 -0.00033 -0.00019 -0.00025
Zn3 -0.00008 -0.00005 -0.00032
Zn4 -0.00011 -0.00006 -0.00038
Zn5 0.00012 0.00010 0.00002
Zn6 0.00192 0.00008 0.00072
Zn7 0.00212 0.00023 -0.00075
Zn8 0.00016 0.00013 -0.00024
Zn9 0.00004 0.00002 0.00002
Zn10 -0.00018 -0.00011 0.00100
Zn11 0.00014 0.00008 -0.00022
Zn12 0.00007 0.00004 -0.00036
As1 -0.00069 -0.00040 0.00107
As2 -0.00005 -0.00003 -0.00059
As3 -0.00010 0.00006 0.00071
As4 0.00039 0.00035 -0.00082
As5 -0.00002 -0.00001 0.00059
As6 0.00002 0.00001 -0.00065
Se1 0.00032 0.00019 0.00032
Se2 -0.00006 -0.00004 0.00088
Se3 0.00837 0.00026 -0.00092
Se4 0.00730 -0.00014 0.00164
Se5 0.00003 0.00002 -0.00180
Se6 0.00017 0.00010 0.00112

Na3 moved by -0.01500 0.00000 0.00000; energy -110885.017720
Na1 -0.00046 -0.00027 -0.00015
Na2 -0.00037 -0.00021 0.00019
Na3 0.01835 -0.00009 -0.00009
Na4 0.00014 0.00008 -0.00030
Na5 0.00001 0.00001 0.00017
Na6 0.00002 0.00001 0.00025
Zn1 -0.00020 -0.00012 -0.00080
Zn2 -0.00034 -0.00019 -0.00025
Zn3 -0.00008 -0.00005 -0.00032
Zn4 -0.00011 -0.00006 -0.00038
Zn5 0.00023 0.00010 0.00002
Zn6 -0.00159 0.00008 0.00072
Zn7 -0.00138 0.00023 -0.00075
Zn8 0.00029 0.00013 -0.00024
Zn9 0.00004 0.00002 0.00002
Zn10 -0.00018 -0.00011 0.00100
Zn11 0.00014 0.00008 -0.00022
Zn12 0.00007 0.00004 -0.00036
As1 -0.00070 -0.00040 0.00107
As2 -0.00005 -0.00003 -0.00059
As3 0.00029 0.00006 0.00071
As4 0.00084 0.00035 -0.00082
As5 -0.00002 -0.00001 0.00059
As6 0.00002 0.00001 -0.00065
Se1 0.00032 0.00019 0.00032
Se2 -0.00006 -0.00004 0.00088
Se3 -0.00812 0.00024 -0.00094
Se4 -0.00727 -0.00016 0.00162
Se5 0.00003 0.00002 -0.00180
Se6 0.00017 0.00010 0.00112

Na3 moved by 0.00069 0.00040 0.01498; energy -110885.017508
Na1 -0.00046 -0.00027 0.00247
Na2 -0.00037 -0.00021 0.00236
Na3 -0.00103 -0.00059 -0.04630
Na4 0.00014 0.00008 0.00207
Na5 0.00001 0.00001 0.00275
Na6 0.00002 0.00001 0.00240
Zn1 -0.00020 -0.00012 -0.00064
Zn2 -0.00034 -0.00019 0.00184
Zn3 -0.00008 -0.00005 0.00148
Zn4 -0.00011 -0.00006 0.00069
Zn5 0.00018 0.00010 0.00078
Zn6 0.00025 0.00014 0.00923
Zn7 0.00045 0.00026 0.00733
Zn8 0.00022 0.00013 0.00031
Zn9 0.00004 0.00002 0.00107
Zn10 -0.00018 -0.00011 0.00283
Zn11 0.00014 0.00008 0.00160
Zn12 0.00007 0.00004 0.00072
As1 -0.00070 -0.00040 -0.00110
As2 -0.00005 -0.00003 -0.00299
As3 0.00009 0.00005 -0.00147
As4 0.00060 0.00035 -0.00293
As5 -0.00002 -0.00001 -0.00177
As6 0.00002 0.00001 -0.00307
Se1 0.00032 0.00019 -0.00226
Se2 -0.00006 -0.00004 -0.00199
Se3 0.00054 0.00031 0.01467
Se4 0.00034 0.00020 0.01637
Se5 0.00003 0.00002 -0.00467
Se6 0.00017 0.00010 -0.00176

Na3 moved by -0.00069 -0.00040 -0.01498; energy -110885.017512
Na1 -0.00046 -0.00026 -0.00277
Na2 -0.00037 -0.00021 -0.00198
Na3 0.00071 0.00041 0.04613
Na4 0.00014 0.00008 -0.00266
Na5 0.00001 0.00001 -0.00240
Na6 0.00002 0.00001 -0.00191
Zn1 -0.00020 -0.00012 -0.00096
Zn2 -0.00034 -0.00019 -0.00234
Zn3 -0.00008 -0.00005 -0.00213
Zn4 -0.00011 -0.00006 -0.00145
Zn5 0.00018 0.00010 -0.00075
Zn6 0.00009 0.00005 -0.00772
Zn7 0.00029 0.00017 -0.00890
Zn8 0.00023 0.00013 -0.00078
Zn9 0.00004 0.00002 -0.00103
Zn10 -0.00018 -0.00011 -0.00082
Zn11 0.00014 0.00008 -0.00204
Zn12 0.00007 0.00004 -0.00143
As1 -0.00070 -0.00040 0.00325
As2 -0.00005 -0.00003 0.00181
As3 0.00010 0.00006 0.00290
As4 0.00062 0.00036 0.00126
As5 -0.00002 -0.00001 0.00295
As6 0.00002 0.00001 0.00176
Se1 0.00032 0.00019 0.00289
Se2 -0.00006 -0.00004 0.00375
Se3 -0.00024 -0.00014 -0.01666
Se4 -0.00035 -0.00020 -0.01300
Se5 0.00003 0.00002 0.00108
Se6 0.00017 0.00010 0.00399

Na4 moved by 0.01500 0.00000 0.00000; energy -110885.017725
Na1 -0.00046 -0.00027 -0.00015
Na2 -0.00037 -0.00021 0.00019
Na3 -0.00015 -0.00009 -0.00010
Na4 -0.01773 -0.00007 -0.00054
Na5 0.00001 0.00001 0.00017
Na6 0.00002 0.00001 0.00025
Zn1 0.00353 -0.00014 -0.00083
Zn2 -0.00054 -0.00020 -0.00025
Zn3 -0.00008 -0.00005 -0.00032
Zn4 -0.00011 -0.00006 -0.00039
Zn5 0.00018 0.00010 0.00002
Zn6 0.00017 0.00010 0.00071
Zn7 0.00028 0.00021 -0.00075
Zn8 0.00286 0.00007 -0.00015
Zn9 0.00004 0.00002 0.00002
Zn10 -0.00018 -0.00011 0.00100
Zn11 0.00014 0.00008 -0.00022
Zn12 0.00007 0.00004 -0.00036
As1 0.00409 -0.00036 0.00102
As2 -0.00005 -0.00003 -0.00059
As3 0.00010 0.00006 0.00071
As4 0.00779 0.00055 -0.00058
As5 -0.00002 -0.00001 0.00059
As6 0.00002 0.00001 -0.00065
Se1 0.00041 0.00019 0.00032
Se2 -0.00006 -0.00004 0.00088
Se3 0.00012 0.00007 -0.00115
Se4 -0.00024 0.00002 0.00183
Se5 0.00003 0.00002 -0.00180
Se6 0.00017 0.00010 0.00112

Na4 moved by -0.01500 0.00000 0.00000; energy -110885.017720
Na1 -0.00046 -0.00027 -0.00015
Na2 -0.00037 -0.00021 0.00019
Na3 -0.00015 -0.00009 -0.00010
Na4 0.01800 -0.00002 -0.00010
Na5 0.00001 0.00001 0.00018
Na6 0.00002 0.00001 0.00025
Zn1 -0.00393 -0.00020 -0.00092
Zn2 -0.00014 -0.00019 -0.00024
Zn3 -0.00008 -0.00005 -0.00032
Zn4 -0.00011 -0.00006 -0.00038
Zn5 0.00018 0.00010 0.00002
Zn6 0.00017 0.00010 0.00071
Zn7 0.00046 0.00021 -0.00074
Zn8 -0.00241 0.00011 -0.00021
Zn9 0.00004 0.00002 0.00002
Zn10 -0.00018 -0.00011 0.00100
Zn11 0.00014 0.00008 -0.00022
Zn12 0.00007 0.00004 -0.00036
As1 -0.00549 -0.00026 0.00088
As2 -0.00005 -0.00003 -0.00059
As3 0.00010 0.00006 0.00071
As4 -0.00656 0.00042 -0.00074
As5 -0.00002 -0.00001 0.00059
As6 0.00002 0.00001 -0.00065
Se1 0.00024 0.00019 0.00032
Se2 -0.00006 -0.00004 0.00088
Se3 0.00012 0.00007 -0.00116
Se4 0.00029 0.00001 0.00183
Se5 0.00003 0.00002 -0.00180
Se6 0.00017 0.00010 0.00112

Na4 moved by 0.00069 0.00040 0.01498; energy -110885.017509
Na1 -0.00046 -0.00027 0.00233
Na2 -0.00037 -0.00021 0.00221
Na3 -0.00015 -0.00009 0.00226
Na4 -0.00090 -0.00052 -0.04603
Na5 0.00001 0.00001 0.00256
Na6 0.00002 0.00001 0.00226
Zn1 0.00000 0.00000 0.00644
Zn2 -0.00034 -0.00020 0.00201
Zn3 -0.00008 -0.00005 0.00137
Zn4 -0.00011 -0.00006 0.00062
Zn5 0.00018 0.00010 0.00100
Zn6 0.00017 0.00010 0.00242
Zn7 0.00037 0.00021 0.00166
Zn8 0.00037 0.00021 0.00823
Zn9 0.00004 0.00002 0.00100
Zn10 -0.00018 -0.00011 0.00270
Zn11 0.00014 0.00008 0.00147
Zn12 0.00007 0.00004 0.00064
As1 -0.00042 -0.00024 0.01388
As2 -0.00005 -0.00003 -0.00282
As3 0.00010 0.00006 -0.00148
As4 0.00104 0.00060 0.01378
As5 -0.00002 -0.00001 -0.00160
As6 0.00002 0.00001 -0.00288
Se1 0.00033 0.00019 -0.00151
Se2 -0.00006 -0.00004 -0.00181
Se3 0.00012 0.00007 -0.00385
Se4 0.00002 0.00001 -0.00081
Se5 0.00003 0.00002 -0.00447
Se6 0.00017 0.00010 -0.00154

Na4 moved by -0.00069 -0.00040 -0.01498; energy -110885.017518
Na1 -0.00046 -0.00026 -0.00263
Na2 -0.00037 -0.00021 -0.00183
Na3 -0.00015 -0.00009 -0.00247
Na4 0.00117 0.00068 0.04545
Na5 0.00001 0.00001 -0.00221
Na6 0.00002 0.00001 -0.00177
Zn1 -0.00041 -0.00024 -0.00819
Zn2 -0.00033 -0.00019 -0.00253
Zn3 -0.00008 -0.00005 -0.00201
Zn4 -0.00011 -0.00006 -0.00139
Zn5 0.00018 0.00010 -0.00097
Zn6 0.00017 0.00010 -0.00100
Zn7 0.00037 0.00022 -0.00310
Zn8 0.00008 0.00005 -0.00853
Zn9 0.00004 0.00002 -0.00096
Zn10 -0.00018 -0.00011 -0.00069
Zn11 0.00014 0.00008 -0.00190
Zn12 0.00007 0.00004 -0.00135
As1 -0.00100 -0.00058 -0.01203
As2 -0.00005 -0.00003 0.00164
As3 0.00010 0.00006 0.00290
As4 0.00022 0.00013 -0.01515
As5 -0.00002 -0.00001 0.00278
As6 0.00002 0.00001 0.00158
Se1 0.00032 0.00018 0.00214
Se2 -0.00006 -0.00004 0.00357
Se3 0.00012 0.00007 0.00154
Se4 0.00003 0.00002 0.00449
Se5 0.00003 0.00002 0.00088
Se6 0.00017 0.00010 0.00378

Na5 moved by 0.01500 0.00000 0.00000; energy -110885.017719
Na1 -0.00046 -0.00027 -0.00015
Na2 -0.00037 -0.00021 0.00019
Na3 -0.00015 -0.00009 -0.00010
Na4 0.00014 0.00008 -0.00030
Na5 -0.01841 0.00002 0.00020
Na6 0.00002 0.00001 0.00025
Zn1 -0.00020 -0.00012 -0.00080
Zn2 -0.00034 -0.00019 -0.00025
Zn3 -0.00008 -0.00005 -0.00032
Zn4 -0.00011 -0.00006 -0.00038
Zn5 0.00018 0.00010 0.00002
Zn6 0.00017 0.00010 0.00071
Zn7 0.00037 0.00021 -0.00074
Zn8 0.00022 0.00013 -0.00023
Zn9 -0.00002 0.00002 0.00002
Zn10 0.00157 -0.00012 0.00101
Zn11 0.00190 0.00010 -0.00023
Zn12 0.00000 0.00004 -0.00036
As1 -0.00070 -0.00040 0.00107
As2 -0.00005 -0.00003 -0.00059
As3 0.00009 0.00006 0.00071
As4 0.00061 0.00035 -0.00082
As5 -0.00021 -0.00001 0.00059
As6 -0.00018 0.00001 -0.00065
Se1 0.00032 0.00019 0.00032
Se2 -0.00006 -0.00004 0.00088
Se3 0.00012 0.00007 -0.00116
Se4 0.00002 0.00001 0.00183
Se5 0.00825 0.00018 -0.00160
Se6 0.00740 -0.00009 0.00089

Na5 moved by -0.01500 0.00000 0.00000; energy -110885.017718
Na1 -0.00046 -0.00027 -0.00015
Na2 -0.00037 -0.00021 0.00019
Na3 -0.00015 -0.00009 -0.00010
Na4 0.00014 0.00008 -0.00030
Na5 0.01845 -0.00005 0.00009
Na6 0.00002 0.00001 0.00025
Zn1 -0.00020 -0.00012 -0.00080
Zn2 -0.00034 -0.00019 -0.00025
Zn3 -0.00008 -0.00005 -0.00032
Zn4 -0.00011 -0.00006 -0.00038
Zn5 0.00018 0.00010 0.00002
Zn6 0.00017 0.00010 0.00071
Zn7 0.00037 0.00021 -0.00074
Zn8 0.00022 0.00013 -0.00023
Zn9 0.00009 0.00002 0.00002
Zn10 -0.00194 -0.00013 0.00101
Zn11 -0.00162 0.00010 -0.00023
Zn12 0.00014 0.00004 -0.00036
As1 -0.00070 -0.00040 0.00107
As2 -0.00005 -0.00003 -0.00059
As3 0.00010 0.00006 0.00071
As4 0.00061 0.00035 -0.00082
As5 0.00017 -0.00001 0.00059
As6 0.00023 0.00001 -0.00065
Se1 0.00032 0.00019 0.00032
Se2 -0.00006 -0.00004 0.00088
Se3 0.00012 0.00007 -0.00116
Se4 0.00002 0.00001 0.00183
Se5 -0.00818 0.00022 -0.00156
Se6 -0.00707 -0.00005 0.00094

Na5 moved by 0.00069 0.00040 0.01498; energy -110885.017513
Na1 -0.00046 -0.00027 0.00248
Na2 -0.00037 -0.00021 0.00235
Na3 -0.00015 -0.00009 0.00247
Na4 0.00014 0.00008 0.00209
Na5 -0.00078 -0.00045 -0.04604
Na6 0.00002 0.00001 0.00241
Zn1 -0.00020 -0.00012 -0.00064
Zn2 -0.00034 -0.00019 0.00183
Zn3 -0.00008 -0.00005 0.00150
Zn4 -0.00011 -0.00006 0.00069
Zn5 0.00018 0.00010 0.00108
Zn6 0.00017 0.00010 0.00255
Zn7 0.00037 0.00021 0.00098
Zn8 0.00022 0.00013 0.00066
Zn9 0.00003 0.00002 0.00079
Zn10 -0.00010 -0.00006 0.00952
Zn11 0.00022 0.00013 0.00792
Zn12 0.00007 0.00004 0.00037
As1 -0.00070 -0.00040 -0.00107
As2 -0.00005 -0.00003 -0.00301
As3 0.00010 0.00006 -0.00167
As4 0.00061 0.00035 -0.00309
As5 -0.00003 -0.00002 -0.00159
As6 0.00001 0.00001 -0.00288
Se1 0.00032 0.00019 -0.00226
Se2 -0.00006 -0.00004 -0.00200
Se3 0.00012 0.00007 -0.00405
Se4 0.00002 0.00001 -0.00103
Se5 0.00041 0.00024 0.01402
Se6 0.00046 0.00026 0.01564

Na5 moved by -0.00069 -0.00040 -0.01498; energy -110885.017508
Na1 -0.00046 -0.00026 -0.00277
Na2 -0.00037 -0.00021 -0.00197
Na3 -0.00015 -0.00009 -0.00267
Na4 0.00014 0.00008 -0.00268
Na5 0.00081 0.00047 0.04635
Na6 0.00002 0.00001 -0.00191
Zn1 -0.00020 -0.00012 -0.00096
Zn2 -0.00034 -0.00019 -0.00233
Zn3 -0.00008 -0.00005 -0.00214
Zn4 -0.00011 -0.00006 -0.00146
Zn5 0.00018 0.00010 -0.00104
Zn6 0.00017 0.00010 -0.00113
Zn7 0.00037 0.00021 -0.00246
Zn8 0.00022 0.00013 -0.00112
Zn9 0.00004 0.00002 -0.00075
Zn10 -0.00026 -0.00015 -0.00743
Zn11 0.00006 0.00003 -0.00845
Zn12 0.00007 0.00004 -0.00108
As1 -0.00070 -0.00040 0.00322
As2 -0.00005 -0.00003 0.00183
As3 0.00010 0.00006 0.00308
As4 0.00061 0.00035 0.00144
As5 -0.00001 -0.00001 0.00279
As6 0.00003 0.00002 0.00157
Se1 0.00032 0.00019 0.00289
Se2 -0.00006 -0.00004 0.00376
Se3 0.00012 0.00007 0.00173
Se4 0.00002 0.00001 0.00470
Se5 -0.00030 -0.00017 -0.01730
Se6 -0.00016 -0.00009 -0.01371

Na6 moved by 0.01500 0.00000 0.00000; energy -110885.017691
Na1 -0.00046 -0.00027 -0.00015
Na2 -0.00037 -0.00021 0.00019
Na3 -0.00015 -0.00009 -0.00010
Na4 0.00014 0.00008 -0.00030
Na5 0.00001 0.00001 0.00017
Na6 -0.02206 0.00000 0.00024
Zn1 -0.00020 -0.00012 -0.00080
Zn2 -0.00034 -0.00019 -0.00025
Zn3 -0.00008 -0.00005 -0.00032
Zn4 -0.00011 -0.00006 -0.00038
Zn5 0.00341 0.00015 -0.00005
Zn6 0.00011 0.00010 0.00072
Zn7 0.00037 0.00021 -0.00074
Zn8 0.00022 0.00013 -0.00023
Zn9 0.00004 0.00002 0.00002
Zn10 -0.00018 -0.00011 0.00100
Zn11 0.00010 0.00008 -0.00022
Zn12 0.00321 -0.00001 -0.00029
As1 -0.00070 -0.00040 0.00107
As2 -0.00005 -0.00003 -0.00059
As3 0.00780 -0.00009 0.00053
As4 0.00061 0.00035 -0.00082
As5 -0.00002 -0.00001 0.00059
As6 0.00863 0.00016 -0.00047
Se1 0.00032 0.00019 0.00032
Se2 -0.00006 -0.00004 0.00088
Se3 -0.00013 0.00007 -0.00115
Se4 0.00002 0.00001 0.00183
Se5 0.00003 0.00002 -0.00180
Se6 -0.00007 0.00010 0.00112

Na6 moved by -0.01500 0.00000 0.00000; energy -110885.017691
Na1 -0.00046 -0.00027 -0.00015
Na2 -0.00037 -0.00021 0.00019
Na3 -0.00015 -0.00009 -0.00010
Na4 0.00014 0.00008 -0.00030
Na5 0.00001 0.00001 0.00017
Na6 0.02210 -0.00002 0.00021
Zn1 -0.00020 -0.00012 -0.00080
Zn2 -0.00034 -0.00019 -0.00025
Zn3 -0.00008 -0.00005 -0.00032
Zn4 -0.00011 -0.00006 -0.00038
Zn5 -0.00305 0.00015 -0.00005
Zn6 0.00022 0.00010 0.00072
Zn7 0.00037 0.00021 -0.00074
Zn8 0.00022 0.00013 -0.00023
Zn9 0.00004 0.00002 0.00002
Zn10 -0.00018 -0.00011 0.00100
Zn11 0.00017 0.00008 -0.00022
Zn12 -0.00307 -0.00001 -0.00029
As1 -0.00070 -0.00040 0.00107
As2 -0.00005 -0.00003 -0.00059
As3 -0.00760 -0.00008 0.00054
As4 0.00061 0.00035 -0.00082
As5 -0.00002 -0.00001 0.00059
As6 -0.00858 0.00017 -0.00046
Se1 0.00032 0.00019 0.00032
Se2 -0.00006 -0.00004 0.00088
Se3 0.00037 0.00007 -0.00115
Se4 0.00003 0.00001 0.00183
Se5 0.00003 0.00002 -0.00180
Se6 0.00041 0.00010 0.00112

Na6 moved by 0.00069 0.00040 0.01498; energy -110885.017488
Na1 -0.00046 -0.00027 0.00206
Na2 -0.00037 -0.00021 0.00203
Na3 -0.00015 -0.00009 0.00206
Na4 0.00014 0.00008 0.00172
Na5 0.00001 0.00001 0.00234
Na6 -0.00098 -0.00057 -0.04934
Zn1 -0.00020 -0.00012 -0.00066
Zn2 -0.00034 -0.00019 0.00150
Zn3 -0.00008 -0.00005 0.00121
Zn4 -0.00011 -0.00006 0.00052
Zn5 0.00032 0.00019 0.00742
Zn6 0.00016 0.00009 0.00284
Zn7 0.00037 0.00021 0.00072
Zn8 0.00022 0.00013 0.00052
Zn9 0.00004 0.00002 0.00092
Zn10 -0.00018 -0.00011 0.00256
Zn11 0.00014 0.00008 0.00190
Zn12 0.00022 0.00012 0.00776
As1 -0.00070 -0.00040 -0.00074
As2 -0.00005 -0.00003 -0.00262
As3 0.00043 0.00025 0.01628
As4 0.00061 0.00035 -0.00274
As5 -0.00002 -0.00001 -0.00141
As6 0.00043 0.00025 0.01605
Se1 0.00032 0.00019 -0.00186
Se2 -0.00006 -0.00004 -0.00155
Se3 0.00011 0.00006 -0.00346
Se4 0.00002 0.00001 -0.00061
Se5 0.00003 0.00002 -0.00426
Se6 0.00016 0.00009 -0.00117

Na6 moved by -0.00069 -0.00040 -0.01498; energy -110885.017481
Na1 -0.00046 -0.00026 -0.00236
Na2 -0.00037 -0.00021 -0.00165
Na3 -0.00015 -0.00009 -0.00226
Na4 0.00014 0.00008 -0.00231
Na5 0.00001 0.00001 -0.00199
Na6 0.00102 0.00059 0.04981
Zn1 -0.00020 -0.00012 -0.00093
Zn2 -0.00034 -0.00019 -0.00200
Zn3 -0.00008 -0.00005 -0.00185
Zn4 -0.00011 -0.00006 -0.00129
Zn5 0.00003 0.00001 -0.00753
Zn6 0.00017 0.00010 -0.00145
Zn7 0.00037 0.00021 -0.00220
Zn8 0.00022 0.00013 -0.00099
Zn9 0.00004 0.00002 -0.00088
Zn10 -0.00018 -0.00011 -0.00055
Zn11 0.00014 0.00008 -0.00230
Zn12 -0.00007 -0.00004 -0.00833
As1 -0.00070 -0.00040 0.00288
As2 -0.00005 -0.00003 0.00144
As3 -0.00027 -0.00015 -0.01516
As4 0.00061 0.00035 0.00109
As5 -0.00002 -0.00001 0.00259
As6 -0.00035 -0.00020 -0.01706
Se1 0.00032 0.00019 0.00249
Se2 -0.00006 -0.00004 0.00330
Se3 0.00013 0.00008 0.00114
Se4 0.00002 0.00001 0.00427
Se5 0.00003 0.00002 0.00066
Se6 0.00018 0.00010 0.00342

Zn1 moved by 0.01500 0.00000 0.00000; energy -110885.016731
Na1 -0.00041 -0.00027 -0.00015
Na2 -0.00037 -0.00021 0.00019
Na3 -0.00015 -0.00009 -0.00010
Na4 0.00387 0.00016 -0.00021
Na5 0.00001 0.00001 0.00017
Na6 0.00002 0.00001 0.00025
Zn1 -0.14988 0.00289 -0.00128
Zn2 0.00152 -0.00018 -0.00028
Zn3 -0.00008 -0.00005 -0.00032
Zn4 -0.00011 -0.00006 -0.00039
Zn5 0.00018 0.00010 0.00002
Zn6 0.00017 0.00010 0.00071
Zn7 0.00038 0.00021 -0.00074
Zn8 0.00006 0.00013 -0.00023
Zn9 0.00004 0.00002 0.00002
Zn10 -0.00018 -0.00011 0.00100
Zn11 0.00014 0.00008 -0.00022
Zn12 0.00007 0.00004 -0.00036
As1 0.14524 -0.00351 0.00150
As2 -0.00005 -0.00003 -0.00059
As3 0.00010 0.00006 0.00071
As4 0.00077 0.00035 -0.00082
As5 -0.00002 -0.00001 0.00059
As6 0.00002 0.00001 -0.00065
Se1 -0.00161 0.00020 0.00031
Se2 -0.00008 -0.00004 0.00088
Se3 0.00012 0.00007 -0.00115
Se4 0.00008 0.00001 0.00183
Se5 0.00003 0.00002 -0.00179
Se6 0.00017 0.00010 0.00112

Zn1 moved by -0.01500 0.00000 0.00000; energy -110885.016737
Na1 -0.00051 -0.00027 -0.00015
Na2 -0.00037 -0.00021 0.00019
Na3 -0.00015 -0.00009 -0.00010
Na4 -0.00360 0.00010 -0.00028
Na5 0.00001 0.00001 0.00017
Na6 0.00002 0.00001 0.00025
Zn1 0.14948 0.00301 -0.00116
Zn2 -0.00220 -0.00019 -0.00029
Zn3 -0.00007 -0.00005 -0.00032
Zn4 -0.00011 -0.00006 -0.00039
Zn5 0.00018 0.00010 0.00002
Zn6 0.00017 0.00010 0.00071
Zn7 0.00036 0.00021 -0.00074
Zn8 0.00039 0.00013 -0.00024
Zn9 0.00004 0.00002 0.00002
Zn10 -0.00018 -0.00011 0.00100
Zn11 0.00014 0.00008 -0.00022
Zn12 0.00007 0.00004 -0.00036
As1 -0.14664 -0.00356 0.00147
As2 -0.00005 -0.00003 -0.00059
As3 0.00010 0.00006 0.00071
As4 0.00046 0.00035 -0.00083
As5 -0.00002 -0.00001 0.00059
As6 0.00002 0.00001 -0.00065
Se1 0.00226 0.00020 0.00031
Se2 -0.00004 -0.00004 0.00088
Se3 0.00012 0.00007 -0.00115
Se4 -0.00003 0.00001 0.00183
Se5 0.00003 0.00002 -0.00179
Se6 0.00017 0.00010 0.00112

Zn1 moved by 0.00069 0.00040 0.01498; energy -110885.017703
Na1 -0.00046 -0.00026 0.00049
Na2 -0.00037 -0.00021 0.00032
Na3 -0.00015 -0.00009 0.00006
Na4 0.00036 0.00021 0.00705
Na5 0.00001 0.00001 0.00033
Na6 0.00002 0.00001 0.00038
Zn1 -0.00721 -0.00416 -0.01917
Zn2 -0.00025 -0.00015 -0.00117
Zn3 -0.00008 -0.00005 -0.00021
Zn4 -0.00011 -0.00006 -0.00031
Zn5 0.00018 0.00010 0.00008
Zn6 0.00017 0.00010 0.00082
Zn7 0.00037 0.00021 -0.00065
Zn8 0.00021 0.00012 -0.00012
Zn9 0.00004 0.00002 0.00008
Zn10 -0.00018 -0.00011 0.00111
Zn11 0.00014 0.00008 -0.00011
Zn12 0.00007 0.00004 -0.00029
As1 0.00610 0.00352 0.00583
As2 -0.00005 -0.00003 -0.00074
As3 0.00010 0.00006 0.00056
As4 0.00062 0.00036 -0.00062
As5 -0.00002 -0.00001 0.00045
As6 0.00002 0.00001 -0.00080
Se1 0.00023 0.00013 0.00666
Se2 -0.00006 -0.00004 0.00066
Se3 0.00012 0.00007 -0.00133
Se4 0.00003 0.00001 0.00165
Se5 0.00003 0.00002 -0.00197
Se6 0.00017 0.00010 0.00095

Zn1 moved by -0.00069 -0.00040 -0.01498; energy -110885.017727
Na1 -0.00046 -0.00027 -0.00081
Na2 -0.00037 -0.00021 0.00005
Na3 -0.00015 -0.00009 -0.00027
Na4 -0.00007 -0.00004 -0.00757
Na5 0.00001 0.00001 0.00001
Na6 0.00002 0.00001 0.00011
Zn1 0.00674 0.00389 0.01765
Zn2 -0.00043 -0.00025 0.00083
Zn3 -0.00008 -0.00005 -0.00044
Zn4 -0.00011 -0.00006 -0.00047
Zn5 0.00018 0.00010 -0.00005
Zn6 0.00017 0.00010 0.00060
Zn7 0.00037 0.00021 -0.00084
Zn8 0.00023 0.00013 -0.00035
Zn9 0.00004 0.00002 -0.00005
Zn10 -0.00018 -0.00011 0.00089
Zn11 0.00014 0.00008 -0.00033
Zn12 0.00007 0.00004 -0.00043
As1 -0.00744 -0.00429 -0.00387
As2 -0.00005 -0.00003 -0.00043
As3 0.00010 0.00006 0.00086
As4 0.00061 0.00035 -0.00101
As5 -0.00002 -0.00001 0.00074
As6 0.00002 0.00001 -0.00050
Se1 0.00042 0.00024 -0.00615
Se2 -0.00006 -0.00004 0.00111
Se3 0.00012 0.00007 -0.00097
Se4 0.00002 0.00001 0.00202
Se5 0.00003 0.00002 -0.00161
Se6 0.00017 0.00010 0.00130

Zn2 moved by 0.01500 0.00000 0.00000; energy -110885.017490
Na1 0.00133 -0.00025 -0.00014
Na2 -0.00037 -0.00021 0.00019
Na3 -0.00015 -0.00009 -0.00010
Na4 -0.00006 0.00008 -0.00028
Na5 0.00001 0.00001 0.00017
Na6 0.00002 0.00001 0.00025
Zn1 0.00166 -0.00008 -0.00078
Zn2 -0.04849 0.00085 0.00084
Zn3 -0.00016 -0.00005 -0.00033
Zn4 -0.00011 -0.00006 -0.00039
Zn5 0.00018 0.00010 0.00002
Zn6 0.00017 0.00010 0.00071
Zn7 0.00029 0.00021 -0.00074
Zn8 0.00026 0.00013 -0.00023
Zn9 0.00004 0.00002 0.00002
Zn10 -0.00018 -0.00011 0.00100
Zn11 0.00014 0.00008 -0.00022
Zn12 0.00007 0.00004 -0.00036
As1 0.00090 -0.00038 0.00083
As2 -0.00002 -0.00003 -0.00059
As3 0.00010 0.00006 0.00071
As4 0.00044 0.00035 -0.00082
As5 -0.00002 -0.00001 0.00059
As6 0.00002 0.00001 -0.00065
Se1 0.04362 -0.00093 -0.00056
Se2 0.00010 -0.00003 0.00088
Se3 0.00012 0.00007 -0.00115
Se4 -0.00007 0.00001 0.00183
Se5 0.00003 0.00002 -0.00179
Se6 0.00017 0.00010 0.00112

Zn2 moved by -0.01500 0.00000 0.00000; energy -110885.017501
Na1 -0.00224 -0.00025 -0.00015
Na2 -0.00037 -0.00021 0.00019
Na3 -0.00015 -0.00009 -0.00010
Na4 0.00034 0.00008 -0.00029
Na5 0.00001 0.00001 0.00017
Na6 0.00002 0.00001 0.00025
Zn1 -0.00206 -0.00009 -0.00079
Zn2 0.04781 0.00084 0.00075
Zn3 0.00001 -0.00005 -0.00032
Zn4 -0.00011 -0.00006 -0.00038
Zn5 0.00018 0.00010 0.00002
Zn6 0.00017 0.00010 0.00071
Zn7 0.00045 0.00021 -0.00074
Zn8 0.00018 0.00013 -0.00023
Zn9 0.00004 0.00002 0.00002
Zn10 -0.00018 -0.00011 0.00100
Zn11 0.00014 0.00008 -0.00022
Zn12 0.00007 0.00004 -0.00036
As1 -0.00230 -0.00038 0.00092
As2 -0.00007 -0.00003 -0.00059
As3 0.00010 0.00006 0.00071
As4 0.00079 0.00035 -0.00082
As5 -0.00002 -0.00001 0.00059
As6 0.00002 0.00001 -0.00065
Se1 -0.04297 -0.00091 -0.00056
Se2 -0.00022 -0.00003 0.00088
Se3 0.00012 0.00007 -0.00116
Se4 0.00011 0.00001 0.00183
Se5 0.00003 0.00002 -0.00180
Se6 0.00017 0.00010 0.00112

Zn2 moved by 0.00069 0.00040 0.01498; energy -110885.016985
Na1 -0.00038 -0.00022 0.00802
Na2 -0.00037 -0.00021 0.00194
Na3 -0.00015 -0.00009 0.00198
Na4 0.00013 0.00007 0.00199
Na5 0.00001 0.00001 0.00224
Na6 0.00002 0.00001 0.00199
Zn1 -0.00010 -0.00006 -0.00179
Zn2 -0.00240 -0.00139 -0.11677
Zn3 -0.00008 -0.00005 0.00108
Zn4 -0.00011 -0.00006 0.00052
Zn5 0.00018 0.00010 0.00086
Zn6 0.00017 0.00010 0.00218
Zn7 0.00037 0.00021 0.00064
Zn8 0.00022 0.00013 0.00048
Zn9 0.00004 0.00002 0.00087
Zn10 -0.00018 -0.00011 0.00247
Zn11 0.00014 0.00008 0.00124
Zn12 0.00007 0.00004 0.00050
As1 -0.00070 -0.00040 0.06719
As2 -0.00005 -0.00003 -0.00252
As3 0.00010 0.00006 -0.00119
As4 0.00061 0.00035 -0.00269
As5 -0.00002 -0.00001 -0.00131
As6 0.00002 0.00001 -0.00258
Se1 0.00223 0.00129 0.04338
Se2 -0.00005 -0.00003 -0.00147
Se3 0.00012 0.00007 -0.00347
Se4 0.00002 0.00001 -0.00047
Se5 0.00003 0.00002 -0.00411
Se6 0.00017 0.00010 -0.00119

Zn2 moved by -0.00069 -0.00040 -0.01498; energy -110885.017015
Na1 -0.00054 -0.00031 -0.00840
Na2 -0.00037 -0.00021 -0.00158
Na3 -0.00015 -0.00009 -0.00220
Na4 0.00015 0.00009 -0.00256
Na5 0.00001 0.00001 -0.00191
Na6 0.00002 0.00001 -0.00151
Zn1 -0.00029 -0.00017 0.00020
Zn2 0.00193 0.00112 0.11178
Zn3 -0.00007 -0.00004 -0.00174
Zn4 -0.00011 -0.00006 -0.00129
Zn5 0.00018 0.00010 -0.00084
Zn6 0.00017 0.00010 -0.00077
Zn7 0.00038 0.00022 -0.00213
Zn8 0.00022 0.00013 -0.00096
Zn9 0.00004 0.00002 -0.00083
Zn10 -0.00018 -0.00011 -0.00048
Zn11 0.00014 0.00008 -0.00169
Zn12 0.00007 0.00004 -0.00123
As1 -0.00074 -0.00043 -0.06104
As2 -0.00005 -0.00003 0.00136
As3 0.00010 0.00006 0.00262
As4 0.00062 0.00036 0.00106
As5 -0.00002 -0.00001 0.00250
As6 0.00002 0.00001 0.00130
Se1 -0.00175 -0.00101 -0.04222
Se2 -0.00007 -0.00004 0.00324
Se3 0.00012 0.00007 0.00118
Se4 0.00003 0.00002 0.00415
Se5 0.00003 0.00002 0.00054
Se6 0.00017 0.00010 0.00344

Zn3 moved by 0.01500 0.00000 0.00000; energy -110885.017522
Na1 0.00129 -0.00028 -0.00015
Na2 -0.00041 -0.00022 0.00018
Na3 -0.00015 -0.00009 -0.00010
Na4 0.00014 0.00008 -0.00030
Na5 0.00001 0.00001 0.00017
Na6 0.00002 0.00001 0.00025
Zn1 -0.00020 -0.00012 -0.00080
Zn2 -0.00042 -0.00019 -0.00025
Zn3 -0.04451 -0.00104 -0.00135
Zn4 0.00363 -0.00001 -0.00042
Zn5 0.00018 0.00010 0.00002
Zn6 0.00017 0.00010 0.00071
Zn7 0.00037 0.00021 -0.00074
Zn8 0.00022 0.00013 -0.00023
Zn9 0.00008 0.00002 0.00002
Zn10 -0.00010 -0.00011 0.00100
Zn11 0.00014 0.00008 -0.00022
Zn12 0.00007 0.00004 -0.00036
As1 -0.00067 -0.00040 0.00107
As2 0.00029 -0.00006 -0.00037
As3 0.00010 0.00006 0.00071
As4 0.00061 0.00035 -0.00082
As5 0.00006 -0.00001 0.00059
As6 0.00002 0.00001 -0.00065
Se1 0.00053 0.00018 0.00032
Se2 0.03817 0.00096 0.00174
Se3 0.00012 0.00007 -0.00116
Se4 0.00002 0.00001 0.00183
Se5 0.00007 0.00002 -0.00180
Se6 0.00017 0.00010 0.00112

Zn3 moved by -0.01500 0.00000 0.00000; energy -110885.017525
Na1 -0.00221 -0.00028 -0.00015
Na2 -0.00033 -0.00022 0.00018
Na3 -0.00015 -0.00009 -0.00010
Na4 0.00014 0.00008 -0.00030
Na5 0.00001 0.00001 0.00017
Na6 0.00002 0.00001 0.00025
Zn1 -0.00020 -0.00012 -0.00080
Zn2 -0.00025 -0.00019 -0.00025
Zn3 0.04435 -0.00104 -0.00134
Zn4 -0.00386 -0.00001 -0.00042
Zn5 0.00018 0.00010 0.00002
Zn6 0.00017 0.00010 0.00071
Zn7 0.00037 0.00021 -0.00074
Zn8 0.00022 0.00013 -0.00023
Zn9 -0.00001 0.00002 0.00002
Zn10 -0.00026 -0.00011 0.00100
Zn11 0.00014 0.00008 -0.00022
Zn12 0.00007 0.00004 -0.00036
As1 -0.00072 -0.00040 0.00107
As2 -0.00038 -0.00006 -0.00037
As3 0.00010 0.00006 0.00071
As4 0.00061 0.00035 -0.00082
As5 -0.00011 -0.00001 0.00059
As6 0.00002 0.00001 -0.00065
Se1 0.00012 0.00018 0.00032
Se2 -0.03830 0.00096 0.00173
Se3 0.00012 0.00007 -0.00116
Se4 0.00002 0.00001 0.00183
Se5 -0.00001 0.00002 -0.00180
Se6 0.00017 0.00010 0.00112

Zn3 moved by 0.00069 0.00040 0.01498; energy -110885.016962
Na1 -0.00038 -0.00022 0.00813
Na2 -0.00037 -0.00021 0.00227
Na3 -0.00015 -0.00009 0.00172
Na4 0.00014 0.00008 0.00140
Na5 0.00001 0.00001 0.00200
Na6 0.00002 0.00001 0.00178
Zn1 -0.00020 -0.00012 -0.00068
Zn2 -0.00034 -0.00020 0.00117
Zn3 -0.00222 -0.00128 -0.11818
Zn4 0.00006 0.00003 -0.01091
Zn5 0.00018 0.00010 0.00076
Zn6 0.00017 0.00010 0.00200
Zn7 0.00037 0.00021 0.00048
Zn8 0.00022 0.00013 0.00040
Zn9 0.00004 0.00002 0.00089
Zn10 -0.00018 -0.00010 0.00227
Zn11 0.00014 0.00008 0.00107
Zn12 0.00007 0.00004 0.00040
As1 -0.00070 -0.00040 -0.00044
As2 -0.00003 -0.00001 0.07343
As3 0.00010 0.00006 -0.00096
As4 0.00061 0.00035 -0.00243
As5 -0.00002 -0.00001 -0.00114
As6 0.00002 0.00001 -0.00235
Se1 0.00033 0.00019 -0.00154
Se2 0.00179 0.00103 0.04664
Se3 0.00012 0.00007 -0.00319
Se4 0.00002 0.00001 -0.00019
Se5 0.00003 0.00002 -0.00385
Se6 0.00017 0.00010 -0.00091

Zn3 moved by -0.00069 -0.00040 -0.01498; energy -110885.016947
Na1 -0.00054 -0.00031 -0.00836
Na2 -0.00037 -0.00021 -0.00193
Na3 -0.00015 -0.00009 -0.00190
Na4 0.00014 0.00008 -0.00198
Na5 0.00001 0.00001 -0.00164
Na6 0.00002 0.00001 -0.00128
Zn1 -0.00020 -0.00012 -0.00091
Zn2 -0.00033 -0.00019 -0.00166
Zn3 0.00187 0.00108 0.12241
Zn4 -0.00029 -0.00017 0.01022
Zn5 0.00018 0.00010 -0.00072
Zn6 0.00017 0.00010 -0.00057
Zn7 0.00037 0.00021 -0.00195
Zn8 0.00022 0.00013 -0.00085
Zn9 0.00003 0.00002 -0.00085
Zn10 -0.00019 -0.00011 -0.00025
Zn11 0.00014 0.00008 -0.00149
Zn12 0.00007 0.00004 -0.00111
As1 -0.00070 -0.00040 0.00258
As2 -0.00003 -0.00002 -0.07914
As3 0.00010 0.00006 0.00236
As4 0.00061 0.00035 0.00076
As5 -0.00003 -0.00002 0.00231
As6 0.00002 0.00001 0.00103
Se1 0.00031 0.00018 0.00216
Se2 -0.00175 -0.00101 -0.04533
Se3 0.00012 0.00007 0.00086
Se4 0.00002 0.00001 0.00384
Se5 0.00003 0.00002 0.00024
Se6 0.00017 0.00010 0.00314

Zn4 moved by 0.01500 0.00000 0.00000; energy -110885.016849
Na1 -0.00053 -0.00027 -0.00014
Na2 0.00276 -0.00017 0.00015
Na3 -0.00015 -0.00009 -0.00010
Na4 0.00014 0.00008 -0.00030
Na5 0.00001 0.00001 0.00017
Na6 0.00002 0.00001 0.00025
Zn1 -0.00020 -0.00012 -0.00080
Zn2 -0.00033 -0.00019 -0.00025
Zn3 0.00367 -0.00007 -0.00024
Zn4 -0.13420 0.00262 0.00038
Zn5 0.00018 0.00010 0.00002
Zn6 0.00017 0.00010 0.00071
Zn7 0.00037 0.00021 -0.00074
Zn8 0.00022 0.00013 -0.00023
Zn9 0.00007 0.00002 0.00002
Zn10 -0.00014 -0.00010 0.00100
Zn11 0.00014 0.00008 -0.00022
Zn12 0.00007 0.00004 -0.00036
As1 -0.00070 -0.00040 0.00107
As2 0.12745 -0.00277 -0.00139
As3 0.00010 0.00006 0.00071
As4 0.00061 0.00035 -0.00082
As5 0.00002 -0.00001 0.00059
As6 0.00002 0.00001 -0.00065
Se1 0.00036 0.00019 0.00032
Se2 -0.00048 -0.00001 0.00087
Se3 0.00012 0.00007 -0.00116
Se4 0.00002 0.00001 0.00183
Se5 0.00007 0.00002 -0.00180
Se6 0.00017 0.00010 0.00112

Zn4 moved by -0.01500 0.00000 0.00000; energy -110885.016853
Na1 -0.00039 -0.00027 -0.00014
Na2 -0.00350 -0.00017 0.00015
Na3 -0.00015 -0.00009 -0.00010
Na4 0.00014 0.00008 -0.00030
Na5 0.00001 0.00001 0.00017
Na6 0.00002 0.00001 0.00025
Zn1 -0.00020 -0.00012 -0.00080
Zn2 -0.00034 -0.00019 -0.00025
Zn3 -0.00382 -0.00007 -0.00024
Zn4 0.13398 0.00263 0.00041
Zn5 0.00018 0.00010 0.00002
Zn6 0.00017 0.00010 0.00071
Zn7 0.00037 0.00021 -0.00074
Zn8 0.00022 0.00013 -0.00023
Zn9 0.00000 0.00002 0.00002
Zn10 -0.00023 -0.00010 0.00100
Zn11 0.00014 0.00008 -0.00022
Zn12 0.00007 0.00004 -0.00036
As1 -0.00070 -0.00040 0.00107
As2 -0.12755 -0.00277 -0.00143
As3 0.00010 0.00006 0.00071
As4 0.00061 0.00035 -0.00082
As5 -0.00007 -0.00001 0.00059
As6 0.00002 0.00001 -0.00065
Se1 0.00029 0.00019 0.00032
Se2 0.00036 -0.00001 0.00087
Se3 0.00012 0.00007 -0.00116
Se4 0.00002 0.00001 0.00183
Se5 -0.00001 0.00002 -0.00180
Se6 0.00017 0.00010 0.00112

Zn4 moved by 0.00069 0.00040 0.01498; energy -110885.017701
Na1 -0.00046 -0.00027 0.00060
Na2 -0.00023 -0.00013 0.00821
Na3 -0.00015 -0.00009 0.00097
Na4 0.00014 0.00008 0.00071
Na5 0.00001 0.00001 0.00125
Na6 0.00002 0.00001 0.00115
Zn1 -0.00020 -0.00012 -0.00072
Zn2 -0.00034 -0.00019 0.00065
Zn3 0.00010 0.00006 -0.01103
Zn4 -0.00624 -0.00361 -0.02007
Zn5 0.00018 0.00010 0.00046
Zn6 0.00017 0.00010 0.00147
Zn7 0.00037 0.00021 -0.00002
Zn8 0.00022 0.00013 0.00014
Zn9 0.00004 0.00002 0.00047
Zn10 -0.00018 -0.00010 0.00188
Zn11 0.00014 0.00008 0.00054
Zn12 0.00007 0.00004 0.00009
As1 -0.00070 -0.00040 0.00018
As2 0.00578 0.00334 0.01082
As3 0.00010 0.00006 -0.00028
As4 0.00061 0.00035 -0.00177
As5 -0.00002 -0.00001 -0.00027
As6 0.00002 0.00001 -0.00165
Se1 0.00032 0.00019 -0.00088
Se2 -0.00008 -0.00005 0.01197
Se3 0.00012 0.00007 -0.00236
Se4 0.00002 0.00001 0.00064
Se5 0.00003 0.00002 -0.00306
Se6 0.00017 0.00010 -0.00008

Zn4 moved by -0.00069 -0.00040 -0.01498; energy -110885.017717
Na1 -0.00046 -0.00026 -0.00090
Na2 -0.00052 -0.00030 -0.00788
Na3 -0.00015 -0.00009 -0.00117
Na4 0.00014 0.00008 -0.00130
Na5 0.00001 0.00001 -0.00090
Na6 0.00002 0.00001 -0.00066
Zn1 -0.00020 -0.00012 -0.00088
Zn2 -0.00034 -0.00019 -0.00115
Zn3 -0.00025 -0.00014 0.01010
Zn4 0.00618 0.00357 0.01845
Zn5 0.00018 0.00010 -0.00042
Zn6 0.00017 0.00010 -0.00005
Zn7 0.00037 0.00021 -0.00146
Zn8 0.00022 0.00013 -0.00060
Zn9 0.00003 0.00002 -0.00043
Zn10 -0.00019 -0.00011 0.00012
Zn11 0.00014 0.00008 -0.00098
Zn12 0.00007 0.00004 -0.00080
As1 -0.00070 -0.00040 0.00196
As2 -0.00604 -0.00348 -0.01122
As3 0.00010 0.00006 0.00169
As4 0.00061 0.00035 0.00012
As5 -0.00003 -0.00001 0.00145
As6 0.00002 0.00001 0.00035
Se1 0.00032 0.00019 0.00151
Se2 -0.00004 -0.00002 -0.00979
Se3 0.00012 0.00007 0.00004
Se4 0.00002 0.00001 0.00302
Se5 0.00003 0.00002 -0.00053
Se6 0.00017 0.00010 0.00232

Zn5 moved by 0.01500 0.00000 0.00000; energy -110885.016824
Na1 -0.00046 -0.00027 -0.00015
Na2 -0.00037 -0.00021 0.00019
Na3 -0.00021 -0.00009 -0.00011
Na4 0.00014 0.00008 -0.00030
Na5 0.00001 0.00001 0.00017
Na6 0.00325 -0.00003 0.00029
Zn1 -0.00020 -0.00012 -0.00080
Zn2 -0.00034 -0.00019 -0.00025
Zn3 -0.00008 -0.00005 -0.00032
Zn4 -0.00011 -0.00006 -0.00038
Zn5 -0.13788 -0.00267 -0.00073
Zn6 0.00352 0.00012 0.00063
Zn7 0.00037 0.00021 -0.00074
Zn8 0.00023 0.00013 -0.00023
Zn9 0.00004 0.00002 0.00002
Zn10 -0.00018 -0.00011 0.00100
Zn11 0.00019 0.00008 -0.00022
Zn12 0.00010 0.00004 -0.00036
As1 -0.00070 -0.00040 0.00107
As2 -0.00005 -0.00003 -0.00059
As3 0.13185 0.00289 0.00148
As4 0.00061 0.00035 -0.00082
As5 -0.00002 -0.00001 0.00059
As6 0.00008 0.00001 -0.00065
Se1 0.00032 0.00019 0.00032
Se2 -0.00006 -0.00004 0.00088
Se3 -0.00031 0.00004 -0.00115
Se4 0.00004 0.00001 0.00183
Se5 0.00003 0.00002 -0.00180
Se6 0.00021 0.00010 0.00112

Zn5 moved by -0.01500 0.00000 0.00000; energy -110885.016819
Na1 -0.00046 -0.00027 -0.00015
Na2 -0.00037 -0.00021 0.00019
Na3 -0.00010 -0.00009 -0.00011
Na4 0.00014 0.00008 -0.00030
Na5 0.00001 0.00001 0.00017
Na6 -0.00321 -0.00004 0.00029
Zn1 -0.00020 -0.00012 -0.00080
Zn2 -0.00034 -0.00019 -0.00025
Zn3 -0.00008 -0.00005 -0.00032
Zn4 -0.00011 -0.00006 -0.00038
Zn5 0.13823 -0.00267 -0.00069
Zn6 -0.00318 0.00012 0.00063
Zn7 0.00037 0.00021 -0.00074
Zn8 0.00022 0.00013 -0.00023
Zn9 0.00004 0.00002 0.00002
Zn10 -0.00018 -0.00011 0.00100
Zn11 0.00009 0.00008 -0.00022
Zn12 0.00003 0.00004 -0.00036
As1 -0.00070 -0.00040 0.00107
As2 -0.00005 -0.00003 -0.00059
As3 -0.13166 0.00289 0.00145
As4 0.00062 0.00035 -0.00082
As5 -0.00002 -0.00001 0.00059
As6 -0.00003 0.00001 -0.00065
Se1 0.00032 0.00019 0.00032
Se2 -0.00006 -0.00004 0.00088
Se3 0.00055 0.00004 -0.00115
Se4 0.00000 0.00001 0.00183
Se5 0.00003 0.00002 -0.00180
Se6 0.00012 0.00010 0.00112

Zn5 moved by 0.00069 0.00040 0.01498; energy -110885.017729
Na1 -0.00046 -0.00027 0.00092
Na2 -0.00037 -0.00021 0.00108
Na3 -0.00015 -0.00009 0.00067
Na4 0.00014 0.00008 0.00069
Na5 0.00001 0.00001 0.00123
Na6 0.00017 0.00010 0.00774
Zn1 -0.00020 -0.00012 -0.00073
Zn2 -0.00034 -0.00019 0.00060
Zn3 -0.00008 -0.00005 0.00042
Zn4 -0.00011 -0.00006 0.00005
Zn5 -0.00629 -0.00363 -0.01648
Zn6 0.00032 0.00018 -0.00862
Zn7 0.00037 0.00021 0.00000
Zn8 0.00022 0.00013 0.00015
Zn9 0.00004 0.00002 0.00045
Zn10 -0.00018 -0.00011 0.00175
Zn11 0.00014 0.00008 0.00065
Zn12 0.00007 0.00004 0.00009
As1 -0.00070 -0.00040 0.00019
As2 -0.00005 -0.00003 -0.00157
As3 0.00628 0.00362 0.00944
As4 0.00061 0.00035 -0.00175
As5 -0.00002 -0.00001 -0.00038
As6 0.00003 0.00001 -0.00155
Se1 0.00032 0.00019 -0.00074
Se2 -0.00006 -0.00004 -0.00030
Se3 0.00010 0.00006 0.00855
Se4 0.00002 0.00001 0.00054
Se5 0.00003 0.00002 -0.00298
Se6 0.00017 0.00010 -0.00013

Zn5 moved by -0.00069 -0.00040 -0.01498; energy -110885.017725
Na1 -0.00046 -0.00027 -0.00122
Na2 -0.00037 -0.00021 -0.00070
Na3 -0.00015 -0.00009 -0.00086
Na4 0.00014 0.00008 -0.00128
Na5 0.00001 0.00001 -0.00089
Na6 -0.00013 -0.00007 -0.00722
Zn1 -0.00020 -0.00012 -0.00086
Zn2 -0.00034 -0.00019 -0.00110
Zn3 -0.00008 -0.00005 -0.00107
Zn4 -0.00011 -0.00006 -0.00082
Zn5 0.00650 0.00375 0.01722
Zn6 0.00000 0.00000 0.01033
Zn7 0.00037 0.00021 -0.00149
Zn8 0.00022 0.00013 -0.00062
Zn9 0.00004 0.00002 -0.00041
Zn10 -0.00018 -0.00011 0.00025
Zn11 0.00014 0.00008 -0.00109
Zn12 0.00007 0.00004 -0.00081
As1 -0.00070 -0.00040 0.00195
As2 -0.00005 -0.00003 0.00040
As3 -0.00593 -0.00343 -0.00872
As4 0.00061 0.00035 0.00010
As5 -0.00002 -0.00001 0.00156
As6 0.00002 0.00001 0.00025
Se1 0.00032 0.00019 0.00137
Se2 -0.00006 -0.00004 0.00206
Se3 0.00014 0.00008 -0.01120
Se4 0.00002 0.00001 0.00313
Se5 0.00003 0.00002 -0.00061
Se6 0.00017 0.00010 0.00237

Zn6 moved by 0.01500 0.00000 0.00000; energy -110885.017537
Na1 -0.00046 -0.00027 -0.00015
Na2 -0.00037 -0.00021 0.00019
Na3 0.00160 -0.00007 -0.00010
Na4 0.00014 0.00008 -0.00030
Na5 0.00001 0.00001 0.00017
Na6 -0.00004 0.00001 0.00026
Zn1 -0.00020 -0.00012 -0.00080
Zn2 -0.00034 -0.00019 -0.00025
Zn3 -0.00008 -0.00005 -0.00032
Zn4 -0.00011 -0.00006 -0.00038
Zn5 0.00353 0.00005 0.00005
Zn6 -0.04279 0.00105 0.00172
Zn7 0.00029 0.00021 -0.00074
Zn8 0.00022 0.00013 -0.00023
Zn9 0.00004 0.00002 0.00002
Zn10 -0.00018 -0.00011 0.00100
Zn11 0.00022 0.00008 -0.00022
Zn12 0.00011 0.00004 -0.00036
As1 -0.00070 -0.00040 0.00107
As2 -0.00005 -0.00003 -0.00059
As3 0.00072 0.00009 0.00048
As4 0.00064 0.00035 -0.00082
As5 -0.00002 -0.00001 0.00059
As6 0.00012 0.00001 -0.00065
Se1 0.00032 0.00019 0.00032
Se2 -0.00006 -0.00004 0.00088
Se3 0.03703 -0.00089 -0.00199
Se4 0.00019 0.00002 0.00183
Se5 0.00003 0.00002 -0.00180
Se6 0.00021 0.00010 0.00112

Zn6 moved by -0.01500 0.00000 0.00000; energy -110885.017532
Na1 -0.00046 -0.00027 -0.00015
Na2 -0.00037 -0.00021 0.00019
Na3 -0.00190 -0.00007 -0.00010
Na4 0.00014 0.00008 -0.00030
Na5 0.00001 0.00001 0.00017
Na6 0.00007 0.00001 0.00026
Zn1 -0.00020 -0.00012 -0.00080
Zn2 -0.00034 -0.00019 -0.00025
Zn3 -0.00008 -0.00005 -0.00032
Zn4 -0.00011 -0.00006 -0.00038
Zn5 -0.00317 0.00005 0.00005
Zn6 0.04312 0.00106 0.00174
Zn7 0.00045 0.00021 -0.00074
Zn8 0.00022 0.00013 -0.00023
Zn9 0.00004 0.00002 0.00002
Zn10 -0.00018 -0.00011 0.00100
Zn11 0.00006 0.00008 -0.00022
Zn12 0.00002 0.00004 -0.00036
As1 -0.00070 -0.00040 0.00107
As2 -0.00005 -0.00003 -0.00059
As3 -0.00053 0.00009 0.00049
As4 0.00058 0.00035 -0.00082
As5 -0.00002 -0.00001 0.00059
As6 -0.00007 0.00001 -0.00065
Se1 0.00032 0.00019 0.00032
Se2 -0.00006 -0.00004 0.00088
Se3 -0.03679 -0.00090 -0.00201
Se4 -0.00015 0.00002 0.00183
Se5 0.00003 0.00002 -0.00180
Se6 0.00012 0.00010 0.00112

Zn6 moved by 0.00069 0.00040 0.01498; energy -110885.016936
Na1 -0.00046 -0.00027 0.00170
Na2 -0.00037 -0.00021 0.00173
Na3 -0.00007 -0.00004 0.00834
Na4 0.00014 0.00008 0.00140
Na5 0.00001 0.00001 0.00200
Na6 0.00001 0.00001 0.00241
Zn1 -0.00020 -0.00012 -0.00069
Zn2 -0.00034 -0.00019 0.00122
Zn3 -0.00008 -0.00005 0.00096
Zn4 -0.00011 -0.00006 0.00037
Zn5 0.00034 0.00020 -0.00949
Zn6 -0.00171 -0.00099 -0.12434
Zn7 0.00037 0.00021 0.00043
Zn8 0.00022 0.00013 0.00044
Zn9 0.00004 0.00002 0.00077
Zn10 -0.00018 -0.00011 0.00230
Zn11 0.00014 0.00008 0.00104
Zn12 0.00007 0.00004 0.00052
As1 -0.00070 -0.00040 -0.00044
As2 -0.00005 -0.00003 -0.00229
As3 0.00009 0.00005 0.08033
As4 0.00062 0.00036 -0.00243
As5 -0.00002 -0.00001 -0.00108
As6 0.00003 0.00002 -0.00242
Se1 0.00032 0.00019 -0.00151
Se2 -0.00006 -0.00004 -0.00115
Se3 0.00175 0.00101 0.04491
Se4 0.00003 0.00002 -0.00025
Se5 0.00003 0.00002 -0.00384
Se6 0.00017 0.00010 -0.00093

Zn6 moved by -0.00069 -0.00040 -0.01498; energy -110885.016939
Na1 -0.00046 -0.00026 -0.00202
Na2 -0.00037 -0.00021 -0.00136
Na3 -0.00023 -0.00014 -0.00861
Na4 0.00014 0.00008 -0.00201
Na5 0.00001 0.00001 -0.00167
Na6 0.00002 0.00001 -0.00188
Zn1 -0.00020 -0.00012 -0.00091
Zn2 -0.00034 -0.00019 -0.00173
Zn3 -0.00008 -0.00005 -0.00161
Zn4 -0.00011 -0.00006 -0.00115
Zn5 0.00002 0.00001 0.00946
Zn6 0.00224 0.00130 0.12083
Zn7 0.00038 0.00022 -0.00192
Zn8 0.00022 0.00013 -0.00091
Zn9 0.00004 0.00002 -0.00073
Zn10 -0.00018 -0.00011 -0.00030
Zn11 0.00013 0.00008 -0.00149
Zn12 0.00007 0.00004 -0.00124
As1 -0.00070 -0.00040 0.00260
As2 -0.00005 -0.00003 0.00112
As3 0.00006 0.00003 -0.07431
As4 0.00061 0.00035 0.00079
As5 -0.00002 -0.00001 0.00227
As6 0.00002 0.00001 0.00113
Se1 0.00032 0.00019 0.00215
Se2 -0.00006 -0.00004 0.00293
Se3 -0.00167 -0.00096 -0.04680
Se4 0.00001 0.00001 0.00393
Se5 0.00003 0.00002 0.00026
Se6 0.00017 0.00010 0.00319

Zn7 moved by 0.01500 0.00000 0.00000; energy -110885.017530
Na1 -0.00046 -0.00027 -0.00015
Na2 -0.00037 -0.00021 0.00019
Na3 0.00160 -0.00010 -0.00010
Na4 0.00005 0.00008 -0.00031
Na5 0.00001 0.00001 0.00017
Na6 0.00002 0.00001 0.00025
Zn1 -0.00019 -0.00012 -0.00080
Zn2 -0.00041 -0.00019 -0.00025
Zn3 -0.00008 -0.00005 -0.00032
Zn4 -0.00011 -0.00006 -0.00038
Zn5 0.00018 0.00010 0.00002
Zn6 0.00009 0.00010 0.00071
Zn7 -0.04394 -0.00076 -0.00172
Zn8 0.00384 0.00017 -0.00026
Zn9 0.00004 0.00002 0.00002
Zn10 -0.00018 -0.00011 0.00100
Zn11 0.00014 0.00008 -0.00022
Zn12 0.00007 0.00004 -0.00036
As1 -0.00088 -0.00040 0.00107
As2 -0.00005 -0.00003 -0.00059
As3 0.00012 0.00006 0.00071
As4 0.00170 0.00032 -0.00065
As5 -0.00002 -0.00001 0.00059
As6 0.00002 0.00001 -0.00065
Se1 0.00026 0.00019 0.00032
Se2 -0.00006 -0.00004 0.00088
Se3 0.00031 0.00007 -0.00116
Se4 0.03814 0.00100 0.00268
Se5 0.00003 0.00002 -0.00180
Se6 0.00017 0.00010 0.00112

Zn7 moved by -0.01500 0.00000 0.00000; energy -110885.017519
Na1 -0.00046 -0.00027 -0.00015
Na2 -0.00037 -0.00021 0.00019
Na3 -0.00190 -0.00010 -0.00010
Na4 0.00023 0.00008 -0.00031
Na5 0.00001 0.00001 0.00017
Na6 0.00002 0.00001 0.00025
Zn1 -0.00021 -0.00012 -0.00080
Zn2 -0.00026 -0.00019 -0.00025
Zn3 -0.00008 -0.00005 -0.00032
Zn4 -0.00011 -0.00006 -0.00038
Zn5 0.00018 0.00010 0.00002
Zn6 0.00025 0.00010 0.00071
Zn7 0.04468 -0.00078 -0.00179
Zn8 -0.00340 0.00019 -0.00028
Zn9 0.00004 0.00002 0.00002
Zn10 -0.00018 -0.00011 0.00100
Zn11 0.00014 0.00008 -0.00022
Zn12 0.00007 0.00004 -0.00036
As1 -0.00052 -0.00040 0.00107
As2 -0.00005 -0.00003 -0.00059
As3 0.00007 0.00006 0.00070
As4 -0.00047 0.00031 -0.00056
As5 -0.00002 -0.00001 0.00059
As6 0.00002 0.00001 -0.00065
Se1 0.00038 0.00019 0.00032
Se2 -0.00006 -0.00004 0.00088
Se3 -0.00006 0.00007 -0.00116
Se4 -0.03810 0.00100 0.00269
Se5 0.00003 0.00002 -0.00180
Se6 0.00017 0.00010 0.00112

Zn7 moved by 0.00069 0.00040 0.01498; energy -110885.016958
Na1 -0.00046 -0.00027 0.00162
Na2 -0.00037 -0.00021 0.00165
Na3 -0.00007 -0.00004 0.00805
Na4 0.00013 0.00008 0.00207
Na5 0.00001 0.00001 0.00190
Na6 0.00002 0.00001 0.00172
Zn1 -0.00020 -0.00012 -0.00070
Zn2 -0.00034 -0.00020 0.00114
Zn3 -0.00008 -0.00005 0.00090
Zn4 -0.00011 -0.00006 0.00034
Zn5 0.00018 0.00010 0.00076
Zn6 0.00016 0.00009 0.00189
Zn7 -0.00172 -0.00100 -0.11838
Zn8 0.00041 0.00024 -0.01080
Zn9 0.00004 0.00002 0.00073
Zn10 -0.00018 -0.00011 0.00223
Zn11 0.00014 0.00008 0.00100
Zn12 0.00007 0.00004 0.00037
As1 -0.00071 -0.00041 -0.00043
As2 -0.00005 -0.00003 -0.00220
As3 0.00010 0.00006 -0.00088
As4 0.00062 0.00036 0.07269
As5 -0.00002 -0.00001 -0.00100
As6 0.00002 0.00001 -0.00227
Se1 0.00032 0.00018 -0.00143
Se2 -0.00006 -0.00004 -0.00106
Se3 0.00013 0.00008 -0.00314
Se4 0.00185 0.00107 0.04779
Se5 0.00003 0.00002 -0.00373
Se6 0.00017 0.00010 -0.00081

Zn7 moved by -0.00069 -0.00040 -0.01498; energy -110885.016955
Na1 -0.00046 -0.00027 -0.00191
Na2 -0.00037 -0.00021 -0.00126
Na3 -0.00023 -0.00013 -0.00818
Na4 0.00015 0.00008 -0.00270
Na5 0.00001 0.00001 -0.00154
Na6 0.00002 0.00001 -0.00121
Zn1 -0.00020 -0.00012 -0.00089
Zn2 -0.00033 -0.00019 -0.00163
Zn3 -0.00008 -0.00005 -0.00153
Zn4 -0.00011 -0.00006 -0.00110
Zn5 0.00018 0.00010 -0.00073
Zn6 0.00017 0.00010 -0.00046
Zn7 0.00227 0.00131 0.12179
Zn8 0.00002 0.00001 0.01040
Zn9 0.00004 0.00002 -0.00068
Zn10 -0.00018 -0.00011 -0.00021
Zn11 0.00014 0.00008 -0.00143
Zn12 0.00007 0.00004 -0.00107
As1 -0.00069 -0.00040 0.00256
As2 -0.00005 -0.00003 0.00101
As3 0.00009 0.00005 0.00228
As4 0.00064 0.00037 -0.07886
As5 -0.00002 -0.00001 0.00216
As6 0.00002 0.00001 0.00095
Se1 0.00033 0.00019 0.00204
Se2 -0.00006 -0.00004 0.00280
Se3 0.00011 0.00006 0.00081
Se4 -0.00164 -0.00095 -0.04456
Se5 0.00003 0.00002 0.00012
Se6 0.00017 0.00010 0.00303

Zn8 moved by 0.01500 0.00000 0.00000; energy -110885.016868
Na1 -0.00046 -0.00027 -0.00015
Na2 -0.00037 -0.00021 0.00019
Na3 -0.00022 -0.00009 -0.00009
Na4 0.00277 0.00010 -0.00031
Na5 0.00001 0.00001 0.00017
Na6 0.00002 0.00001 0.00025
Zn1 -0.00037 -0.00012 -0.00080
Zn2 -0.00030 -0.00020 -0.00025
Zn3 -0.00008 -0.00005 -0.00032
Zn4 -0.00011 -0.00006 -0.00039
Zn5 0.00018 0.00010 0.00002
Zn6 0.00017 0.00010 0.00071
Zn7 0.00399 0.00018 -0.00063
Zn8 -0.13202 0.00282 0.00048
Zn9 0.00004 0.00002 0.00002
Zn10 -0.00018 -0.00011 0.00100
Zn11 0.00014 0.00008 -0.00022
Zn12 0.00007 0.00004 -0.00036
As1 -0.00051 -0.00040 0.00108
As2 -0.00005 -0.00003 -0.00059
As3 0.00009 0.00006 0.00071
As4 0.12717 -0.00235 -0.00165
As5 -0.00002 -0.00001 0.00059
As6 0.00002 0.00001 -0.00065
Se1 0.00032 0.00019 0.00032
Se2 -0.00006 -0.00004 0.00088
Se3 0.00015 0.00007 -0.00115
Se4 -0.00057 0.00004 0.00182
Se5 0.00003 0.00002 -0.00179
Se6 0.00017 0.00010 0.00112

Zn8 moved by -0.01500 0.00000 0.00000; energy -110885.016861
Na1 -0.00046 -0.00027 -0.00015
Na2 -0.00037 -0.00021 0.00019
Na3 -0.00009 -0.00009 -0.00010
Na4 -0.00250 0.00014 -0.00035
Na5 0.00001 0.00001 0.00017
Na6 0.00002 0.00001 0.00025
Zn1 -0.00003 -0.00012 -0.00080
Zn2 -0.00038 -0.00019 -0.00025
Zn3 -0.00008 -0.00005 -0.00032
Zn4 -0.00011 -0.00006 -0.00038
Zn5 0.00017 0.00010 0.00002
Zn6 0.00017 0.00010 0.00071
Zn7 -0.00325 0.00020 -0.00067
Zn8 0.13247 0.00279 0.00060
Zn9 0.00004 0.00002 0.00002
Zn10 -0.00018 -0.00011 0.00100
Zn11 0.00014 0.00008 -0.00022
Zn12 0.00007 0.00004 -0.00036
As1 -0.00089 -0.00040 0.00107
As2 -0.00005 -0.00003 -0.00059
As3 0.00010 0.00006 0.00071
As4 -0.12594 -0.00238 -0.00167
As5 -0.00002 -0.00001 0.00059
As6 0.00002 0.00001 -0.00065
Se1 0.00033 0.00019 0.00032
Se2 -0.00006 -0.00004 0.00088
Se3 0.00009 0.00007 -0.00116
Se4 0.00061 0.00004 0.00183
Se5 0.00003 0.00002 -0.00180
Se6 0.00017 0.00010 0.00112

Zn8 moved by 0.00069 0.00040 0.01498; energy -110885.017699
Na1 -0.00046 -0.00027 0.00077
Na2 -0.00037 -0.00021 0.00094
Na3 -0.00016 -0.00009 0.00044
Na4 0.00028 0.00016 0.00805
Na5 0.00001 0.00001 0.00107
Na6 0.00002 0.00001 0.00101
Zn1 -0.00021 -0.00012 -0.00068
Zn2 -0.00034 -0.00019 0.00047
Zn3 -0.00008 -0.00005 0.00030
Zn4 -0.00011 -0.00006 -0.00001
Zn5 0.00018 0.00010 0.00041
Zn6 0.00017 0.00010 0.00139
Zn7 0.00056 0.00032 -0.01147
Zn8 -0.00586 -0.00339 -0.02057
Zn9 0.00004 0.00002 0.00038
Zn10 -0.00018 -0.00011 0.00164
Zn11 0.00014 0.00008 0.00041
Zn12 0.00007 0.00004 0.00002
As1 -0.00069 -0.00040 0.00075
As2 -0.00005 -0.00003 -0.00142
As3 0.00010 0.00006 -0.00011
As4 0.00641 0.00370 0.01034
As5 -0.00002 -0.00001 -0.00023
As6 0.00002 0.00001 -0.00149
Se1 0.00032 0.00019 -0.00054
Se2 -0.00006 -0.00004 -0.00012
Se3 0.00012 0.00007 -0.00228
Se4 -0.00002 -0.00001 0.01322
Se5 0.00003 0.00002 -0.00279
Se6 0.00017 0.00010 0.00012

Zn8 moved by -0.00069 -0.00040 -0.01498; energy -110885.017710
Na1 -0.00046 -0.00027 -0.00106
Na2 -0.00037 -0.00021 -0.00056
Na3 -0.00015 -0.00009 -0.00064
Na4 -0.00001 -0.00001 -0.00871
Na5 0.00001 0.00001 -0.00071
Na6 0.00002 0.00001 -0.00051
Zn1 -0.00019 -0.00011 -0.00091
Zn2 -0.00034 -0.00019 -0.00097
Zn3 -0.00008 -0.00005 -0.00095
Zn4 -0.00011 -0.00006 -0.00075
Zn5 0.00018 0.00010 -0.00037
Zn6 0.00017 0.00010 0.00004
Zn7 0.00020 0.00011 0.00972
Zn8 0.00647 0.00373 0.01929
Zn9 0.00004 0.00002 -0.00034
Zn10 -0.00018 -0.00011 0.00038
Zn11 0.00014 0.00008 -0.00084
Zn12 0.00007 0.00004 -0.00073
As1 -0.00070 -0.00041 0.00138
As2 -0.00005 -0.00003 0.00024
As3 0.00010 0.00006 0.00152
As4 -0.00535 -0.00309 -0.01123
As5 -0.00002 -0.00001 0.00140
As6 0.00002 0.00001 0.00018
Se1 0.00032 0.00019 0.00117
Se2 -0.00006 -0.00004 0.00187
Se3 0.00012 0.00007 -0.00004
Se4 0.00006 0.00004 -0.00913
Se5 0.00003 0.00002 -0.00081
Se6 0.00017 0.00010 0.00211

Zn9 moved by 0.01500 0.00000 0.00000; energy -110885.016822
Na1 -0.00046 -0.00027 -0.00015
Na2 0.00286 -0.00025 0.00023
Na3 -0.00015 -0.00009 -0.00010
Na4 0.00014 0.00008 -0.00030
Na5 -0.00004 0.00001 0.00017
Na6 0.00002 0.00001 0.00025
Zn1 -0.00020 -0.00012 -0.00080
Zn2 -0.00034 -0.00019 -0.00025
Zn3 -0.00003 -0.00005 -0.00032
Zn4 -0.00008 -0.00006 -0.00038
Zn5 0.00018 0.00010 0.00002
Zn6 0.00017 0.00010 0.00071
Zn7 0.00037 0.00021 -0.00074
Zn8 0.00022 0.00013 -0.00023
Zn9 -0.13803 -0.00276 -0.00071
Zn10 0.00317 -0.00008 0.00091
Zn11 0.00014 0.00008 -0.00022
Zn12 0.00007 0.00004 -0.00036
As1 -0.00070 -0.00040 0.00107
As2 0.00001 -0.00003 -0.00059
As3 0.00010 0.00006 0.00071
As4 0.00061 0.00035 -0.00082
As5 0.13174 0.00281 0.00137
As6 0.00002 0.00001 -0.00065
Se1 0.00032 0.00019 0.00032
Se2 -0.00002 -0.00004 0.00088
Se3 0.00012 0.00007 -0.00116
Se4 0.00002 0.00001 0.00183
Se5 -0.00040 -0.00001 -0.00179
Se6 0.00019 0.00010 0.00112

Zn9 moved by -0.01500 0.00000 0.00000; energy -110885.016821
Na1 -0.00046 -0.00027 -0.00015
Na2 -0.00360 -0.00026 0.00024
Na3 -0.00015 -0.00009 -0.00010
Na4 0.00014 0.00008 -0.00030
Na5 0.00007 0.00001 0.00017
Na6 0.00002 0.00001 0.00025
Zn1 -0.00020 -0.00012 -0.00080
Zn2 -0.00034 -0.00019 -0.00025
Zn3 -0.00013 -0.00005 -0.00032
Zn4 -0.00015 -0.00006 -0.00038
Zn5 0.00018 0.00010 0.00002
Zn6 0.00017 0.00010 0.00071
Zn7 0.00037 0.00021 -0.00074
Zn8 0.00022 0.00013 -0.00023
Zn9 0.13810 -0.00275 -0.00070
Zn10 -0.00353 -0.00009 0.00093
Zn11 0.00014 0.00008 -0.00022
Zn12 0.00006 0.00004 -0.00036
As1 -0.00070 -0.00040 0.00107
As2 -0.00010 -0.00003 -0.00059
As3 0.00010 0.00006 0.00071
As4 0.00061 0.00035 -0.00082
As5 -0.13179 0.00282 0.00133
As6 0.00003 0.00001 -0.00065
Se1 0.00032 0.00019 0.00032
Se2 -0.00011 -0.00004 0.00088
Se3 0.00012 0.00007 -0.00116
Se4 0.00002 0.00001 0.00183
Se5 0.00046 -0.00001 -0.00179
Se6 0.00015 0.00010 0.00112

Zn9 moved by 0.00069 0.00040 0.01498; energy -110885.017730
Na1 -0.00046 -0.00027 0.00093
Na2 -0.00022 -0.00013 0.00768
Na3 -0.00015 -0.00009 0.00095
Na4 0.00014 0.00008 0.00068
Na5 0.00001 0.00000 0.00094
Na6 0.00002 0.00001 0.00114
Zn1 -0.00020 -0.00012 -0.00073
Zn2 -0.00034 -0.00019 0.00060
Zn3 -0.00008 -0.00004 0.00055
Zn4 -0.00011 -0.00006 0.00006
Zn5 0.00018 0.00010 0.00045
Zn6 0.00017 0.00010 0.00146
Zn7 0.00037 0.00021 -0.00004
Zn8 0.00022 0.00013 0.00013
Zn9 -0.00642 -0.00371 -0.01647
Zn10 -0.00004 -0.00002 -0.00833
Zn11 0.00014 0.00008 0.00057
Zn12 0.00007 0.00004 0.00011
As1 -0.00070 -0.00040 0.00020
As2 -0.00005 -0.00003 -0.00149
As3 0.00010 0.00006 -0.00026
As4 0.00061 0.00035 -0.00175
As5 0.00615 0.00355 0.00932
As6 0.00002 0.00001 -0.00163
Se1 0.00032 0.00019 -0.00074
Se2 -0.00006 -0.00003 -0.00037
Se3 0.00012 0.00007 -0.00233
Se4 0.00002 0.00001 0.00066
Se5 0.00001 0.00001 0.00791
Se6 0.00017 0.00010 -0.00018

Zn9 moved by -0.00069 -0.00040 -0.01498; energy -110885.017725
Na1 -0.00046 -0.00027 -0.00123
Na2 -0.00051 -0.00029 -0.00727
Na3 -0.00015 -0.00009 -0.00115
Na4 0.00014 0.00008 -0.00128
Na5 0.00001 0.00001 -0.00059
Na6 0.00002 0.00001 -0.00065
Zn1 -0.00020 -0.00012 -0.00086
Zn2 -0.00034 -0.00019 -0.00110
Zn3 -0.00008 -0.00005 -0.00119
Zn4 -0.00011 -0.00007 -0.00083
Zn5 0.00018 0.00010 -0.00042
Zn6 0.00017 0.00010 -0.00004
Zn7 0.00037 0.00021 -0.00144
Zn8 0.00022 0.00013 -0.00060
Zn9 0.00635 0.00366 0.01723
Zn10 -0.00034 -0.00020 0.01062
Zn11 0.00014 0.00008 -0.00100
Zn12 0.00007 0.00004 -0.00082
As1 -0.00070 -0.00040 0.00195
As2 -0.00005 -0.00003 0.00031
As3 0.00010 0.00006 0.00168
As4 0.00061 0.00035 0.00010
As5 -0.00605 -0.00349 -0.00884
As6 0.00002 0.00001 0.00033
Se1 0.00032 0.00019 0.00138
Se2 -0.00006 -0.00004 0.00213
Se3 0.00012 0.00007 0.00003
Se4 0.00002 0.00001 0.00301
Se5 0.00005 0.00003 -0.01184
Se6 0.00017 0.00010 0.00242

Zn10 moved by 0.01500 0.00000 0.00000; energy -110885.017532
Na1 -0.00046 -0.00027 -0.00015
Na2 -0.00043 -0.00021 0.00020
Na3 -0.00015 -0.00009 -0.00010
Na4 0.00014 0.00008 -0.00030
Na5 0.00176 0.00002 0.00018
Na6 0.00002 0.00001 0.00025
Zn1 -0.00020 -0.00012 -0.00080
Zn2 -0.00034 -0.00019 -0.00025
Zn3 0.00000 -0.00005 -0.00032
Zn4 -0.00007 -0.00006 -0.00039
Zn5 0.00018 0.00010 0.00002
Zn6 0.00017 0.00010 0.00071
Zn7 0.00037 0.00021 -0.00074
Zn8 0.00022 0.00013 -0.00023
Zn9 0.00339 -0.00002 0.00005
Zn10 -0.04314 0.00087 0.00202
Zn11 0.00006 0.00008 -0.00022
Zn12 0.00007 0.00004 -0.00036
As1 -0.00070 -0.00040 0.00107
As2 0.00005 -0.00003 -0.00059
As3 0.00010 0.00006 0.00071
As4 0.00061 0.00035 -0.00082
As5 0.00060 0.00002 0.00039
As6 0.00005 0.00001 -0.00065
Se1 0.00032 0.00019 0.00032
Se2 -0.00002 -0.00004 0.00088
Se3 0.00012 0.00007 -0.00116
Se4 0.00002 0.00001 0.00183
Se5 0.03693 -0.00097 -0.00265
Se6 0.00034 0.00010 0.00112

Zn10 moved by -0.01500 0.00000 0.00000; energy -110885.017537
Na1 -0.00046 -0.00027 -0.00015
Na2 -0.00031 -0.00021 0.00020
Na3 -0.00015 -0.00009 -0.00010
Na4 0.00014 0.00008 -0.00030
Na5 -0.00174 0.00002 0.00018
Na6 0.00002 0.00001 0.00025
Zn1 -0.00020 -0.00012 -0.00080
Zn2 -0.00034 -0.00019 -0.00025
Zn3 -0.00016 -0.00005 -0.00032
Zn4 -0.00016 -0.00006 -0.00039
Zn5 0.00018 0.00010 0.00002
Zn6 0.00017 0.00010 0.00071
Zn7 0.00037 0.00021 -0.00074
Zn8 0.00022 0.00013 -0.00023
Zn9 -0.00332 -0.00003 0.00005
Zn10 0.04277 0.00084 0.00203
Zn11 0.00022 0.00008 -0.00022
Zn12 0.00007 0.00004 -0.00036
As1 -0.00070 -0.00040 0.00107
As2 -0.00014 -0.00003 -0.00059
As3 0.00010 0.00006 0.00071
As4 0.00061 0.00035 -0.00082
As5 -0.00065 0.00002 0.00034
As6 0.00000 0.00001 -0.00065
Se1 0.00032 0.00019 0.00032
Se2 -0.00011 -0.00004 0.00088
Se3 0.00012 0.00007 -0.00115
Se4 0.00002 0.00001 0.00183
Se5 -0.03687 -0.00093 -0.00263
Se6 0.00000 0.00010 0.00112

Zn10 moved by 0.00069 0.00040 0.01498; energy -110885.016940
Na1 -0.00046 -0.00027 0.00171
Na2 -0.00037 -0.00021 0.00236
Na3 -0.00015 -0.00009 0.00172
Na4 0.00014 0.00008 0.00139
Na5 0.00009 0.00005 0.00861
Na6 0.00002 0.00001 0.00179
Zn1 -0.00020 -0.00012 -0.00068
Zn2 -0.00034 -0.00019 0.00122
Zn3 -0.00007 -0.00004 0.00093
Zn4 -0.00011 -0.00006 0.00049
Zn5 0.00018 0.00010 0.00076
Zn6 0.00017 0.00010 0.00201
Zn7 0.00037 0.00021 0.00048
Zn8 0.00022 0.00013 0.00040
Zn9 0.00019 0.00011 -0.00949
Zn10 -0.00206 -0.00119 -0.12405
Zn11 0.00013 0.00008 0.00102
Zn12 0.00007 0.00004 0.00045
As1 -0.00070 -0.00040 -0.00044
As2 -0.00004 -0.00003 -0.00236
As3 0.00010 0.00006 -0.00097
As4 0.00061 0.00035 -0.00242
As5 0.00000 0.00000 0.08021
As6 0.00002 0.00001 -0.00236
Se1 0.00032 0.00019 -0.00151
Se2 -0.00006 -0.00003 -0.00118
Se3 0.00012 0.00007 -0.00319
Se4 0.00002 0.00001 -0.00019
Se5 0.00164 0.00095 0.04427
Se6 0.00018 0.00010 -0.00097

Zn10 moved by -0.00069 -0.00040 -0.01498; energy -110885.016935
Na1 -0.00046 -0.00026 -0.00203
Na2 -0.00037 -0.00021 -0.00194
Na3 -0.00015 -0.00009 -0.00193
Na4 0.00014 0.00008 -0.00200
Na5 -0.00007 -0.00004 -0.00834
Na6 0.00002 0.00001 -0.00131
Zn1 -0.00020 -0.00012 -0.00091
Zn2 -0.00034 -0.00019 -0.00173
Zn3 -0.00008 -0.00005 -0.00159
Zn4 -0.00011 -0.00007 -0.00127
Zn5 0.00018 0.00010 -0.00074
Zn6 0.00017 0.00010 -0.00059
Zn7 0.00037 0.00021 -0.00197
Zn8 0.00022 0.00013 -0.00086
Zn9 -0.00010 -0.00006 0.00946
Zn10 0.00189 0.00109 0.12111
Zn11 0.00014 0.00008 -0.00146
Zn12 0.00007 0.00004 -0.00117
As1 -0.00070 -0.00040 0.00260
As2 -0.00005 -0.00003 0.00119
As3 0.00010 0.00006 0.00239
As4 0.00061 0.00035 0.00079
As5 -0.00008 -0.00005 -0.07442
As6 0.00002 0.00001 0.00106
Se1 0.00032 0.00019 0.00216
Se2 -0.00007 -0.00004 0.00295
Se3 0.00012 0.00007 0.00090
Se4 0.00002 0.00001 0.00387
Se5 -0.00175 -0.00101 -0.04744
Se6 0.00016 0.00009 0.00322

Zn11 moved by 0.01500 0.00000 0.00000; energy -110885.017526
Na1 -0.00046 -0.00027 -0.00015
Na2 -0.00037 -0.00021 0.00019
Na3 -0.00015 -0.00009 -0.00010
Na4 0.00014 0.00008 -0.00030
Na5 0.00177 -0.00001 0.00017
Na6 -0.00002 0.00001 0.00023
Zn1 -0.00020 -0.00012 -0.00080
Zn2 -0.00034 -0.00019 -0.00025
Zn3 -0.00008 -0.00005 -0.00032
Zn4 -0.00011 -0.00006 -0.00038
Zn5 0.00023 0.00010 0.00002
Zn6 0.00025 0.00010 0.00071
Zn7 0.00037 0.00021 -0.00074
Zn8 0.00022 0.00013 -0.00023
Zn9 0.00004 0.00002 0.00002
Zn10 -0.00027 -0.00011 0.00100
Zn11 -0.04427 -0.00090 -0.00124
Zn12 0.00381 0.00010 -0.00040
As1 -0.00070 -0.00040 0.00107
As2 -0.00005 -0.00003 -0.00059
As3 0.00018 0.00006 0.00070
As4 0.00061 0.00035 -0.00082
As5 0.00000 -0.00001 0.00059
As6 0.00037 -0.00002 -0.00042
Se1 0.00032 0.00019 0.00032
Se2 -0.00006 -0.00004 0.00088
Se3 0.00016 0.00007 -0.00116
Se4 0.00002 0.00001 0.00183
Se5 0.00021 0.00001 -0.00180
Se6 0.03839 0.00108 0.00197

Zn11 moved by -0.01500 0.00000 0.00000; energy -110885.017521
Na1 -0.00046 -0.00027 -0.00015
Na2 -0.00037 -0.00021 0.00019
Na3 -0.00015 -0.00009 -0.00010
Na4 0.00014 0.00008 -0.00030
Na5 -0.00175 -0.00001 0.00017
Na6 0.00005 0.00001 0.00024
Zn1 -0.00020 -0.00012 -0.00080
Zn2 -0.00034 -0.00019 -0.00025
Zn3 -0.00008 -0.00005 -0.00032
Zn4 -0.00011 -0.00006 -0.00038
Zn5 0.00013 0.00010 0.00002
Zn6 0.00009 0.00010 0.00071
Zn7 0.00037 0.00021 -0.00074
Zn8 0.00022 0.00013 -0.00023
Zn9 0.00004 0.00002 0.00002
Zn10 -0.00010 -0.00011 0.00100
Zn11 0.04454 -0.00092 -0.00123
Zn12 -0.00367 0.00009 -0.00039
As1 -0.00070 -0.00040 0.00107
As2 -0.00005 -0.00003 -0.00059
As3 0.00001 0.00006 0.00071
As4 0.00061 0.00035 -0.00082
As5 -0.00005 -0.00001 0.00059
As6 -0.00032 -0.00002 -0.00045
Se1 0.00032 0.00019 0.00032
Se2 -0.00006 -0.00004 0.00088
Se3 0.00008 0.00007 -0.00116
Se4 0.00002 0.00001 0.00183
Se5 -0.00015 0.00001 -0.00180
Se6 -0.03805 0.00110 0.00198

Zn11 moved by 0.00069 0.00040 0.01498; energy -110885.016964
Na1 -0.00046 -0.00027 0.00171
Na2 -0.00037 -0.00021 0.00174
Na3 -0.00015 -0.00009 0.00173
Na4 0.00014 0.00008 0.00140
Na5 0.00009 0.00005 0.00839
Na6 0.00001 0.00001 0.00233
Zn1 -0.00020 -0.00012 -0.00069
Zn2 -0.00034 -0.00019 0.00122
Zn3 -0.00008 -0.00005 0.00096
Zn4 -0.00011 -0.00006 0.00038
Zn5 0.00018 0.00010 0.00089
Zn6 0.00017 0.00010 0.00198
Zn7 0.00037 0.00021 0.00048
Zn8 0.00022 0.00013 0.00040
Zn9 0.00004 0.00002 0.00081
Zn10 -0.00019 -0.00011 0.00225
Zn11 -0.00200 -0.00116 -0.11804
Zn12 0.00023 0.00013 -0.01089
As1 -0.00070 -0.00040 -0.00045
As2 -0.00005 -0.00003 -0.00230
As3 0.00010 0.00006 -0.00103
As4 0.00061 0.00035 -0.00243
As5 -0.00002 -0.00001 -0.00109
As6 0.00006 0.00004 0.07333
Se1 0.00032 0.00019 -0.00151
Se2 -0.00006 -0.00004 -0.00116
Se3 0.00012 0.00007 -0.00322
Se4 0.00002 0.00001 -0.00020
Se5 0.00004 0.00002 -0.00389
Se6 0.00201 0.00116 0.04689

Zn11 moved by -0.00069 -0.00040 -0.01498; energy -110885.016946
Na1 -0.00046 -0.00026 -0.00199
Na2 -0.00037 -0.00021 -0.00135
Na3 -0.00015 -0.00009 -0.00191
Na4 0.00014 0.00008 -0.00197
Na5 -0.00007 -0.00004 -0.00798
Na6 0.00002 0.00001 -0.00188
Zn1 -0.00020 -0.00012 -0.00091
Zn2 -0.00034 -0.00019 -0.00171
Zn3 -0.00008 -0.00005 -0.00160
Zn4 -0.00011 -0.00006 -0.00114
Zn5 0.00018 0.00010 -0.00085
Zn6 0.00016 0.00009 -0.00055
Zn7 0.00037 0.00021 -0.00195
Zn8 0.00022 0.00013 -0.00086
Zn9 0.00004 0.00002 -0.00076
Zn10 -0.00018 -0.00010 -0.00024
Zn11 0.00208 0.00120 0.12250
Zn12 -0.00010 -0.00006 0.01025
As1 -0.00070 -0.00040 0.00258
As2 -0.00005 -0.00003 0.00110
As3 0.00009 0.00005 0.00243
As4 0.00061 0.00035 0.00077
As5 -0.00002 -0.00001 0.00225
As6 0.00002 0.00001 -0.07917
Se1 0.00032 0.00019 0.00213
Se2 -0.00006 -0.00004 0.00290
Se3 0.00012 0.00007 0.00089
Se4 0.00002 0.00001 0.00385
Se5 0.00002 0.00001 0.00028
Se6 -0.00151 -0.00087 -0.04510

Zn12 moved by 0.01500 0.00000 0.00000; energy -110885.016852
Na1 -0.00046 -0.00027 -0.00015
Na2 -0.00037 -0.00021 0.00019
Na3 -0.00015 -0.00009 -0.00010
Na4 0.00014 0.00008 -0.00030
Na5 -0.00006 0.00001 0.00018
Na6 0.00315 0.00006 0.00020
Zn1 -0.00020 -0.00012 -0.00080
Zn2 -0.00034 -0.00019 -0.00025
Zn3 -0.00008 -0.00005 -0.00032
Zn4 -0.00011 -0.00006 -0.00038
Zn5 0.00021 0.00010 0.00001
Zn6 0.00021 0.00010 0.00071
Zn7 0.00037 0.00021 -0.00074
Zn8 0.00022 0.00013 -0.00023
Zn9 0.00004 0.00002 0.00002
Zn10 -0.00018 -0.00011 0.00100
Zn11 0.00388 0.00006 -0.00014
Zn12 -0.13407 0.00273 0.00041
As1 -0.00070 -0.00040 0.00107
As2 -0.00005 -0.00003 -0.00059
As3 0.00014 0.00006 0.00071
As4 0.00061 0.00035 -0.00082
As5 -0.00003 -0.00001 0.00059
As6 0.12758 -0.00273 -0.00145
Se1 0.00032 0.00019 0.00032
Se2 -0.00006 -0.00004 0.00088
Se3 0.00016 0.00007 -0.00116
Se4 0.00002 0.00001 0.00183
Se5 0.00006 0.00002 -0.00180
Se6 -0.00025 0.00013 0.00111

Zn12 moved by -0.01500 0.00000 0.00000; energy -110885.016850
Na1 -0.00046 -0.00027 -0.00015
Na2 -0.00037 -0.00021 0.00019
Na3 -0.00015 -0.00009 -0.00010
Na4 0.00014 0.00008 -0.00030
Na5 0.00008 0.00001 0.00018
Na6 -0.00312 0.00005 0.00021
Zn1 -0.00020 -0.00012 -0.00080
Zn2 -0.00034 -0.00019 -0.00025
Zn3 -0.00008 -0.00005 -0.00032
Zn4 -0.00011 -0.00006 -0.00038
Zn5 0.00014 0.00010 0.00001
Zn6 0.00012 0.00010 0.00071
Zn7 0.00037 0.00021 -0.00074
Zn8 0.00022 0.00013 -0.00023
Zn9 0.00003 0.00002 0.00002
Zn10 -0.00018 -0.00011 0.00100
Zn11 -0.00360 0.00005 -0.00013
Zn12 0.13421 0.00274 0.00043
As1 -0.00070 -0.00040 0.00107
As2 -0.00005 -0.00003 -0.00059
As3 0.00005 0.00006 0.00071
As4 0.00061 0.00035 -0.00082
As5 -0.00002 -0.00001 0.00059
As6 -0.12753 -0.00273 -0.00149
Se1 0.00032 0.00019 0.00032
Se2 -0.00006 -0.00004 0.00088
Se3 0.00008 0.00007 -0.00116
Se4 0.00002 0.00001 0.00183
Se5 0.00000 0.00002 -0.00180
Se6 0.00058 0.00013 0.00111

Zn12 moved by 0.00069 0.00040 0.01498; energy -110885.017702
Na1 -0.00046 -0.00027 0.00095
Na2 -0.00037 -0.00021 0.00110
Na3 -0.00015 -0.00009 0.00098
Na4 0.00014 0.00008 0.00070
Na5 0.00001 0.00000 0.00090
Na6 0.00015 0.00009 0.00827
Zn1 -0.00020 -0.00012 -0.00073
Zn2 -0.00034 -0.00019 0.00062
Zn3 -0.00008 -0.00005 0.00043
Zn4 -0.00011 -0.00006 0.00006
Zn5 0.00018 0.00010 0.00047
Zn6 0.00017 0.00010 0.00159
Zn7 0.00037 0.00021 -0.00002
Zn8 0.00022 0.00013 0.00014
Zn9 0.00004 0.00002 0.00048
Zn10 -0.00018 -0.00011 0.00181
Zn11 0.00032 0.00018 -0.01093
Zn12 -0.00606 -0.00350 -0.02000
As1 -0.00070 -0.00040 0.00018
As2 -0.00005 -0.00003 -0.00159
As3 0.00010 0.00006 -0.00016
As4 0.00061 0.00035 -0.00177
As5 -0.00002 -0.00001 -0.00040
As6 0.00585 0.00338 0.01073
Se1 0.00032 0.00019 -0.00076
Se2 -0.00006 -0.00004 -0.00032
Se3 0.00012 0.00007 -0.00242
Se4 0.00002 0.00001 0.00064
Se5 0.00003 0.00002 -0.00312
Se6 0.00015 0.00009 0.01219

Zn12 moved by -0.00069 -0.00040 -0.01498; energy -110885.017717
Na1 -0.00046 -0.00027 -0.00124
Na2 -0.00037 -0.00021 -0.00072
Na3 -0.00015 -0.00009 -0.00117
Na4 0.00014 0.00008 -0.00129
Na5 0.00001 0.00001 -0.00056
Na6 -0.00013 -0.00008 -0.00782
Zn1 -0.00020 -0.00012 -0.00086
Zn2 -0.00034 -0.00019 -0.00112
Zn3 -0.00008 -0.00005 -0.00108
Zn4 -0.00011 -0.00006 -0.00083
Zn5 0.00018 0.00010 -0.00043
Zn6 0.00017 0.00010 -0.00017
Zn7 0.00037 0.00021 -0.00146
Zn8 0.00022 0.00013 -0.00060
Zn9 0.00004 0.00002 -0.00044
Zn10 -0.00018 -0.00011 0.00019
Zn11 -0.00003 -0.00002 0.01021
Zn12 0.00636 0.00367 0.01842
As1 -0.00070 -0.00040 0.00196
As2 -0.00005 -0.00003 0.00041
As3 0.00009 0.00005 0.00157
As4 0.00061 0.00035 0.00012
As5 -0.00002 -0.00001 0.00157
As6 -0.00596 -0.00344 -0.01126
Se1 0.00032 0.00019 0.00139
Se2 -0.00006 -0.00004 0.00208
Se3 0.00012 0.00007 0.00011
Se4 0.00002 0.00001 0.00303
Se5 0.00003 0.00002 -0.00047
Se6 0.00019 0.00011 -0.00953

As1 moved by 0.01500 0.00000 0.00000; energy -110885.016662
Na1 -0.00068 -0.00027 -0.00016
Na2 -0.00037 -0.00021 0.00018
Na3 -0.00015 -0.00009 -0.00010
Na4 0.00493 -0.00008 -0.00008
Na5 0.00001 0.00001 0.00017
Na6 0.00002 0.00001 0.00024
Zn1 0.14574 0.00307 -0.00121
Zn2 0.00126 -0.00015 -0.00015
Zn3 -0.00005 -0.00005 -0.00033
Zn4 -0.00011 -0.00006 -0.00039
Zn5 0.00018 0.00010 0.00001
Zn6 0.00017 0.00010 0.00071
Zn7 0.00019 0.00021 -0.00074
Zn8 0.00041 0.00013 -0.00024
Zn9 0.00004 0.00002 0.00002
Zn10 -0.00018 -0.00011 0.00100
Zn11 0.00014 0.00008 -0.00022
Zn12 0.00007 0.00004 -0.00036
As1 -0.15856 -0.00344 0.00119
As2 -0.00005 -0.00003 -0.00058
As3 0.00010 0.00006 0.00071
As4 -0.00005 0.00035 -0.00084
As5 -0.00002 -0.00001 0.00059
As6 0.00002 0.00001 -0.00065
Se1 0.00685 0.00017 0.00032
Se2 -0.00002 -0.00004 0.00088
Se3 0.00012 0.00007 -0.00115
Se4 -0.00017 0.00001 0.00184
Se5 0.00003 0.00002 -0.00179
Se6 0.00017 0.00010 0.00113

As1 moved by -0.01500 0.00000 0.00000; energy -110885.016683
Na1 -0.00024 -0.00027 -0.00017
Na2 -0.00037 -0.00021 0.00018
Na3 -0.00016 -0.00009 -0.00011
Na4 -0.00465 0.00003 -0.00022
Na5 0.00001 0.00001 0.00017
Na6 0.00002 0.00001 0.00024
Zn1 -0.14614 0.00302 -0.00126
Zn2 -0.00193 -0.00015 -0.00006
Zn3 -0.00010 -0.00005 -0.00033
Zn4 -0.00011 -0.00006 -0.00039
Zn5 0.00018 0.00010 0.00001
Zn6 0.00017 0.00010 0.00071
Zn7 0.00055 0.00021 -0.00074
Zn8 0.00003 0.00013 -0.00023
Zn9 0.00004 0.00002 0.00002
Zn10 -0.00018 -0.00011 0.00100
Zn11 0.00014 0.00008 -0.00022
Zn12 0.00007 0.00004 -0.00036
As1 0.15716 -0.00350 0.00127
As2 -0.00005 -0.00003 -0.00058
As3 0.00010 0.00006 0.00071
As4 0.00128 0.00035 -0.00081
As5 -0.00002 -0.00001 0.00060
As6 0.00002 0.00001 -0.00064
Se1 -0.00620 0.00016 0.00031
Se2 -0.00010 -0.00004 0.00089
Se3 0.00013 0.00007 -0.00115
Se4 0.00021 0.00001 0.00184
Se5 0.00003 0.00002 -0.00179
Se6 0.00017 0.00010 0.00113

As1 moved by 0.00069 0.00040 0.01498; energy -110885.017167
Na1 -0.00047 -0.00027 -0.00222
Na2 -0.00037 -0.00021 -0.00162
Na3 -0.00015 -0.00009 -0.00228
Na4 0.00044 0.00025 0.01275
Na5 0.00001 0.00001 -0.00197
Na6 0.00002 0.00001 -0.00156
Zn1 0.00653 0.00377 0.00418
Zn2 -0.00030 -0.00017 0.06188
Zn3 -0.00008 -0.00004 -0.00183
Zn4 -0.00011 -0.00006 -0.00128
Zn5 0.00018 0.00010 -0.00086
Zn6 0.00017 0.00010 -0.00081
Zn7 0.00036 0.00021 -0.00223
Zn8 0.00023 0.00013 -0.00055
Zn9 0.00004 0.00002 -0.00086
Zn10 -0.00018 -0.00011 -0.00052
Zn11 0.00014 0.00008 -0.00173
Zn12 0.00007 0.00004 -0.00125
As1 -0.00801 -0.00463 -0.09197
As2 -0.00005 -0.00003 0.00141
As3 0.00010 0.00006 0.00267
As4 0.00057 0.00033 0.00349
As5 -0.00002 -0.00001 0.00255
As6 0.00002 0.00001 0.00135
Se1 0.00063 0.00037 0.01039
Se2 -0.00006 -0.00004 0.00328
Se3 0.00012 0.00007 0.00124
Se4 0.00001 0.00001 0.00424
Se5 0.00003 0.00002 0.00060
Se6 0.00017 0.00010 0.00351

As1 moved by -0.00069 -0.00040 -0.01498; energy -110885.017118
Na1 -0.00045 -0.00026 0.00191
Na2 -0.00037 -0.00021 0.00200
Na3 -0.00015 -0.00009 0.00208
Na4 -0.00014 -0.00008 -0.01317
Na5 0.00001 0.00001 0.00232
Na6 0.00002 0.00001 0.00206
Zn1 -0.00699 -0.00404 -0.00552
Zn2 -0.00033 -0.00019 -0.06635
Zn3 -0.00008 -0.00005 0.00119
Zn4 -0.00011 -0.00006 0.00051
Zn5 0.00018 0.00010 0.00089
Zn6 0.00017 0.00010 0.00223
Zn7 0.00038 0.00022 0.00076
Zn8 0.00021 0.00012 0.00008
Zn9 0.00004 0.00002 0.00090
Zn10 -0.00018 -0.00011 0.00252
Zn11 0.00014 0.00008 0.00129
Zn12 0.00007 0.00004 0.00054
As1 0.00662 0.00383 0.09786
As2 -0.00005 -0.00003 -0.00259
As3 0.00010 0.00006 -0.00126
As4 0.00066 0.00038 -0.00508
As5 -0.00002 -0.00001 -0.00137
As6 0.00002 0.00001 -0.00265
Se1 0.00000 0.00000 -0.01003
Se2 -0.00006 -0.00004 -0.00153
Se3 0.00012 0.00007 -0.00355
Se4 0.00003 0.00002 -0.00057
Se5 0.00003 0.00002 -0.00419
Se6 0.00017 0.00010 -0.00127

As2 moved by 0.01500 0.00000 0.00000; energy -110885.016801
Na1 -0.00067 -0.00027 -0.00014
Na2 0.00824 -0.00038 -0.00003
Na3 -0.00015 -0.00009 -0.00010
Na4 0.00014 0.00008 -0.00029
Na5 0.00001 0.00001 0.00018
Na6 0.00002 0.00001 0.00025
Zn1 -0.00020 -0.00012 -0.00080
Zn2 -0.00031 -0.00019 -0.00025
Zn3 0.00026 -0.00002 -0.00053
Zn4 0.12739 0.00272 0.00048
Zn5 0.00018 0.00010 0.00002
Zn6 0.00017 0.00010 0.00071
Zn7 0.00037 0.00021 -0.00074
Zn8 0.00022 0.00013 -0.00023
Zn9 0.00009 0.00002 0.00002
Zn10 -0.00009 -0.00010 0.00101
Zn11 0.00014 0.00008 -0.00022
Zn12 0.00007 0.00004 -0.00035
As1 -0.00070 -0.00040 0.00107
As2 -0.14073 -0.00272 -0.00104
As3 0.00010 0.00006 0.00070
As4 0.00061 0.00035 -0.00083
As5 -0.00002 -0.00001 0.00059
As6 0.00002 0.00001 -0.00066
Se1 0.00037 0.00019 0.00031
Se2 0.00411 0.00001 0.00088
Se3 0.00012 0.00007 -0.00116
Se4 0.00002 0.00001 0.00183
Se5 0.00006 0.00002 -0.00180
Se6 0.00017 0.00010 0.00111

As2 moved by -0.01500 0.00000 0.00000; energy -110885.016802
Na1 -0.00025 -0.00027 -0.00014
Na2 -0.00898 -0.00037 -0.00002
Na3 -0.00015 -0.00009 -0.00010
Na4 0.00014 0.00008 -0.00029
Na5 0.00001 0.00001 0.00018
Na6 0.00002 0.00001 0.00025
Zn1 -0.00020 -0.00012 -0.00080
Zn2 -0.00036 -0.00019 -0.00025
Zn3 -0.00041 -0.00002 -0.00053
Zn4 -0.12761 0.00272 0.00045
Zn5 0.00018 0.00010 0.00002
Zn6 0.00017 0.00010 0.00071
Zn7 0.00037 0.00021 -0.00074
Zn8 0.00022 0.00013 -0.00023
Zn9 -0.00002 0.00002 0.00002
Zn10 -0.00028 -0.00010 0.00101
Zn11 0.00014 0.00008 -0.00022
Zn12 0.00007 0.00004 -0.00035
As1 -0.00070 -0.00040 0.00107
As2 0.14063 -0.00273 -0.00101
As3 0.00010 0.00006 0.00070
As4 0.00061 0.00035 -0.00083
As5 -0.00003 -0.00001 0.00059
As6 0.00002 0.00001 -0.00066
Se1 0.00027 0.00019 0.00031
Se2 -0.00423 0.00001 0.00087
Se3 0.00012 0.00007 -0.00116
Se4 0.00002 0.00001 0.00183
Se5 -0.00001 0.00002 -0.00180
Se6 0.00017 0.00010 0.00111

As2 moved by 0.00069 0.00040 0.01498; energy -110885.016957
Na1 -0.00047 -0.00027 -0.00243
Na2 0.00000 0.00000 0.01665
Na3 -0.00015 -0.00009 -0.00250
Na4 0.00014 0.00008 -0.00253
Na5 0.00001 0.00001 -0.00225
Na6 0.00002 0.00001 -0.00179
Zn1 -0.00020 -0.00012 -0.00095
Zn2 -0.00033 -0.00019 -0.00220
Zn3 -0.00010 -0.00005 0.07820
Zn4 0.00588 0.00339 0.01018
Zn5 0.00018 0.00010 -0.00097
Zn6 0.00017 0.00010 -0.00100
Zn7 0.00037 0.00021 -0.00235
Zn8 0.00022 0.00013 -0.00106
Zn9 0.00004 0.00002 -0.00088
Zn10 -0.00018 -0.00010 -0.00078
Zn11 0.00014 0.00008 -0.00192
Zn12 0.00007 0.00004 -0.00136
As1 -0.00070 -0.00040 0.00308
As2 -0.00659 -0.00381 -0.11967
As3 0.00010 0.00006 0.00291
As4 0.00061 0.00035 0.00129
As5 -0.00002 -0.00001 0.00386
As6 0.00002 0.00001 0.00160
Se1 0.00033 0.00019 0.00275
Se2 0.00013 0.00008 0.01336
Se3 0.00012 0.00007 0.00153
Se4 0.00002 0.00001 0.00451
Se5 0.00003 0.00002 0.00091
Se6 0.00017 0.00010 0.00381

As2 moved by -0.00069 -0.00040 -0.01498; energy -110885.016993
Na1 -0.00045 -0.00026 0.00213
Na2 -0.00078 -0.00045 -0.01646
Na3 -0.00015 -0.00009 0.00229
Na4 0.00014 0.00008 0.00193
Na5 0.00001 0.00001 0.00259
Na6 0.00002 0.00001 0.00227
Zn1 -0.00020 -0.00012 -0.00065
Zn2 -0.00034 -0.00020 0.00169
Zn3 -0.00010 -0.00006 -0.07437
Zn4 -0.00594 -0.00343 -0.01186
Zn5 0.00018 0.00010 0.00100
Zn6 0.00017 0.00010 0.00241
Zn7 0.00037 0.00021 0.00087
Zn8 0.00022 0.00013 0.00059
Zn9 0.00003 0.00002 0.00091
Zn10 -0.00019 -0.00011 0.00277
Zn11 0.00014 0.00008 0.00148
Zn12 0.00007 0.00004 0.00065
As1 -0.00070 -0.00040 -0.00092
As2 0.00640 0.00370 0.11485
As3 0.00010 0.00006 -0.00149
As4 0.00061 0.00035 -0.00293
As5 -0.00002 -0.00001 -0.00270
As6 0.00002 0.00001 -0.00289
Se1 0.00032 0.00019 -0.00211
Se2 -0.00025 -0.00015 -0.01130
Se3 0.00012 0.00007 -0.00384
Se4 0.00002 0.00001 -0.00083
Se5 0.00003 0.00002 -0.00450
Se6 0.00017 0.00010 -0.00156

As3 moved by 0.01500 0.00000 0.00000; energy -110885.016775
Na1 -0.00046 -0.00027 -0.00015
Na2 -0.00037 -0.00021 0.00019
Na3 -0.00034 -0.00009 -0.00011
Na4 0.00014 0.00008 -0.00030
Na5 0.00001 0.00001 0.00017
Na6 0.00772 0.00015 0.00044
Zn1 -0.00020 -0.00012 -0.00080
Zn2 -0.00034 -0.00019 -0.00025
Zn3 -0.00008 -0.00005 -0.00033
Zn4 -0.00011 -0.00006 -0.00039
Zn5 0.13194 -0.00277 -0.00075
Zn6 0.00079 0.00007 0.00092
Zn7 0.00040 0.00021 -0.00074
Zn8 0.00022 0.00013 -0.00023
Zn9 0.00004 0.00002 0.00002
Zn10 -0.00018 -0.00011 0.00100
Zn11 0.00023 0.00008 -0.00022
Zn12 0.00012 0.00004 -0.00036
As1 -0.00070 -0.00040 0.00108
As2 -0.00005 -0.00003 -0.00058
As3 -0.14430 0.00287 0.00109
As4 0.00062 0.00035 -0.00082
As5 -0.00002 -0.00001 0.00059
As6 0.00003 0.00001 -0.00065
Se1 0.00032 0.00019 0.00032
Se2 -0.00006 -0.00004 0.00088
Se3 0.00438 0.00003 -0.00115
Se4 0.00007 0.00001 0.00184
Se5 0.00003 0.00002 -0.00179
Se6 0.00020 0.00010 0.00112

As3 moved by -0.01500 0.00000 0.00000; energy -110885.016772
Na1 -0.00046 -0.00027 -0.00015
Na2 -0.00037 -0.00021 0.00019
Na3 0.00004 -0.00009 -0.00011
Na4 0.00014 0.00008 -0.00030
Na5 0.00001 0.00001 0.00017
Na6 -0.00768 0.00016 0.00045
Zn1 -0.00020 -0.00012 -0.00080
Zn2 -0.00034 -0.00019 -0.00025
Zn3 -0.00008 -0.00005 -0.00033
Zn4 -0.00011 -0.00006 -0.00039
Zn5 -0.13158 -0.00277 -0.00079
Zn6 -0.00046 0.00007 0.00092
Zn7 0.00034 0.00021 -0.00074
Zn8 0.00023 0.00013 -0.00023
Zn9 0.00004 0.00002 0.00002
Zn10 -0.00018 -0.00011 0.00100
Zn11 0.00005 0.00008 -0.00022
Zn12 0.00002 0.00004 -0.00036
As1 -0.00070 -0.00040 0.00108
As2 -0.00005 -0.00003 -0.00058
As3 0.14449 0.00286 0.00111
As4 0.00061 0.00035 -0.00082
As5 -0.00002 -0.00001 0.00059
As6 0.00002 0.00001 -0.00065
Se1 0.00032 0.00019 0.00032
Se2 -0.00006 -0.00004 0.00088
Se3 -0.00414 0.00002 -0.00115
Se4 -0.00003 0.00001 0.00184
Se5 0.00003 0.00002 -0.00179
Se6 0.00014 0.00010 0.00112

As3 moved by 0.00069 0.00040 0.01498; energy -110885.017010
Na1 -0.00046 -0.00026 -0.00255
Na2 -0.00037 -0.00021 -0.00180
Na3 -0.00016 -0.00009 -0.00228
Na4 0.00014 0.00008 -0.00248
Na5 0.00001 0.00001 -0.00220
Na6 0.00038 0.00022 0.01606
Zn1 -0.00020 -0.00012 -0.00094
Zn2 -0.00034 -0.00019 -0.00215
Zn3 -0.00008 -0.00005 -0.00198
Zn4 -0.00011 -0.00006 -0.00137
Zn5 0.00621 0.00358 0.00951
Zn6 0.00020 0.00012 0.07575
Zn7 0.00037 0.00022 -0.00232
Zn8 0.00022 0.00013 -0.00104
Zn9 0.00004 0.00002 -0.00095
Zn10 -0.00018 -0.00011 -0.00067
Zn11 0.00014 0.00008 -0.00194
Zn12 0.00007 0.00004 -0.00122
As1 -0.00070 -0.00040 0.00303
As2 -0.00005 -0.00003 0.00161
As3 -0.00653 -0.00377 -0.11269
As4 0.00061 0.00035 0.00124
As5 -0.00002 -0.00001 0.00275
As6 0.00002 0.00001 0.00264
Se1 0.00032 0.00019 0.00267
Se2 -0.00006 -0.00004 0.00351
Se3 0.00031 0.00018 0.01073
Se4 0.00002 0.00001 0.00448
Se5 0.00003 0.00002 0.00085
Se6 0.00017 0.00010 0.00377

As3 moved by -0.00069 -0.00040 -0.01498; energy -110885.016970
Na1 -0.00046 -0.00027 0.00226
Na2 -0.00037 -0.00021 0.00219
Na3 -0.00014 -0.00008 0.00208
Na4 0.00014 0.00008 0.00190
Na5 0.00001 0.00001 0.00256
Na6 -0.00031 -0.00018 -0.01538
Zn1 -0.00020 -0.00012 -0.00065
Zn2 -0.00034 -0.00019 0.00166
Zn3 -0.00008 -0.00005 0.00134
Zn4 -0.00011 -0.00006 0.00060
Zn5 -0.00600 -0.00347 -0.00865
Zn6 0.00017 0.00010 -0.07889
Zn7 0.00037 0.00021 0.00085
Zn8 0.00022 0.00013 0.00058
Zn9 0.00004 0.00002 0.00099
Zn10 -0.00018 -0.00011 0.00269
Zn11 0.00013 0.00008 0.00152
Zn12 0.00007 0.00004 0.00051
As1 -0.00070 -0.00040 -0.00090
As2 -0.00005 -0.00003 -0.00280
As3 0.00680 0.00393 0.11792
As4 0.00061 0.00035 -0.00290
As5 -0.00002 -0.00001 -0.00158
As6 0.00002 0.00001 -0.00392
Se1 0.00032 0.00019 -0.00205
Se2 -0.00006 -0.00004 -0.00176
Se3 -0.00008 -0.00005 -0.01334
Se4 0.00002 0.00001 -0.00082
Se5 0.00003 0.00002 -0.00445
Se6 0.00017 0.00010 -0.00154

As4 moved by 0.01500 0.00000 0.00000; energy -110885.016826
Na1 -0.00046 -0.00027 -0.00014
Na2 -0.00037 -0.00021 0.00020
Na3 -0.00038 -0.00009 -0.00008
Na4 0.00731 0.00000 -0.00041
Na5 0.00001 0.00001 0.00018
Na6 0.00002 0.00001 0.00025
Zn1 -0.00004 -0.00011 -0.00080
Zn2 -0.00051 -0.00020 -0.00025
Zn3 -0.00008 -0.00005 -0.00032
Zn4 -0.00011 -0.00006 -0.00038
Zn5 0.00017 0.00010 0.00002
Zn6 0.00020 0.00010 0.00072
Zn7 0.00146 0.00024 -0.00098
Zn8 0.12678 0.00290 0.00065
Zn9 0.00004 0.00002 0.00002
Zn10 -0.00018 -0.00011 0.00101
Zn11 0.00014 0.00008 -0.00021
Zn12 0.00007 0.00004 -0.00035
As1 -0.00136 -0.00041 0.00106
As2 -0.00005 -0.00003 -0.00060
As3 0.00010 0.00006 0.00070
As4 -0.13810 -0.00242 -0.00134
As5 -0.00002 -0.00001 0.00058
As6 0.00002 0.00001 -0.00066
Se1 0.00024 0.00019 0.00031
Se2 -0.00006 -0.00004 0.00087
Se3 0.00018 0.00007 -0.00116
Se4 0.00481 0.00007 0.00183
Se5 0.00003 0.00002 -0.00180
Se6 0.00017 0.00010 0.00111

As4 moved by -0.01500 0.00000 0.00000; energy -110885.016807
Na1 -0.00046 -0.00027 -0.00014
Na2 -0.00037 -0.00021 0.00019
Na3 0.00007 -0.00009 -0.00009
Na4 -0.00704 -0.00013 -0.00057
Na5 0.00001 0.00001 0.00018
Na6 0.00002 0.00001 0.00025
Zn1 -0.00036 -0.00012 -0.00079
Zn2 -0.00016 -0.00020 -0.00025
Zn3 -0.00008 -0.00005 -0.00032
Zn4 -0.00011 -0.00006 -0.00038
Zn5 0.00018 0.00010 0.00002
Zn6 0.00014 0.00010 0.00071
Zn7 -0.00071 0.00024 -0.00089
Zn8 -0.12634 0.00286 0.00059
Zn9 0.00004 0.00002 0.00002
Zn10 -0.00018 -0.00011 0.00101
Zn11 0.00014 0.00008 -0.00021
Zn12 0.00007 0.00004 -0.00035
As1 -0.00003 -0.00041 0.00108
As2 -0.00005 -0.00003 -0.00059
As3 0.00009 0.00006 0.00070
As4 0.13932 -0.00223 -0.00125
As5 -0.00002 -0.00001 0.00058
As6 0.00002 0.00001 -0.00066
Se1 0.00040 0.00019 0.00031
Se2 -0.00006 -0.00004 0.00087
Se3 0.00006 0.00007 -0.00116
Se4 -0.00476 0.00006 0.00184
Se5 0.00003 0.00002 -0.00180
Se6 0.00017 0.00010 0.00111

As4 moved by 0.00069 0.00040 0.01498; energy -110885.016965
Na1 -0.00046 -0.00026 -0.00248
Na2 -0.00037 -0.00021 -0.00173
Na3 -0.00016 -0.00009 -0.00220
Na4 0.00053 0.00031 0.01409
Na5 0.00001 0.00001 -0.00210
Na6 0.00002 0.00001 -0.00167
Zn1 -0.00019 -0.00011 -0.00060
Zn2 -0.00035 -0.00020 -0.00213
Zn3 -0.00008 -0.00005 -0.00192
Zn4 -0.00011 -0.00006 -0.00133
Zn5 0.00018 0.00010 -0.00091
Zn6 0.00017 0.00010 -0.00090
Zn7 0.00034 0.00020 0.07728
Zn8 0.00616 0.00356 0.01011
Zn9 0.00004 0.00002 -0.00091
Zn10 -0.00018 -0.00011 -0.00061
Zn11 0.00014 0.00008 -0.00182
Zn12 0.00007 0.00004 -0.00130
As1 -0.00074 -0.00043 0.00534
As2 -0.00005 -0.00003 0.00153
As3 0.00010 0.00006 0.00278
As4 -0.00587 -0.00339 -0.11852
As5 -0.00002 -0.00001 0.00267
As6 0.00002 0.00001 0.00147
Se1 0.00032 0.00018 0.00272
Se2 -0.00006 -0.00004 0.00341
Se3 0.00012 0.00007 0.00141
Se4 0.00026 0.00015 0.01396
Se5 0.00003 0.00002 0.00074
Se6 0.00017 0.00010 0.00365

As4 moved by -0.00069 -0.00040 -0.01498; energy -110885.017007
Na1 -0.00046 -0.00027 0.00217
Na2 -0.00037 -0.00021 0.00209
Na3 -0.00014 -0.00008 0.00199
Na4 -0.00029 -0.00017 -0.01485
Na5 0.00001 0.00001 0.00243
Na6 0.00002 0.00001 0.00215
Zn1 -0.00021 -0.00012 -0.00099
Zn2 -0.00033 -0.00019 0.00161
Zn3 -0.00008 -0.00005 0.00127
Zn4 -0.00011 -0.00006 0.00056
Zn5 0.00018 0.00010 0.00094
Zn6 0.00017 0.00010 0.00231
Zn7 0.00036 0.00021 -0.07427
Zn8 -0.00555 -0.00321 -0.01146
Zn9 0.00004 0.00002 0.00094
Zn10 -0.00018 -0.00011 0.00260
Zn11 0.00014 0.00008 0.00137
Zn12 0.00007 0.00004 0.00058
As1 -0.00065 -0.00038 -0.00323
As2 -0.00005 -0.00003 -0.00269
As3 0.00010 0.00006 -0.00135
As4 0.00701 0.00405 0.11317
As5 -0.00002 -0.00001 -0.00148
As6 0.00002 0.00001 -0.00276
Se1 0.00033 0.00019 -0.00207
Se2 -0.00006 -0.00004 -0.00164
Se3 0.00012 0.00007 -0.00370
Se4 -0.00021 -0.00012 -0.00998
Se5 0.00003 0.00002 -0.00432
Se6 0.00017 0.00010 -0.00139

As5 moved by 0.01500 0.00000 0.00000; energy -110885.016773
Na1 -0.00046 -0.00027 -0.00015
Na2 0.00732 -0.00008 0.00037
Na3 -0.00015 -0.00009 -0.00011
Na4 0.00014 0.00008 -0.00030
Na5 -0.00018 0.00001 0.00016
Na6 0.00002 0.00001 0.00024
Zn1 -0.00020 -0.00012 -0.00080
Zn2 -0.00034 -0.00019 -0.00026
Zn3 0.00001 -0.00005 -0.00033
Zn4 -0.00007 -0.00006 -0.00039
Zn5 0.00018 0.00010 0.00001
Zn6 0.00017 0.00010 0.00071
Zn7 0.00037 0.00021 -0.00074
Zn8 0.00022 0.00013 -0.00023
Zn9 0.13180 -0.00286 -0.00076
Zn10 0.00044 -0.00013 0.00123
Zn11 0.00017 0.00008 -0.00022
Zn12 0.00007 0.00004 -0.00036
As1 -0.00070 -0.00040 0.00108
As2 -0.00005 -0.00003 -0.00058
As3 0.00010 0.00006 0.00071
As4 0.00061 0.00035 -0.00082
As5 -0.14442 0.00282 0.00096
As6 0.00003 0.00001 -0.00065
Se1 0.00032 0.00019 0.00032
Se2 -0.00003 -0.00004 0.00088
Se3 0.00012 0.00007 -0.00115
Se4 0.00002 0.00001 0.00184
Se5 0.00429 -0.00003 -0.00179
Se6 0.00022 0.00010 0.00113

As5 moved by -0.01500 0.00000 0.00000; energy -110885.016774
Na1 -0.00046 -0.00027 -0.00015
Na2 -0.00806 -0.00005 0.00040
Na3 -0.00015 -0.00009 -0.00010
Na4 0.00014 0.00008 -0.00030
Na5 0.00020 0.00001 0.00016
Na6 0.00002 0.00001 0.00024
Zn1 -0.00020 -0.00012 -0.00080
Zn2 -0.00034 -0.00019 -0.00025
Zn3 -0.00017 -0.00005 -0.00033
Zn4 -0.00016 -0.00006 -0.00039
Zn5 0.00018 0.00010 0.00001
Zn6 0.00017 0.00010 0.00071
Zn7 0.00037 0.00021 -0.00074
Zn8 0.00022 0.00013 -0.00023
Zn9 -0.13173 -0.00285 -0.00078
Zn10 -0.00081 -0.00013 0.00119
Zn11 0.00011 0.00008 -0.00022
Zn12 0.00007 0.00004 -0.00036
As1 -0.00070 -0.00040 0.00108
As2 -0.00005 -0.00003 -0.00059
As3 0.00010 0.00006 0.00071
As4 0.00061 0.00035 -0.00082
As5 0.14437 0.00277 0.00100
As6 0.00002 0.00001 -0.00065
Se1 0.00032 0.00019 0.00032
Se2 -0.00010 -0.00004 0.00088
Se3 0.00012 0.00007 -0.00115
Se4 0.00002 0.00001 0.00184
Se5 -0.00423 -0.00002 -0.00180
Se6 0.00012 0.00010 0.00112

As5 moved by 0.00069 0.00040 0.01498; energy -110885.017008
Na1 -0.00046 -0.00026 -0.00256
Na2 -0.00001 -0.00001 0.01600
Na3 -0.00015 -0.00009 -0.00245
Na4 0.00014 0.00008 -0.00248
Na5 0.00000 0.00000 -0.00202
Na6 0.00002 0.00001 -0.00175
Zn1 -0.00020 -0.00012 -0.00095
Zn2 -0.00034 -0.00019 -0.00215
Zn3 -0.00007 -0.00004 -0.00204
Zn4 -0.00011 -0.00006 -0.00124
Zn5 0.00018 0.00010 -0.00095
Zn6 0.00017 0.00010 -0.00096
Zn7 0.00037 0.00021 -0.00231
Zn8 0.00022 0.00013 -0.00104
Zn9 0.00607 0.00350 0.00951
Zn10 -0.00012 -0.00007 0.07603
Zn11 0.00014 0.00008 -0.00189
Zn12 0.00007 0.00004 -0.00134
As1 -0.00070 -0.00040 0.00303
As2 -0.00005 -0.00003 0.00270
As3 0.00010 0.00006 0.00287
As4 0.00061 0.00035 0.00124
As5 -0.00666 -0.00384 -0.11279
As6 0.00002 0.00001 0.00155
Se1 0.00032 0.00019 0.00268
Se2 -0.00006 -0.00004 0.00353
Se3 0.00012 0.00007 0.00148
Se4 0.00002 0.00001 0.00445
Se5 0.00022 0.00012 0.01010
Se6 0.00017 0.00010 0.00377

As5 moved by -0.00069 -0.00040 -0.01498; energy -110885.016972
Na1 -0.00046 -0.00027 0.00227
Na2 -0.00069 -0.00040 -0.01543
Na3 -0.00015 -0.00009 0.00226
Na4 0.00014 0.00008 0.00190
Na5 0.00002 0.00001 0.00236
Na6 0.00002 0.00001 0.00225
Zn1 -0.00020 -0.00012 -0.00065
Zn2 -0.00034 -0.00019 0.00166
Zn3 -0.00008 -0.00005 0.00141
Zn4 -0.00011 -0.00007 0.00048
Zn5 0.00018 0.00010 0.00098
Zn6 0.00017 0.00010 0.00239
Zn7 0.00037 0.00021 0.00084
Zn8 0.00022 0.00013 0.00058
Zn9 -0.00615 -0.00355 -0.00865
Zn10 -0.00021 -0.00012 -0.07859
Zn11 0.00014 0.00008 0.00146
Zn12 0.00007 0.00004 0.00063
As1 -0.00070 -0.00040 -0.00090
As2 -0.00005 -0.00003 -0.00386
As3 0.00010 0.00006 -0.00146
As4 0.00061 0.00035 -0.00290
As5 0.00670 0.00387 0.11779
As6 0.00002 0.00001 -0.00286
Se1 0.00032 0.00019 -0.00205
Se2 -0.00006 -0.00004 -0.00178
Se3 0.00012 0.00007 -0.00380
Se4 0.00002 0.00001 -0.00079
Se5 -0.00017 -0.00010 -0.01399
Se6 0.00017 0.00010 -0.00155

As6 moved by 0.01500 0.00000 0.00000; energy -110885.016802
Na1 -0.00046 -0.00027 -0.00014
Na2 -0.00037 -0.00021 0.00019
Na3 -0.00015 -0.00009 -0.00010
Na4 0.00014 0.00008 -0.00029
Na5 -0.00020 0.00001 0.00018
Na6 0.00862 -0.00016 0.00002
Zn1 -0.00020 -0.00012 -0.00080
Zn2 -0.00034 -0.00019 -0.00025
Zn3 -0.00008 -0.00005 -0.00032
Zn4 -0.00011 -0.00006 -0.00038
Zn5 0.00023 0.00010 0.00002
Zn6 0.00026 0.00010 0.00071
Zn7 0.00037 0.00021 -0.00074
Zn8 0.00022 0.00013 -0.00023
Zn9 0.00003 0.00002 0.00002
Zn10 -0.00016 -0.00011 0.00101
Zn11 0.00048 0.00011 -0.00041
Zn12 0.12762 0.00282 0.00050
As1 -0.00070 -0.00040 0.00107
As2 -0.00005 -0.00003 -0.00059
As3 0.00010 0.00006 0.00070
As4 0.00061 0.00035 -0.00083
As5 -0.00002 -0.00001 0.00059
As6 -0.14070 -0.00267 -0.00111
Se1 0.00032 0.00019 0.00031
Se2 -0.00006 -0.00004 0.00087
Se3 0.00016 0.00007 -0.00116
Se4 0.00002 0.00001 0.00183
Se5 0.00008 0.00002 -0.00180
Se6 0.00433 0.00014 0.00112

As6 moved by -0.01500 0.00000 0.00000; energy -110885.016801
Na1 -0.00046 -0.00027 -0.00014
Na2 -0.00037 -0.00021 0.00019
Na3 -0.00015 -0.00009 -0.00009
Na4 0.00014 0.00008 -0.00029
Na5 0.00022 0.00001 0.00019
Na6 -0.00859 -0.00015 0.00004
Zn1 -0.00020 -0.00012 -0.00080
Zn2 -0.00034 -0.00019 -0.00025
Zn3 -0.00008 -0.00005 -0.00032
Zn4 -0.00011 -0.00006 -0.00038
Zn5 0.00012 0.00010 0.00002
Zn6 0.00007 0.00010 0.00071
Zn7 0.00037 0.00021 -0.00074
Zn8 0.00022 0.00013 -0.00023
Zn9 0.00004 0.00002 0.00002
Zn10 -0.00021 -0.00011 0.00101
Zn11 -0.00021 0.00011 -0.00044
Zn12 -0.12749 0.00282 0.00048
As1 -0.00070 -0.00040 0.00107
As2 -0.00005 -0.00003 -0.00059
As3 0.00009 0.00006 0.00070
As4 0.00061 0.00035 -0.00083
As5 -0.00003 -0.00001 0.00058
As6 0.14075 -0.00269 -0.00106
Se1 0.00032 0.00019 0.00031
Se2 -0.00006 -0.00004 0.00087
Se3 0.00009 0.00007 -0.00116
Se4 0.00002 0.00001 0.00183
Se5 -0.00003 0.00002 -0.00180
Se6 -0.00399 0.00014 0.00111

As6 moved by 0.00069 0.00040 0.01498; energy -110885.016957
Na1 -0.00046 -0.00026 -0.00260
Na2 -0.00037 -0.00021 -0.00185
Na3 -0.00015 -0.00009 -0.00252
Na4 0.00014 0.00008 -0.00253
Na5 0.00000 0.00000 -0.00205
Na6 0.00038 0.00022 0.01671
Zn1 -0.00020 -0.00012 -0.00095
Zn2 -0.00034 -0.00019 -0.00219
Zn3 -0.00008 -0.00005 -0.00202
Zn4 -0.00011 -0.00006 -0.00139
Zn5 0.00018 0.00010 -0.00089
Zn6 0.00017 0.00010 -0.00107
Zn7 0.00037 0.00021 -0.00235
Zn8 0.00022 0.00013 -0.00106
Zn9 0.00004 0.00002 -0.00097
Zn10 -0.00018 -0.00011 -0.00071
Zn11 0.00014 0.00008 0.07827
Zn12 0.00606 0.00350 0.01018
As1 -0.00070 -0.00040 0.00308
As2 -0.00005 -0.00003 0.00166
As3 0.00010 0.00006 0.00398
As4 0.00061 0.00035 0.00129
As5 -0.00002 -0.00001 0.00280
As6 -0.00653 -0.00377 -0.11965
Se1 0.00032 0.00019 0.00273
Se2 -0.00006 -0.00004 0.00357
Se3 0.00012 0.00007 0.00155
Se4 0.00002 0.00001 0.00452
Se5 0.00003 0.00002 0.00092
Se6 0.00036 0.00021 0.01357

As6 moved by -0.00069 -0.00040 -0.01498; energy -110885.016995
Na1 -0.00046 -0.00027 0.00230
Na2 -0.00037 -0.00021 0.00222
Na3 -0.00015 -0.00009 0.00231
Na4 0.00014 0.00008 0.00193
Na5 0.00002 0.00001 0.00240
Na6 -0.00039 -0.00022 -0.01641
Zn1 -0.00020 -0.00012 -0.00065
Zn2 -0.00034 -0.00019 0.00169
Zn3 -0.00008 -0.00005 0.00137
Zn4 -0.00011 -0.00006 0.00062
Zn5 0.00018 0.00010 0.00091
Zn6 0.00016 0.00009 0.00248
Zn7 0.00037 0.00021 0.00087
Zn8 0.00022 0.00013 0.00060
Zn9 0.00004 0.00002 0.00100
Zn10 -0.00018 -0.00011 0.00271
Zn11 0.00010 0.00006 -0.07423
Zn12 -0.00576 -0.00333 -0.01181
As1 -0.00070 -0.00040 -0.00093
As2 -0.00005 -0.00003 -0.00283
As3 0.00010 0.00006 -0.00259
As4 0.00061 0.00035 -0.00294
As5 -0.00002 -0.00001 -0.00161
As6 0.00649 0.00375 0.11470
Se1 0.00032 0.00019 -0.00209
Se2 -0.00006 -0.00004 -0.00180
Se3 0.00012 0.00007 -0.00386
Se4 0.00002 0.00001 -0.00084
Se5 0.00003 0.00002 -0.00450
Se6 -0.00002 -0.00001 -0.01102

Se1 moved by 0.01500 0.00000 0.00000; energy -110885.017440
Na1 0.00694 -0.00041 -0.00032
Na2 -0.00037 -0.00021 0.00019
Na3 -0.00015 -0.00009 -0.00010
Na4 0.00022 0.00008 -0.00029
Na5 0.00001 0.00001 0.00017
Na6 0.00002 0.00001 0.00025
Zn1 -0.00214 -0.00012 -0.00082
Zn2 0.04296 0.00093 0.00063
Zn3 0.00013 -0.00005 -0.00033
Zn4 -0.00008 -0.00006 -0.00038
Zn5 0.00018 0.00010 0.00002
Zn6 0.00017 0.00010 0.00071
Zn7 0.00031 0.00021 -0.00074
Zn8 0.00021 0.00013 -0.00023
Zn9 0.00004 0.00002 0.00002
Zn10 -0.00018 -0.00011 0.00100
Zn11 0.00014 0.00008 -0.00022
Zn12 0.00007 0.00004 -0.00036
As1 0.00582 -0.00035 0.00113
As2 0.00000 -0.00003 -0.00059
As3 0.00010 0.00006 0.00071
As4 0.00053 0.00035 -0.00082
As5 -0.00002 -0.00001 0.00059
As6 0.00002 0.00001 -0.00065
Se1 -0.05592 -0.00085 -0.00043
Se2 0.00071 -0.00002 0.00088
Se3 0.00012 0.00007 -0.00115
Se4 -0.00001 0.00001 0.00183
Se5 0.00003 0.00002 -0.00180
Se6 0.00017 0.00010 0.00112

Se1 moved by -0.01500 0.00000 0.00000; energy -110885.017430
Na1 -0.00786 -0.00046 -0.00038
Na2 -0.00037 -0.00021 0.00019
Na3 -0.00015 -0.00009 -0.00010
Na4 0.00005 0.00008 -0.00029
Na5 0.00001 0.00001 0.00017
Na6 0.00002 0.00001 0.00025
Zn1 0.00174 -0.00012 -0.00081
Zn2 -0.04364 0.00095 0.00064
Zn3 -0.00028 -0.00005 -0.00033
Zn4 -0.00015 -0.00006 -0.00038
Zn5 0.00018 0.00010 0.00002
Zn6 0.00017 0.00010 0.00071
Zn7 0.00043 0.00021 -0.00074
Zn8 0.00023 0.00013 -0.00023
Zn9 0.00004 0.00002 0.00002
Zn10 -0.00018 -0.00011 0.00100
Zn11 0.00014 0.00008 -0.00022
Zn12 0.00007 0.00004 -0.00036
As1 -0.00722 -0.00036 0.00110
As2 -0.00010 -0.00003 -0.00059
As3 0.00010 0.00006 0.00071
As4 0.00069 0.00035 -0.00082
As5 -0.00002 -0.00001 0.00059
As6 0.00002 0.00001 -0.00065
Se1 0.05656 -0.00083 -0.00038
Se2 -0.00084 -0.00002 0.00087
Se3 0.00012 0.00007 -0.00115
Se4 0.00006 0.00001 0.00183
Se5 0.00003 0.00002 -0.00180
Se6 0.00017 0.00010 0.00112

Se1 moved by 0.00069 0.00040 0.01498; energy -110885.017285
Na1 -0.00011 -0.00006 0.01533
Na2 -0.00037 -0.00021 -0.00201
Na3 -0.00015 -0.00009 -0.00268
Na4 0.00014 0.00008 -0.00211
Na5 0.00001 0.00001 -0.00240
Na6 0.00002 0.00001 -0.00193
Zn1 -0.00029 -0.00017 0.00567
Zn2 0.00174 0.00101 0.04226
Zn3 -0.00007 -0.00004 -0.00218
Zn4 -0.00011 -0.00006 -0.00157
Zn5 0.00018 0.00010 -0.00104
Zn6 0.00017 0.00010 -0.00112
Zn7 0.00037 0.00021 -0.00247
Zn8 0.00022 0.00013 -0.00109
Zn9 0.00004 0.00002 -0.00104
Zn10 -0.00018 -0.00011 -0.00083
Zn11 0.00014 0.00008 -0.00203
Zn12 0.00007 0.00004 -0.00143
As1 -0.00039 -0.00023 0.01138
As2 -0.00005 -0.00003 0.00184
As3 0.00010 0.00006 0.00307
As4 0.00061 0.00035 0.00156
As5 -0.00002 -0.00001 0.00295
As6 0.00002 0.00001 0.00175
Se1 -0.00236 -0.00137 -0.07634
Se2 -0.00003 -0.00002 0.00493
Se3 0.00012 0.00007 0.00172
Se4 0.00002 0.00001 0.00472
Se5 0.00003 0.00002 0.00109
Se6 0.00017 0.00010 0.00399

Se1 moved by -0.00069 -0.00040 -0.01498; energy -110885.017273
Na1 -0.00085 -0.00049 -0.01589
Na2 -0.00037 -0.00021 0.00239
Na3 -0.00015 -0.00009 0.00248
Na4 0.00013 0.00008 0.00154
Na5 0.00001 0.00001 0.00275
Na6 0.00002 0.00001 0.00242
Zn1 -0.00011 -0.00006 -0.00714
Zn2 -0.00224 -0.00130 -0.04333
Zn3 -0.00009 -0.00005 0.00153
Zn4 -0.00011 -0.00007 0.00081
Zn5 0.00018 0.00010 0.00107
Zn6 0.00017 0.00010 0.00254
Zn7 0.00037 0.00022 0.00100
Zn8 0.00022 0.00013 0.00062
Zn9 0.00004 0.00002 0.00108
Zn10 -0.00018 -0.00011 0.00284
Zn11 0.00014 0.00008 0.00160
Zn12 0.00007 0.00004 0.00072
As1 -0.00100 -0.00058 -0.00904
As2 -0.00005 -0.00003 -0.00303
As3 0.00010 0.00006 -0.00166
As4 0.00062 0.00036 -0.00322
As5 -0.00002 -0.00001 -0.00178
As6 0.00002 0.00001 -0.00306
Se1 0.00287 0.00166 0.07752
Se2 -0.00010 -0.00006 -0.00324
Se3 0.00012 0.00007 -0.00404
Se4 0.00003 0.00002 -0.00106
Se5 0.00003 0.00002 -0.00469
Se6 0.00017 0.00010 -0.00176

Se2 moved by 0.01500 0.00000 0.00000; energy -110885.017480
Na1 0.00678 -0.00010 0.00004
Na2 -0.00061 -0.00021 0.00017
Na3 -0.00015 -0.00009 -0.00010
Na4 0.00014 0.00008 -0.00030
Na5 0.00001 0.00001 0.00017
Na6 0.00002 0.00001 0.00024
Zn1 -0.00022 -0.00012 -0.00080
Zn2 -0.00017 -0.00019 -0.00025
Zn3 0.03816 -0.00106 -0.00115
Zn4 -0.00053 -0.00006 -0.00034
Zn5 0.00018 0.00010 0.00002
Zn6 0.00017 0.00010 0.00071
Zn7 0.00037 0.00021 -0.00074
Zn8 0.00022 0.00013 -0.00023
Zn9 0.00008 0.00002 0.00002
Zn10 -0.00014 -0.00011 0.00100
Zn11 0.00014 0.00008 -0.00022
Zn12 0.00007 0.00004 -0.00036
As1 -0.00066 -0.00040 0.00107
As2 0.00412 -0.00007 -0.00061
As3 0.00010 0.00006 0.00071
As4 0.00061 0.00035 -0.00082
As5 0.00001 -0.00001 0.00059
As6 0.00002 0.00001 -0.00065
Se1 0.00110 0.00017 0.00033
Se2 -0.05018 0.00086 0.00149
Se3 0.00012 0.00007 -0.00115
Se4 0.00002 0.00001 0.00184
Se5 0.00005 0.00002 -0.00179
Se6 0.00017 0.00010 0.00112

Se2 moved by -0.01500 0.00000 0.00000; energy -110885.017482
Na1 -0.00771 -0.00010 0.00004
Na2 -0.00013 -0.00021 0.00017
Na3 -0.00015 -0.00009 -0.00010
Na4 0.00014 0.00008 -0.00030
Na5 0.00001 0.00001 0.00017
Na6 0.00002 0.00001 0.00024
Zn1 -0.00018 -0.00012 -0.00080
Zn2 -0.00050 -0.00019 -0.00025
Zn3 -0.03831 -0.00106 -0.00116
Zn4 0.00031 -0.00006 -0.00034
Zn5 0.00018 0.00010 0.00002
Zn6 0.00017 0.00010 0.00071
Zn7 0.00037 0.00021 -0.00074
Zn8 0.00022 0.00013 -0.00023
Zn9 -0.00001 0.00002 0.00002
Zn10 -0.00023 -0.00011 0.00100
Zn11 0.00014 0.00008 -0.00022
Zn12 0.00007 0.00004 -0.00036
As1 -0.00074 -0.00040 0.00107
As2 -0.00422 -0.00007 -0.00061
As3 0.00010 0.00006 0.00071
As4 0.00061 0.00035 -0.00082
As5 -0.00006 -0.00001 0.00059
As6 0.00002 0.00001 -0.00065
Se1 -0.00045 0.00017 0.00032
Se2 0.05004 0.00087 0.00151
Se3 0.00012 0.00007 -0.00115
Se4 0.00002 0.00001 0.00184
Se5 0.00000 0.00002 -0.00179
Se6 0.00017 0.00010 0.00112

Se2 moved by 0.00069 0.00040 0.01498; energy -110885.017229
Na1 -0.00011 -0.00006 0.01462
Na2 -0.00038 -0.00022 -0.00210
Na3 -0.00015 -0.00009 -0.00297
Na4 0.00014 0.00008 -0.00299
Na5 0.00001 0.00001 -0.00271
Na6 0.00002 0.00001 -0.00218
Zn1 -0.00020 -0.00012 -0.00102
Zn2 -0.00033 -0.00019 -0.00260
Zn3 0.00161 0.00093 0.04593
Zn4 -0.00013 -0.00007 0.01028
Zn5 0.00018 0.00010 -0.00116
Zn6 0.00017 0.00010 -0.00133
Zn7 0.00037 0.00021 -0.00266
Zn8 0.00022 0.00013 -0.00123
Zn9 0.00004 0.00002 -0.00122
Zn10 -0.00018 -0.00010 -0.00106
Zn11 0.00014 0.00008 -0.00225
Zn12 0.00007 0.00004 -0.00156
As1 -0.00070 -0.00040 0.00348
As2 0.00014 0.00008 0.01162
As3 0.00010 0.00006 0.00334
As4 0.00061 0.00035 0.00170
As5 -0.00002 -0.00001 0.00324
As6 0.00002 0.00001 0.00203
Se1 0.00036 0.00021 0.00443
Se2 -0.00232 -0.00134 -0.08449
Se3 0.00012 0.00007 0.00206
Se4 0.00002 0.00001 0.00503
Se5 0.00003 0.00002 0.00144
Se6 0.00017 0.00010 0.00433

Se2 moved by -0.00069 -0.00040 -0.01498; energy -110885.017204
Na1 -0.00078 -0.00045 -0.01466
Na2 -0.00036 -0.00021 0.00248
Na3 -0.00015 -0.00009 0.00277
Na4 0.00014 0.00008 0.00239
Na5 0.00001 0.00001 0.00306
Na6 0.00002 0.00001 0.00267
Zn1 -0.00020 -0.00012 -0.00057
Zn2 -0.00035 -0.00020 0.00211
Zn3 -0.00193 -0.00111 -0.04604
Zn4 -0.00009 -0.00005 -0.01148
Zn5 0.00018 0.00010 0.00119
Zn6 0.00017 0.00010 0.00275
Zn7 0.00037 0.00021 0.00119
Zn8 0.00022 0.00013 0.00076
Zn9 0.00003 0.00002 0.00127
Zn10 -0.00019 -0.00011 0.00306
Zn11 0.00014 0.00008 0.00181
Zn12 0.00007 0.00004 0.00084
As1 -0.00070 -0.00040 -0.00133
As2 -0.00024 -0.00014 -0.01303
As3 0.00010 0.00006 -0.00193
As4 0.00061 0.00035 -0.00335
As5 -0.00003 -0.00001 -0.00206
As6 0.00002 0.00001 -0.00334
Se1 0.00029 0.00017 -0.00375
Se2 0.00231 0.00134 0.08604
Se3 0.00012 0.00007 -0.00437
Se4 0.00002 0.00001 -0.00136
Se5 0.00003 0.00002 -0.00503
Se6 0.00017 0.00010 -0.00209

Se3 moved by 0.01500 0.00000 0.00000; energy -110885.017484
Na1 -0.00046 -0.00027 -0.00015
Na2 -0.00037 -0.00021 0.00019
Na3 0.00810 -0.00026 -0.00030
Na4 0.00014 0.00008 -0.00029
Na5 0.00001 0.00001 0.00018
Na6 -0.00023 0.00001 0.00026
Zn1 -0.00020 -0.00012 -0.00080
Zn2 -0.00034 -0.00019 -0.00025
Zn3 -0.00008 -0.00005 -0.00032
Zn4 -0.00011 -0.00006 -0.00038
Zn5 -0.00025 0.00010 -0.00002
Zn6 0.03708 0.00109 0.00154
Zn7 0.00056 0.00021 -0.00074
Zn8 0.00025 0.00013 -0.00023
Zn9 0.00004 0.00002 0.00002
Zn10 -0.00018 -0.00011 0.00100
Zn11 0.00018 0.00008 -0.00022
Zn12 0.00011 0.00004 -0.00036
As1 -0.00070 -0.00040 0.00107
As2 -0.00005 -0.00003 -0.00059
As3 0.00436 0.00010 0.00073
As4 0.00067 0.00036 -0.00083
As5 -0.00002 -0.00001 0.00059
As6 0.00006 0.00001 -0.00065
Se1 0.00032 0.00019 0.00031
Se2 -0.00006 -0.00004 0.00088
Se3 -0.04973 -0.00080 -0.00178
Se4 0.00073 0.00003 0.00183
Se5 0.00003 0.00002 -0.00180
Se6 0.00019 0.00010 0.00112

Se3 moved by -0.01500 0.00000 0.00000; energy -110885.017481
Na1 -0.00046 -0.00027 -0.00015
Na2 -0.00037 -0.00021 0.00019
Na3 -0.00839 -0.00027 -0.00031
Na4 0.00014 0.00008 -0.00030
Na5 0.00001 0.00001 0.00018
Na6 0.00026 0.00001 0.00026
Zn1 -0.00020 -0.00012 -0.00080
Zn2 -0.00033 -0.00019 -0.00025
Zn3 -0.00008 -0.00005 -0.00032
Zn4 -0.00011 -0.00006 -0.00038
Zn5 0.00061 0.00010 -0.00002
Zn6 -0.03674 0.00108 0.00152
Zn7 0.00019 0.00021 -0.00074
Zn8 0.00019 0.00013 -0.00023
Zn9 0.00004 0.00002 0.00002
Zn10 -0.00018 -0.00011 0.00100
Zn11 0.00009 0.00008 -0.00022
Zn12 0.00003 0.00004 -0.00036
As1 -0.00069 -0.00040 0.00107
As2 -0.00005 -0.00003 -0.00059
As3 -0.00417 0.00010 0.00073
As4 0.00055 0.00036 -0.00083
As5 -0.00002 -0.00001 0.00059
As6 -0.00001 0.00001 -0.00065
Se1 0.00032 0.00019 0.00032
Se2 -0.00006 -0.00004 0.00088
Se3 0.04998 -0.00077 -0.00173
Se4 -0.00068 0.00003 0.00183
Se5 0.00003 0.00002 -0.00180
Se6 0.00014 0.00010 0.00112

Se3 moved by 0.00069 0.00040 0.01498; energy -110885.017203
Na1 -0.00046 -0.00026 -0.00308
Na2 -0.00037 -0.00021 -0.00224
Na3 0.00022 0.00013 0.01544
Na4 0.00014 0.00008 -0.00299
Na5 0.00001 0.00001 -0.00272
Na6 0.00001 0.00000 -0.00205
Zn1 -0.00020 -0.00012 -0.00098
Zn2 -0.00034 -0.00019 -0.00258
Zn3 -0.00008 -0.00005 -0.00235
Zn4 -0.00011 -0.00006 -0.00158
Zn5 0.00015 0.00009 0.01007
Zn6 0.00196 0.00113 0.04631
Zn7 0.00038 0.00022 -0.00272
Zn8 0.00022 0.00013 -0.00135
Zn9 0.00004 0.00002 -0.00116
Zn10 -0.00018 -0.00011 -0.00104
Zn11 0.00014 0.00008 -0.00227
Zn12 0.00007 0.00004 -0.00162
As1 -0.00070 -0.00040 0.00347
As2 -0.00005 -0.00003 0.00210
As3 0.00029 0.00017 0.01286
As4 0.00061 0.00035 0.00173
As5 -0.00002 -0.00001 0.00323
As6 0.00003 0.00001 0.00205
Se1 0.00032 0.00019 0.00320
Se2 -0.00006 -0.00004 0.00409
Se3 -0.00225 -0.00130 -0.08587
Se4 0.00005 0.00003 0.00630
Se5 0.00003 0.00002 0.00143
Se6 0.00017 0.00010 0.00435

Se3 moved by -0.00069 -0.00040 -0.01498; energy -110885.017237
Na1 -0.00046 -0.00027 0.00278
Na2 -0.00037 -0.00021 0.00262
Na3 -0.00056 -0.00032 -0.01590
Na4 0.00014 0.00008 0.00240
Na5 0.00001 0.00001 0.00306
Na6 0.00003 0.00002 0.00255
Zn1 -0.00020 -0.00012 -0.00062
Zn2 -0.00034 -0.00019 0.00207
Zn3 -0.00008 -0.00005 0.00170
Zn4 -0.00011 -0.00006 0.00081
Zn5 0.00020 0.00011 -0.00968
Zn6 -0.00146 -0.00084 -0.04540
Zn7 0.00036 0.00021 0.00124
Zn8 0.00022 0.00013 0.00089
Zn9 0.00004 0.00002 0.00120
Zn10 -0.00018 -0.00011 0.00305
Zn11 0.00014 0.00008 0.00183
Zn12 0.00007 0.00004 0.00091
As1 -0.00070 -0.00040 -0.00132
As2 -0.00005 -0.00003 -0.00328
As3 -0.00010 -0.00006 -0.01121
As4 0.00061 0.00035 -0.00339
As5 -0.00002 -0.00001 -0.00205
As6 0.00002 0.00001 -0.00336
Se1 0.00032 0.00019 -0.00257
Se2 -0.00006 -0.00004 -0.00233
Se3 0.00238 0.00138 0.08381
Se4 -0.00001 -0.00001 -0.00269
Se5 0.00003 0.00002 -0.00502
Se6 0.00017 0.00010 -0.00211

Se4 moved by 0.01500 0.00000 0.00000; energy -110885.017482
Na1 -0.00046 -0.00027 -0.00015
Na2 -0.00037 -0.00021 0.00019
Na3 0.00713 0.00008 0.00010
Na4 -0.00013 0.00008 -0.00031
Na5 0.00001 0.00001 0.00017
Na6 0.00001 0.00001 0.00025
Zn1 -0.00015 -0.00012 -0.00080
Zn2 -0.00043 -0.00019 -0.00025
Zn3 -0.00008 -0.00005 -0.00032
Zn4 -0.00011 -0.00006 -0.00039
Zn5 0.00020 0.00010 0.00001
Zn6 0.00034 0.00010 0.00071
Zn7 0.03849 -0.00079 -0.00157
Zn8 -0.00037 0.00014 -0.00020
Zn9 0.00004 0.00002 0.00002
Zn10 -0.00018 -0.00011 0.00100
Zn11 0.00014 0.00008 -0.00022
Zn12 0.00007 0.00004 -0.00036
As1 -0.00089 -0.00040 0.00107
As2 -0.00005 -0.00003 -0.00059
As3 0.00015 0.00005 0.00071
As4 0.00540 0.00031 -0.00083
As5 -0.00002 -0.00001 0.00059
As6 0.00002 0.00001 -0.00065
Se1 0.00029 0.00019 0.00032
Se2 -0.00006 -0.00004 0.00088
Se3 0.00082 0.00005 -0.00115
Se4 -0.05000 0.00090 0.00246
Se5 0.00003 0.00002 -0.00179
Se6 0.00017 0.00010 0.00112

Se4 moved by -0.01500 0.00000 0.00000; energy -110885.017481
Na1 -0.00046 -0.00027 -0.00015
Na2 -0.00037 -0.00021 0.00019
Na3 -0.00745 0.00007 0.00008
Na4 0.00040 0.00008 -0.00032
Na5 0.00001 0.00001 0.00017
Na6 0.00002 0.00001 0.00024
Zn1 -0.00026 -0.00012 -0.00080
Zn2 -0.00025 -0.00019 -0.00025
Zn3 -0.00008 -0.00005 -0.00033
Zn4 -0.00011 -0.00006 -0.00039
Zn5 0.00016 0.00010 0.00001
Zn6 0.00000 0.00010 0.00071
Zn7 -0.03775 -0.00079 -0.00155
Zn8 0.00081 0.00013 -0.00017
Zn9 0.00004 0.00002 0.00002
Zn10 -0.00018 -0.00011 0.00100
Zn11 0.00014 0.00008 -0.00022
Zn12 0.00007 0.00004 -0.00036
As1 -0.00051 -0.00040 0.00107
As2 -0.00005 -0.00003 -0.00059
As3 0.00005 0.00005 0.00071
As4 -0.00417 0.00030 -0.00086
As5 -0.00002 -0.00001 0.00059
As6 0.00002 0.00001 -0.00065
Se1 0.00036 0.00019 0.00032
Se2 -0.00006 -0.00004 0.00088
Se3 -0.00058 0.00006 -0.00115
Se4 0.05004 0.00091 0.00245
Se5 0.00003 0.00002 -0.00179
Se6 0.00017 0.00010 0.00112

Se4 moved by 0.00069 0.00040 0.01498; energy -110885.017244
Na1 -0.00046 -0.00026 -0.00307
Na2 -0.00037 -0.00021 -0.00223
Na3 0.00021 0.00012 0.01471
Na4 0.00013 0.00007 -0.00294
Na5 0.00001 0.00001 -0.00269
Na6 0.00002 0.00001 -0.00219
Zn1 -0.00020 -0.00011 -0.00098
Zn2 -0.00034 -0.00020 -0.00256
Zn3 -0.00008 -0.00005 -0.00234
Zn4 -0.00011 -0.00006 -0.00158
Zn5 0.00018 0.00010 -0.00128
Zn6 0.00018 0.00010 -0.00137
Zn7 0.00204 0.00118 0.04570
Zn8 0.00019 0.00011 0.01072
Zn9 0.00004 0.00002 -0.00115
Zn10 -0.00018 -0.00011 -0.00103
Zn11 0.00014 0.00008 -0.00224
Zn12 0.00007 0.00004 -0.00155
As1 -0.00071 -0.00041 0.00348
As2 -0.00005 -0.00003 0.00208
As3 0.00010 0.00006 0.00336
As4 0.00083 0.00048 0.01103
As5 -0.00002 -0.00001 0.00321
As6 0.00002 0.00001 0.00202
Se1 0.00032 0.00019 0.00320
Se2 -0.00006 -0.00004 0.00408
Se3 0.00015 0.00009 0.00337
Se4 -0.00222 -0.00128 -0.08348
Se5 0.00003 0.00002 0.00141
Se6 0.00017 0.00010 0.00431

Se4 moved by -0.00069 -0.00040 -0.01498; energy -110885.017190
Na1 -0.00046 -0.00027 0.00277
Na2 -0.00037 -0.00021 0.00261
Na3 -0.00049 -0.00028 -0.01466
Na4 0.00015 0.00009 0.00236
Na5 0.00001 0.00001 0.00304
Na6 0.00002 0.00001 0.00268
Zn1 -0.00020 -0.00012 -0.00061
Zn2 -0.00033 -0.00019 0.00206
Zn3 -0.00008 -0.00005 0.00169
Zn4 -0.00011 -0.00006 0.00081
Zn5 0.00018 0.00010 0.00131
Zn6 0.00016 0.00009 0.00280
Zn7 -0.00147 -0.00085 -0.04665
Zn8 0.00026 0.00015 -0.01162
Zn9 0.00004 0.00002 0.00119
Zn10 -0.00018 -0.00011 0.00303
Zn11 0.00014 0.00008 0.00181
Zn12 0.00007 0.00004 0.00084
As1 -0.00069 -0.00040 -0.00133
As2 -0.00005 -0.00003 -0.00326
As3 0.00009 0.00005 -0.00194
As4 0.00040 0.00023 -0.01291
As5 -0.00002 -0.00001 -0.00203
As6 0.00002 0.00001 -0.00333
Se1 0.00033 0.00019 -0.00257
Se2 -0.00006 -0.00004 -0.00232
Se3 0.00009 0.00005 -0.00562
Se4 0.00238 0.00137 0.08695
Se5 0.00003 0.00002 -0.00500
Se6 0.00017 0.00010 -0.00207

Se5 moved by 0.01500 0.00000 0.00000; energy -110885.017483
Na1 -0.00046 -0.00027 -0.00015
Na2 -0.00062 -0.00021 0.00020
Na3 -0.00015 -0.00009 -0.00010
Na4 0.00014 0.00008 -0.00030
Na5 0.00824 -0.00019 -0.00005
Na6 0.00001 0.00001 0.00025
Zn1 -0.00020 -0.00012 -0.00080
Zn2 -0.00034 -0.00019 -0.00025
Zn3 -0.00004 -0.00004 -0.00032
Zn4 -0.00007 -0.00006 -0.00038
Zn5 0.00018 0.00010 0.00002
Zn6 0.00017 0.00010 0.00071
Zn7 0.00037 0.00021 -0.00074
Zn8 0.00022 0.00013 -0.00023
Zn9 -0.00040 0.00001 -0.00002
Zn10 0.03672 0.00086 0.00182
Zn11 0.00032 0.00008 -0.00022
Zn12 0.00010 0.00004 -0.00036
As1 -0.00070 -0.00040 0.00107
As2 -0.00001 -0.00003 -0.00059
As3 0.00010 0.00006 0.00070
As4 0.00061 0.00035 -0.00083
As5 0.00424 0.00003 0.00061
As6 0.00008 0.00002 -0.00065
Se1 0.00032 0.00019 0.00032
Se2 -0.00004 -0.00004 0.00088
Se3 0.00012 0.00007 -0.00116
Se4 0.00002 0.00001 0.00183
Se5 -0.04979 -0.00080 -0.00236
Se6 0.00088 0.00012 0.00111

Se5 moved by -0.01500 0.00000 0.00000; energy -110885.017482
Na1 -0.00046 -0.00027 -0.00015
Na2 -0.00012 -0.00021 0.00021
Na3 -0.00015 -0.00009 -0.00010
Na4 0.00014 0.00008 -0.00029
Na5 -0.00820 -0.00016 -0.00001
Na6 0.00002 0.00001 0.00025
Zn1 -0.00020 -0.00012 -0.00080
Zn2 -0.00034 -0.00019 -0.00025
Zn3 -0.00012 -0.00004 -0.00032
Zn4 -0.00015 -0.00006 -0.00038
Zn5 0.00018 0.00010 0.00002
Zn6 0.00017 0.00010 0.00071
Zn7 0.00037 0.00021 -0.00074
Zn8 0.00022 0.00013 -0.00023
Zn9 0.00047 0.00002 -0.00003
Zn10 -0.03709 0.00090 0.00183
Zn11 -0.00004 0.00008 -0.00022
Zn12 0.00004 0.00004 -0.00036
As1 -0.00070 -0.00040 0.00107
As2 -0.00008 -0.00003 -0.00059
As3 0.00010 0.00006 0.00070
As4 0.00061 0.00035 -0.00083
As5 -0.00428 0.00004 0.00062
As6 -0.00003 0.00001 -0.00065
Se1 0.00032 0.00019 0.00031
Se2 -0.00009 -0.00004 0.00088
Se3 0.00012 0.00007 -0.00116
Se4 0.00002 0.00001 0.00183
Se5 0.04986 -0.00088 -0.00243
Se6 -0.00054 0.00011 0.00111

Se5 moved by 0.00069 0.00040 0.01498; energy -110885.017194
Na1 -0.00046 -0.00026 -0.00309
Na2 -0.00038 -0.00022 -0.00212
Na3 -0.00015 -0.00009 -0.00298
Na4 0.00014 0.00008 -0.00297
Na5 0.00035 0.00020 0.01570
Na6 0.00002 0.00001 -0.00221
Zn1 -0.00020 -0.00012 -0.00098
Zn2 -0.00034 -0.00019 -0.00258
Zn3 -0.00008 -0.00004 -0.00237
Zn4 -0.00011 -0.00006 -0.00165
Zn5 0.00018 0.00010 -0.00117
Zn6 0.00017 0.00010 -0.00134
Zn7 0.00037 0.00021 -0.00266
Zn8 0.00022 0.00013 -0.00123
Zn9 0.00001 0.00001 0.01007
Zn10 0.00158 0.00092 0.04661
Zn11 0.00015 0.00008 -0.00230
Zn12 0.00007 0.00004 -0.00168
As1 -0.00070 -0.00040 0.00347
As2 -0.00005 -0.00003 0.00212
As3 0.00010 0.00006 0.00335
As4 0.00061 0.00035 0.00171
As5 0.00017 0.00010 0.01274
As6 0.00003 0.00002 0.00205
Se1 0.00032 0.00019 0.00320
Se2 -0.00006 -0.00004 0.00411
Se3 0.00012 0.00007 0.00207
Se4 0.00002 0.00001 0.00504
Se5 -0.00228 -0.00132 -0.08651
Se6 0.00020 0.00011 0.00559

Se5 moved by -0.00069 -0.00040 -0.01498; energy -110885.017246
Na1 -0.00046 -0.00027 0.00280
Na2 -0.00036 -0.00021 0.00249
Na3 -0.00015 -0.00009 0.00278
Na4 0.00014 0.00008 0.00238
Na5 -0.00036 -0.00021 -0.01562
Na6 0.00002 0.00001 0.00271
Zn1 -0.00020 -0.00012 -0.00062
Zn2 -0.00034 -0.00019 0.00207
Zn3 -0.00008 -0.00005 0.00172
Zn4 -0.00011 -0.00007 0.00088
Zn5 0.00018 0.00010 0.00120
Zn6 0.00017 0.00010 0.00276
Zn7 0.00037 0.00021 0.00119
Zn8 0.00022 0.00013 0.00076
Zn9 0.00005 0.00003 -0.00967
Zn10 -0.00179 -0.00103 -0.04511
Zn11 0.00013 0.00007 0.00186
Zn12 0.00007 0.00004 0.00097
As1 -0.00070 -0.00040 -0.00133
As2 -0.00005 -0.00003 -0.00330
As3 0.00010 0.00006 -0.00194
As4 0.00061 0.00035 -0.00336
As5 -0.00022 -0.00013 -0.01133
As6 0.00002 0.00001 -0.00337
Se1 0.00032 0.00019 -0.00257
Se2 -0.00006 -0.00004 -0.00236
Se3 0.00012 0.00007 -0.00438
Se4 0.00002 0.00001 -0.00137
Se5 0.00223 0.00129 0.08317
Se6 0.00014 0.00008 -0.00341

Se6 moved by 0.01500 0.00000 0.00000; energy -110885.017484
Na1 -0.00046 -0.00027 -0.00015
Na2 -0.00037 -0.00021 0.00019
Na3 -0.00015 -0.00009 -0.00010
Na4 0.00014 0.00008 -0.00030
Na5 0.00724 0.00015 0.00034
Na6 -0.00022 0.00001 0.00023
Zn1 -0.00020 -0.00012 -0.00080
Zn2 -0.00034 -0.00019 -0.00025
Zn3 -0.00008 -0.00005 -0.00033
Zn4 -0.00011 -0.00006 -0.00039
Zn5 0.00022 0.00010 0.00001
Zn6 0.00021 0.00010 0.00071
Zn7 0.00037 0.00021 -0.00074
Zn8 0.00022 0.00013 -0.00023
Zn9 0.00006 0.00002 0.00002
Zn10 -0.00001 -0.00010 0.00100
Zn11 0.03836 -0.00094 -0.00105
Zn12 -0.00035 0.00005 -0.00031
As1 -0.00070 -0.00040 0.00107
As2 -0.00005 -0.00003 -0.00059
As3 0.00013 0.00005 0.00071
As4 0.00061 0.00035 -0.00082
As5 0.00002 -0.00001 0.00059
As6 0.00418 -0.00003 -0.00068
Se1 0.00032 0.00019 0.00032
Se2 -0.00006 -0.00004 0.00088
Se3 0.00015 0.00007 -0.00115
Se4 0.00002 0.00001 0.00184
Se5 0.00074 0.00001 -0.00179
Se6 -0.04988 0.00103 0.00177

Se6 moved by -0.01500 0.00000 0.00000; energy -110885.017479
Na1 -0.00046 -0.00027 -0.00015
Na2 -0.00037 -0.00021 0.00019
Na3 -0.00015 -0.00009 -0.00010
Na4 0.00014 0.00008 -0.00030
Na5 -0.00723 0.00019 0.00038
Na6 0.00026 0.00001 0.00023
Zn1 -0.00020 -0.00012 -0.00080
Zn2 -0.00034 -0.00019 -0.00025
Zn3 -0.00008 -0.00005 -0.00033
Zn4 -0.00011 -0.00006 -0.00039
Zn5 0.00013 0.00010 0.00002
Zn6 0.00012 0.00010 0.00071
Zn7 0.00037 0.00021 -0.00074
Zn8 0.00022 0.00013 -0.00023
Zn9 0.00001 0.00002 0.00002
Zn10 -0.00036 -0.00010 0.00100
Zn11 -0.03808 -0.00092 -0.00104
Zn12 0.00049 0.00005 -0.00031
As1 -0.00070 -0.00040 0.00107
As2 -0.00005 -0.00003 -0.00059
As3 0.00006 0.00005 0.00071
As4 0.00061 0.00035 -0.00082
As5 -0.00007 -0.00002 0.00059
As6 -0.00414 -0.00003 -0.00067
Se1 0.00032 0.00019 0.00032
Se2 -0.00006 -0.00004 0.00088
Se3 0.00010 0.00007 -0.00115
Se4 0.00002 0.00001 0.00184
Se5 -0.00068 0.00000 -0.00179
Se6 0.05022 0.00096 0.00171

Se6 moved by 0.00069 0.00040 0.01498; energy -110885.017234
Na1 -0.00046 -0.00026 -0.00307
Na2 -0.00037 -0.00021 -0.00226
Na3 -0.00015 -0.00009 -0.00297
Na4 0.00014 0.00008 -0.00296
Na5 0.00034 0.00019 0.01497
Na6 0.00001 0.00000 -0.00205
Zn1 -0.00020 -0.00012 -0.00098
Zn2 -0.00034 -0.00019 -0.00257
Zn3 -0.00008 -0.00005 -0.00235
Zn4 -0.00011 -0.00006 -0.00158
Zn5 0.00018 0.00010 -0.00123
Zn6 0.00017 0.00010 -0.00135
Zn7 0.00037 0.00021 -0.00266
Zn8 0.00022 0.00013 -0.00122
Zn9 0.00004 0.00002 -0.00128
Zn10 -0.00018 -0.00010 -0.00109
Zn11 0.00181 0.00105 0.04604
Zn12 0.00005 0.00003 0.01029
As1 -0.00070 -0.00040 0.00346
As2 -0.00005 -0.00003 0.00209
As3 0.00010 0.00006 0.00336
As4 0.00061 0.00035 0.00170
As5 -0.00002 -0.00001 0.00325
As6 0.00021 0.00012 0.01153
Se1 0.00032 0.00019 0.00319
Se2 -0.00006 -0.00004 0.00409
Se3 0.00012 0.00007 0.00207
Se4 0.00002 0.00001 0.00503
Se5 0.00006 0.00003 0.00273
Se6 -0.00205 -0.00118 -0.08418

Se6 moved by -0.00069 -0.00040 -0.01498; energy -110885.017201
Na1 -0.00046 -0.00027 0.00278
Na2 -0.00037 -0.00021 0.00264
Na3 -0.00015 -0.00009 0.00278
Na4 0.00014 0.00008 0.00237
Na5 -0.00028 -0.00016 -0.01438
Na6 0.00003 0.00002 0.00254
Zn1 -0.00020 -0.00012 -0.00062
Zn2 -0.00034 -0.00019 0.00206
Zn3 -0.00008 -0.00005 0.00170
Zn4 -0.00011 -0.00006 0.00081
Zn5 0.00018 0.00010 0.00126
Zn6 0.00016 0.00010 0.00277
Zn7 0.00037 0.00021 0.00118
Zn8 0.00022 0.00013 0.00076
Zn9 0.00004 0.00002 0.00132
Zn10 -0.00019 -0.00011 0.00310
Zn11 -0.00170 -0.00098 -0.04594
Zn12 0.00009 0.00005 -0.01142
As1 -0.00070 -0.00040 -0.00132
As2 -0.00005 -0.00003 -0.00327
As3 0.00009 0.00005 -0.00194
As4 0.00061 0.00035 -0.00335
As5 -0.00003 -0.00002 -0.00207
As6 -0.00017 -0.00010 -0.01306
Se1 0.00032 0.00019 -0.00256
Se2 -0.00006 -0.00004 -0.00233
Se3 0.00012 0.00007 -0.00439
Se4 0.00002 0.00001 -0.00136
Se5 0.00000 0.00000 -0.00627
Se6 0.00250 0.00145 0.08621
```

The force constants are Φ(iα, jβ) = −ΔF(jβ)/Δu(iα), with the forces at rest taken off. In the first cell the force on Na1 changes by -0.01776 eV/Å along its shift, so its spring that way is 0.01776/0.015 = 1.184 eV/Å² from this one sense. The two senses are averaged, and symmetry supplies the other atoms.

An exact Φ is symmetric, and each row sums to zero over the atoms, since moving the whole crystal costs nothing. The raw one is asymmetric by 2.7e-05 eV/Å² in root mean square and 0.00029 at most, and its sums miss zero by up to 0.00069. Both faults were taken out. That repair, weighted by the masses and applied to a mode's eigenvector, measures the mode's noise, which is taken as no less than the root-mean-square asymmetry divided by the mode's mean mass, weighted by the squared displacements. For the lowest mode its size is 1.82e-06 eV/Å²/amu, which is worth 521.47 × √1.82e-06 = 0.7 cm⁻¹. A mode whose frequency is under its own noise can't be told from zero.

Each site's own block of Φ gives the springs that hold it when all other atoms stand still, and the frequencies at which it would rattle alone:

| Site | Atoms | Principal springs (eV/Å²) | Lone frequencies (cm⁻¹) |
| --- | --- | --- | --- |
| Na1 | 1 | 1.18 1.18 3.07 | 118 118 191 |
| Na2 | 1 | 1.47 1.47 3.31 | 132 132 198 |
| Na3 | 1 | 1.23 1.23 3.09 | 121 121 191 |
| Na4 | 1 | 1.19 1.19 3.05 | 119 119 190 |
| Na5 | 1 | 1.23 1.23 3.08 | 120 121 191 |
| Na6 | 1 | 1.47 1.47 3.31 | 132 132 198 |
| Zn1 | 1 | 1.23 9.97 9.98 | 71 204 204 |
| Zn2 | 1 | 3.21 3.21 7.63 | 116 116 178 |
| Zn3 | 1 | 2.96 2.96 8.03 | 111 111 183 |
| Zn4 | 1 | 1.29 8.94 8.94 | 73 193 193 |
| Zn5 | 1 | 1.13 9.20 9.20 | 68 196 196 |
| Zn6 | 1 | 2.86 2.86 8.18 | 109 109 184 |
| Zn7 | 1 | 2.95 2.96 8.02 | 111 111 183 |
| Zn8 | 1 | 1.33 8.82 8.82 | 74 191 192 |
| Zn9 | 1 | 1.12 9.20 9.20 | 68 196 196 |
| Zn10 | 1 | 2.86 2.87 8.18 | 109 109 184 |
| Zn11 | 1 | 2.96 2.96 8.03 | 111 111 183 |
| Zn12 | 1 | 1.28 8.94 8.94 | 73 193 193 |
| As1 | 1 | 6.34 10.52 10.53 | 152 195 195 |
| As2 | 1 | 7.83 9.38 9.38 | 169 184 185 |
| As3 | 1 | 7.70 9.63 9.63 | 167 187 187 |
| As4 | 1 | 7.73 9.24 9.25 | 168 183 183 |
| As5 | 1 | 7.70 9.63 9.63 | 167 187 187 |
| As6 | 1 | 7.82 9.38 9.38 | 169 185 185 |
| Se1 | 1 | 3.75 3.75 5.14 | 114 114 133 |
| Se2 | 1 | 3.34 3.34 5.69 | 107 107 140 |
| Se3 | 1 | 3.32 3.32 5.66 | 107 107 140 |
| Se4 | 1 | 3.33 3.34 5.69 | 107 107 140 |
| Se5 | 1 | 3.32 3.33 5.66 | 107 107 140 |
| Se6 | 1 | 3.34 3.34 5.69 | 107 107 140 |

### The modes

Dividing Φ by the square roots of the two masses gives the dynamical matrix, whose eigenvalues are the squared frequencies. Three are the crystal's rigid translations, which leaves 87 optical modes. The matrix was first split by the point group's representations, so that each mode has a label however close two frequencies lie. By symmetry the optical modes are 58A′ + 29A″, allowed in both Raman and infrared spectra.

For the highest mode the eigenvalue is 0.2858 eV/Å²/amu, and 521.47 × √0.2858 = 278.8 cm⁻¹. These are transverse frequencies, without the field of a long polar wave. The number of atoms that take part is the inverse of the sum of the squares of their shares of the kinetic energy.

| Mode | cm⁻¹ | THz | Symmetry | Allowed in | Atoms taking part | Kinetic energy and motion |
| --- | --- | --- | --- | --- | --- | --- |
| 1 | 12.9 | 0.39 | A′ | Raman and infrared | 19.7 | Zn 43%, Se 28%, As 22% |
| 2 | 12.9 | 0.39 | A″ | Raman and infrared | 19.7 | Zn 43%, Se 28%, As 22% |
| 3 | 14.8 | 0.44 | A′ | Raman and infrared | 18.0 | Zn 43%, As 25%, Se 25% |
| 4 | 14.8 | 0.44 | A″ | Raman and infrared | 18.0 | Zn 43%, As 25%, Se 25% |
| 5 | 25.8 | 0.77 | A′ | Raman and infrared | 18.4 | Zn 45%, As 30%, Se 20% |
| 6 | 25.8 | 0.77 | A″ | Raman and infrared | 18.3 | Zn 45%, As 30%, Se 20% |
| 7 | 26.0 | 0.78 | A′ | Raman and infrared | 17.9 | Zn 45%, Se 24%, As 24% |
| 8 | 26.2 | 0.79 | A′ | Raman and infrared | 17.5 | Zn 46%, Se 24%, As 24% |
| 9 | 28.5 | 0.86 | A″ | Raman and infrared | 17.6 | Zn 44%, Se 27%, As 23% |
| 10 | 28.5 | 0.86 | A′ | Raman and infrared | 17.6 | Zn 44%, Se 27%, As 23% |
| 11 | 37.4 | 1.12 | A′ | Raman and infrared | 20.9 | Zn 48%, As 26%, Se 26% |
| 12 | 37.4 | 1.12 | A″ | Raman and infrared | 20.9 | Zn 48%, As 26%, Se 26% |
| 13 | 41.9 | 1.26 | A″ | Raman and infrared | 27.8 | Zn 41%, Se 25%, As 24% |
| 14 | 41.9 | 1.26 | A′ | Raman and infrared | 27.8 | Zn 41%, Se 25%, As 24% |
| 15 | 47.8 | 1.43 | A′ | Raman and infrared | 15.7 | Zn 52%, Se 24%, As 21% |
| 16 | 48.4 | 1.45 | A′ | Raman and infrared | 16.0 | Zn 52%, Se 25%, As 20% |
| 17 | 49.0 | 1.47 | A″ | Raman and infrared | 17.5 | Zn 45%, As 26%, Se 24% |
| 18 | 49.0 | 1.47 | A′ | Raman and infrared | 17.5 | Zn 45%, As 26%, Se 24% |
| 19 | 50.1 | 1.50 | A″ | Raman and infrared | 17.1 | Zn 46%, Se 27%, As 24% |
| 20 | 50.1 | 1.50 | A′ | Raman and infrared | 17.1 | Zn 46%, Se 27%, As 24% |
| 21 | 55.5 | 1.66 | A″ | Raman and infrared | 17.3 | Zn 48%, Se 28%, As 23% |
| 22 | 55.5 | 1.66 | A′ | Raman and infrared | 17.3 | Zn 48%, Se 28%, As 23% |
| 23 | 56.4 | 1.69 | A′ | Raman and infrared | 16.1 | Zn 47%, As 27%, Se 25% |
| 24 | 56.4 | 1.69 | A″ | Raman and infrared | 16.1 | Zn 47%, As 27%, Se 25% |
| 25 | 57.5 | 1.73 | A′ | Raman and infrared | 17.6 | Zn 63%, Se 19%, As 17% |
| 26 | 58.4 | 1.75 | A′ | Raman and infrared | 21.3 | Zn 48%, As 26%, Se 26% |
| 27 | 58.4 | 1.75 | A″ | Raman and infrared | 21.2 | Zn 48%, As 26%, Se 26% |
| 28 | 63.3 | 1.90 | A′ | Raman and infrared | 8.9 | Zn 82% |
| 29 | 71.4 | 2.14 | A′ | Raman and infrared | 4.9 | Zn 89% |
| 30 | 74.2 | 2.22 | A′ | Raman and infrared | 4.3 | Zn 89% |
| 31 | 77.5 | 2.32 | A′ | Raman and infrared | 4.7 | Zn 78% |
| 32 | 77.9 | 2.33 | A′ | Raman and infrared | 3.8 | Zn 80% |
| 33 | 79.0 | 2.37 | A′ | Raman and infrared | 4.5 | Zn 77% |
| 34 | 120.9 | 3.63 | A″ | Raman and infrared | 1.4 | Na 85% |
| 35 | 121.1 | 3.63 | A′ | Raman and infrared | 1.4 | Na 85% |
| 36 | 122.3 | 3.67 | A′ | Raman and infrared | 1.6 | Na 80%, Zn 20% |
| 37 | 122.4 | 3.67 | A″ | Raman and infrared | 1.8 | Na 80%, Zn 19% |
| 38 | 122.5 | 3.67 | A′ | Raman and infrared | 1.7 | Na 80%, Zn 19% |
| 39 | 122.6 | 3.67 | A″ | Raman and infrared | 1.6 | Na 79%, Zn 20% |
| 40 | 124.0 | 3.72 | A″ | Raman and infrared | 1.4 | Na 89% |
| 41 | 124.1 | 3.72 | A′ | Raman and infrared | 1.4 | Na 89% |
| 42 | 135.5 | 4.06 | A′ | Raman and infrared | 7.9 | Se 48%, As 32% |
| 43 | 137.6 | 4.12 | A′ | Raman and infrared | 1.8 | Na 91% |
| 44 | 137.6 | 4.12 | A′ | Raman and infrared | 1.8 | Na 91% |
| 45 | 137.6 | 4.13 | A″ | Raman and infrared | 1.2 | Na 91% |
| 46 | 137.7 | 4.13 | A″ | Raman and infrared | 1.2 | Na 91% |
| 47 | 141.7 | 4.25 | A′ | Raman and infrared | 11.0 | Se 47%, As 34% |
| 48 | 144.5 | 4.33 | A′ | Raman and infrared | 11.4 | Se 45%, As 34%, Na 15% |
| 49 | 145.7 | 4.37 | A″ | Raman and infrared | 3.7 | Zn 50%, Se 49% |
| 50 | 145.7 | 4.37 | A′ | Raman and infrared | 5.1 | Zn 50%, Se 49% |
| 51 | 145.7 | 4.37 | A′ | Raman and infrared | 5.0 | Zn 50%, Se 49% |
| 52 | 145.8 | 4.37 | A″ | Raman and infrared | 3.6 | Zn 50%, Se 49% |
| 53 | 147.8 | 4.43 | A″ | Raman and infrared | 2.2 | Se 49%, Zn 48% |
| 54 | 147.8 | 4.43 | A′ | Raman and infrared | 2.2 | Se 49%, Zn 48% |
| 55 | 148.7 | 4.46 | A″ | Raman and infrared | 4.1 | Se 49%, Zn 41% |
| 56 | 148.7 | 4.46 | A′ | Raman and infrared | 3.9 | Se 49%, Zn 41% |
| 57 | 148.7 | 4.46 | A′ | Raman and infrared | 4.1 | Se 49%, Zn 40% |
| 58 | 148.8 | 4.46 | A″ | Raman and infrared | 4.0 | Se 49%, Zn 41% |
| 59 | 152.2 | 4.56 | A′ | Raman and infrared | 7.8 | Se 59%, As 31% |
| 60 | 154.3 | 4.63 | A′ | Raman and infrared | 8.6 | Se 60%, As 31% |
| 61 | 155.9 | 4.68 | A″ | Raman and infrared | 2.2 | Se 50%, Zn 47% |
| 62 | 156.0 | 4.68 | A′ | Raman and infrared | 2.2 | Se 50%, Zn 47% |
| 63 | 157.8 | 4.73 | A′ | Raman and infrared | 9.5 | Se 62%, As 32% |
| 64 | 166.8 | 5.00 | A′ | Raman and infrared | 6.8 | Na 79% |
| 65 | 199.1 | 5.97 | A′ | Raman and infrared | 2.3 | Na 68%, Zn 23% |
| 66 | 204.6 | 6.13 | A′ | Raman and infrared | 4.3 | Na 73%, Zn 22% |
| 67 | 205.3 | 6.16 | A′ | Raman and infrared | 4.8 | Na 66%, Zn 25% |
| 68 | 208.6 | 6.25 | A′ | Raman and infrared | 3.3 | Na 80%, Se 18% |
| 69 | 209.0 | 6.27 | A′ | Raman and infrared | 3.2 | Na 80%, Se 19% |
| 70 | 219.4 | 6.58 | A′ | Raman and infrared | 3.4 | Zn 48%, As 28%, Na 20%; stretches Zn–As |
| 71 | 229.1 | 6.87 | A′ | Raman and infrared | 8.2 | Zn 48%, As 34%, Na 16%; stretches Zn–As |
| 72 | 233.2 | 6.99 | A′ | Raman and infrared | 4.8 | Zn 59%, As 36%; stretches Zn–As |
| 73 | 233.2 | 6.99 | A′ | Raman and infrared | 4.8 | Zn 58%, As 36%; stretches Zn–As |
| 74 | 235.4 | 7.06 | A′ | Raman and infrared | 8.2 | Zn 47%, As 37%; stretches Zn–As |
| 75 | 238.3 | 7.14 | A′ | Raman and infrared | 10.6 | Zn 43%, As 38%, Na 16%; stretches Zn–As |
| 76 | 260.7 | 7.82 | A″ | Raman and infrared | 2.0 | Zn 52%, As 48%; stretches Zn–As |
| 77 | 260.8 | 7.82 | A′ | Raman and infrared | 2.0 | Zn 52%, As 48%; stretches Zn–As |
| 78 | 262.2 | 7.86 | A′ | Raman and infrared | 2.0 | Zn 52%, As 48%; stretches Zn–As |
| 79 | 262.2 | 7.86 | A″ | Raman and infrared | 2.0 | Zn 52%, As 48%; stretches Zn–As |
| 80 | 262.2 | 7.86 | A′ | Raman and infrared | 2.0 | Zn 52%, As 48%; stretches Zn–As |
| 81 | 262.2 | 7.86 | A″ | Raman and infrared | 2.0 | Zn 52%, As 48%; stretches Zn–As |
| 82 | 266.1 | 7.98 | A′ | Raman and infrared | 2.0 | Zn 52%, As 48%; stretches Zn–As |
| 83 | 266.1 | 7.98 | A′ | Raman and infrared | 2.0 | Zn 52%, As 48%; stretches Zn–As |
| 84 | 266.1 | 7.98 | A″ | Raman and infrared | 2.0 | Zn 52%, As 48%; stretches Zn–As |
| 85 | 266.2 | 7.98 | A″ | Raman and infrared | 2.0 | Zn 52%, As 48%; stretches Zn–As |
| 86 | 278.8 | 8.36 | A″ | Raman and infrared | 2.0 | Zn 52%, As 48%; stretches Zn–As |
| 87 | 278.8 | 8.36 | A′ | Raman and infrared | 2.0 | Zn 52%, As 48%; stretches Zn–As |

The eigenvectors of the lowest and highest modes follow, weighted by mass and of unit length, with one partner of any degenerate set:

| Atom | 13 cm⁻¹ (A′) | 13 cm⁻¹ (A″) | 15 cm⁻¹ (A′) | 279 cm⁻¹ (A″) | 279 cm⁻¹ (A′) |
| --- | --- | --- | --- | --- | --- |
| Na1 | 0.122 0.070 0.000 | 0.071 -0.122 0.000 | -0.066 -0.038 0.000 | 0.001 -0.002 0.000 | 0.002 0.001 0.000 |
| Na2 | 0.105 0.061 0.000 | 0.060 -0.105 0.000 | 0.068 0.039 0.000 | 0.000 0.000 0.000 | 0.000 0.000 0.000 |
| Na3 | -0.123 -0.071 0.000 | -0.071 0.123 0.000 | -0.063 -0.036 0.000 | 0.000 0.000 0.000 | 0.000 0.000 0.000 |
| Na4 | -0.003 -0.002 0.000 | -0.001 0.002 0.000 | -0.138 -0.079 0.000 | -0.002 0.003 0.000 | -0.003 -0.002 0.000 |
| Na5 | 0.002 0.001 0.000 | 0.001 -0.002 0.000 | 0.129 0.075 0.000 | 0.000 0.000 0.000 | 0.000 0.000 0.000 |
| Na6 | -0.103 -0.060 0.000 | -0.060 0.104 0.000 | 0.070 0.040 0.000 | 0.000 0.000 0.000 | 0.000 0.000 0.000 |
| Zn1 | 0.106 0.061 0.000 | 0.062 -0.107 0.000 | -0.230 -0.133 0.000 | -0.361 0.625 0.000 | -0.625 -0.361 0.000 |
| Zn2 | 0.188 0.108 0.000 | 0.109 -0.188 0.000 | -0.176 -0.102 0.000 | 0.003 -0.004 0.000 | 0.005 0.003 0.000 |
| Zn3 | 0.219 0.126 0.000 | 0.126 -0.219 0.000 | -0.036 -0.021 0.000 | 0.000 0.000 0.000 | 0.000 0.000 0.000 |
| Zn4 | 0.205 0.118 0.000 | 0.118 -0.205 0.000 | 0.061 0.035 0.000 | 0.000 0.000 0.000 | 0.000 0.000 0.000 |
| Zn5 | -0.205 -0.118 0.000 | -0.118 0.205 0.000 | 0.060 0.035 0.000 | 0.000 0.000 0.000 | 0.000 0.000 0.000 |
| Zn6 | -0.219 -0.126 0.000 | -0.126 0.219 0.000 | -0.037 -0.022 0.000 | 0.000 0.000 0.000 | 0.000 0.000 0.000 |
| Zn7 | -0.186 -0.107 0.000 | -0.107 0.185 0.000 | -0.175 -0.101 0.000 | 0.000 -0.001 0.000 | 0.001 0.000 0.000 |
| Zn8 | -0.108 -0.062 0.000 | -0.062 0.107 0.000 | -0.225 -0.130 0.000 | -0.005 0.009 0.000 | -0.009 -0.005 0.000 |
| Zn9 | 0.141 0.082 0.000 | 0.081 -0.141 0.000 | 0.167 0.097 0.000 | 0.000 0.000 0.000 | 0.000 0.000 0.000 |
| Zn10 | 0.067 0.038 0.000 | 0.038 -0.066 0.000 | 0.212 0.123 0.000 | 0.000 0.000 0.000 | 0.000 0.000 0.000 |
| Zn11 | -0.066 -0.038 0.000 | -0.039 0.067 0.000 | 0.212 0.122 0.000 | 0.000 0.000 0.000 | 0.000 0.000 0.000 |
| Zn12 | -0.141 -0.081 0.000 | -0.082 0.142 0.000 | 0.167 0.097 0.000 | 0.000 0.000 0.000 | 0.000 0.000 0.000 |
| As1 | 0.116 0.067 0.000 | 0.067 -0.117 0.000 | -0.245 -0.141 0.000 | 0.346 -0.599 0.000 | 0.599 0.346 0.000 |
| As2 | 0.219 0.126 0.000 | 0.126 -0.219 0.000 | 0.066 0.038 0.000 | 0.000 0.000 0.000 | 0.000 0.000 0.000 |
| As3 | -0.219 -0.126 0.000 | -0.127 0.219 0.000 | 0.065 0.037 0.000 | 0.000 0.000 0.000 | 0.000 0.000 0.000 |
| As4 | -0.115 -0.066 0.000 | -0.066 0.114 0.000 | -0.241 -0.139 0.000 | 0.006 -0.010 0.000 | 0.010 0.006 0.000 |
| As5 | 0.151 0.087 0.000 | 0.087 -0.151 0.000 | 0.179 0.103 0.000 | 0.000 0.000 0.000 | 0.000 0.000 0.000 |
| As6 | -0.151 -0.087 0.000 | -0.088 0.152 0.000 | 0.178 0.103 0.000 | 0.000 0.000 0.000 | 0.000 0.000 0.000 |
| Se1 | 0.206 0.119 0.000 | 0.119 -0.207 0.000 | -0.189 -0.109 0.000 | -0.011 0.020 0.000 | -0.020 -0.011 0.000 |
| Se2 | 0.240 0.138 0.000 | 0.139 -0.240 0.000 | -0.048 -0.027 0.000 | 0.000 0.000 0.000 | 0.000 0.000 0.000 |
| Se3 | -0.240 -0.138 0.000 | -0.138 0.240 0.000 | -0.049 -0.028 0.000 | 0.000 0.000 0.000 | 0.000 0.000 0.000 |
| Se4 | -0.207 -0.120 0.000 | -0.119 0.206 0.000 | -0.186 -0.107 0.000 | 0.000 0.000 0.000 | 0.000 0.000 0.000 |
| Se5 | 0.066 0.038 0.000 | 0.038 -0.065 0.000 | 0.235 0.136 0.000 | 0.000 0.000 0.000 | 0.000 0.000 0.000 |
| Se6 | -0.066 -0.038 0.000 | -0.039 0.067 0.000 | 0.234 0.135 0.000 | 0.000 0.000 0.000 | 0.000 0.000 0.000 |

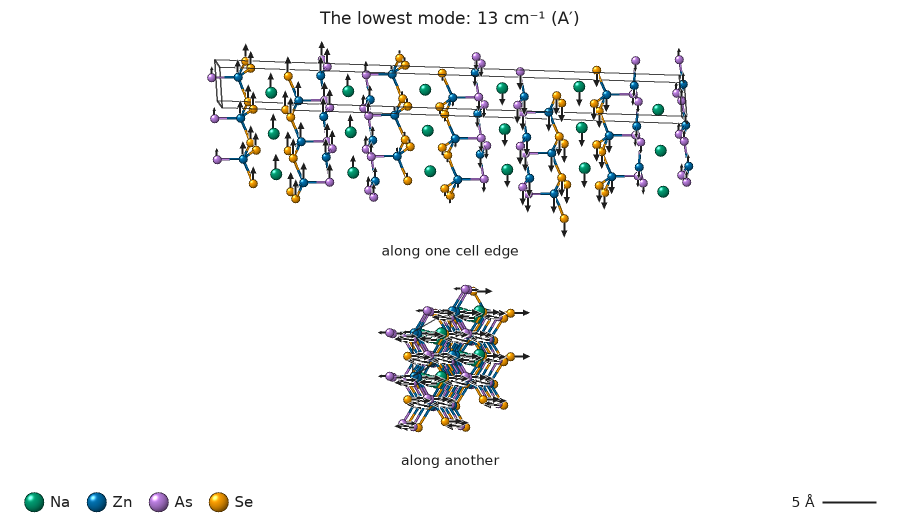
The lowest mode of polymorph F2-1 of NaZn2AsSe, at 13 cm⁻¹ (A′). Its kinetic energy and motion: Zn 43%, Se 28%, As 22%. The arrows give the atoms' displacements, much enlarged and seen along two edges of the cell. Those under 15% of the largest are left out.

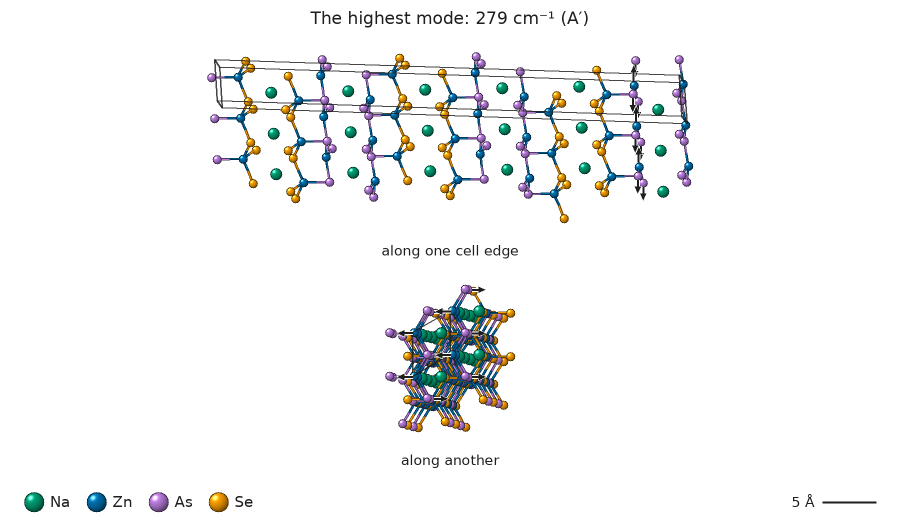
The highest mode of polymorph F2-1 of NaZn2AsSe, at 279 cm⁻¹ (A′). Its kinetic energy and motion: Zn 52%, As 48%; stretches Zn–As. The arrows give the atoms' displacements, much enlarged and seen along two edges of the cell. Those under 15% of the largest are left out.

### Convergence and error bars

To test the settings, a mode was frozen in, by 0.03 Å for the atom that moves most, in both senses. The table has its normal coordinate Q in Å √amu, and the returned forces projected on it, in eV/(Å √amu). The frequency is 521.47 times the root of (F₋ − F₊)/2Q.

| Mode | k-mesh | Cutoff (eV) | Q | F₊ | F₋ | cm⁻¹ |
| --- | --- | --- | --- | --- | --- | --- |
| 167 cm⁻¹ (A′) | 8×8×1 | 500 | 0.30650 | -0.031404 | 0.031337 | 166.83 |
| 167 cm⁻¹ (A′) | 15×15×2 | 500 | 0.30650 | -0.031427 | 0.031338 | 166.86 |
| 167 cm⁻¹ (A′) | 8×8×1 | 650 | 0.30650 | -0.031377 | 0.031341 | 166.80 |
| 279 cm⁻¹ (A′) | 8×8×1 | 500 | 0.33600 | -0.104111 | 0.088782 | 279.39 |
| 279 cm⁻¹ (A′) | 15×15×2 | 500 | 0.33600 | -0.104046 | 0.088742 | 279.31 |
| 279 cm⁻¹ (A′) | 8×8×1 | 650 | 0.33600 | -0.104133 | 0.088810 | 279.42 |

So the mode at 167 cm⁻¹ (A′) moves by 0.03 for the finer mesh, 0.03 for the higher cutoff, 0.00 for freezing the mode in place of single atoms and 0.01 for the noise in the force constants, which add in quadrature to ±0.1 cm⁻¹.

So the mode at 279 cm⁻¹ (A′) moves by 0.08 for the finer mesh, 0.04 for the higher cutoff, 0.59 for freezing the mode in place of single atoms and 0.00 for the noise in the force constants, which add in quadrature to ±0.6 cm⁻¹.

The error bars are numerical, and rounded up. They leave out the functional's own error, which is usually the larger, and all effects of temperature.

### Against the learned potential

The search kept no frequencies for this cell, so they can't be compared.


```
Our DFT code, r²SCAN+rVV10, a relaxation of the cell and the atoms: 30 atoms (Cm at rest), 8×8×1 k-points, 500 eV, 27.5 min on 16 CPU threads
Our DFT code, r²SCAN+rVV10, the forces and stress at rest: 30 atoms (Cm at rest), 8×8×1 k-points, 500 eV, 118 s on 16 CPU threads
Our DFT code, r²SCAN+rVV10, the forces of a displaced cell: 30 atoms (Cm at rest), 8×8×1 k-points, 500 eV, 120 s (median of 120 runs) on 16 CPU threads
Our DFT code, r²SCAN+rVV10, the forces of a frozen mode: 30 atoms (Cm at rest), 8×8×1 k-points, 500 eV, 3.3 min on 16 CPU threads (Intel(R) Xeon(R) Processor @ 2.60GHz)
Our DFT code, r²SCAN+rVV10, the forces of a frozen mode: 30 atoms (Cm at rest), 8×8×1 k-points, 500 eV, 86 s (median of 2 runs) on 16 CPU threads (Intel(R) Xeon(R) Processor)
Our DFT code, r²SCAN+rVV10, the forces of a frozen mode: 30 atoms (Cm at rest), 15×15×2 k-points, 500 eV, 6.1 min (median of 4 runs) on 16 CPU threads (Intel(R) Xeon(R) Processor @ 2.30GHz)
Our DFT code, r²SCAN+rVV10, the forces of a frozen mode: 30 atoms (Cm at rest), 8×8×1 k-points, 650 eV, 138 s (median of 3 runs) on 16 CPU threads (Intel(R) Xeon(R) Processor @ 2.30GHz)
Our DFT code, r²SCAN+rVV10, the forces of a frozen mode: 30 atoms (Cm at rest), 8×8×1 k-points, 500 eV, 110 s on 16 CPU threads (Intel(R) Xeon(R) Processor @ 2.30GHz)
Our DFT code, r²SCAN+rVV10, the forces of a frozen mode: 30 atoms (Cm at rest), 8×8×1 k-points, 650 eV, 141 s on 16 CPU threads (Intel(R) Xeon(R) Processor)
```

### Limits

Only Γ was calculated, so these modes say nothing of distortions that enlarge the cell. They are harmonic, at 0 K.

## Permittivity and Born charges: polymorph F2-1 of NaZn2AsSe

### The electrons' response

A steady field polarises the electrons while the nuclei stay where they are. Density-functional perturbation theory gives that response, local fields included, here in r²SCAN in our DFT code, starting from a mesh of 7×7×1 k-points. The cell is the one that was relaxed for the vibrations, in r²SCAN+rVV10, and the axes are its Cartesian ones. The gap in this run is 0.71 eV. Our DFT code warns that this mesh is coarse for a field, which can put ε∞ off by several percent.

It printed the following, with the sites numbered from 0 in the order Na1, Na2, Na3, Na4, Na5, Na6, Zn1, Zn2, Zn3, Zn4, Zn5, Zn6, Zn7, Zn8, Zn9, Zn10, Zn11, Zn12, As1, As2, As3, As4, As5, As6, Se1, Se2, Se3, Se4, Se5, Se6.

```
  ε∞ (high-frequency dielectric tensor):
        8.121958    -0.035541     0.000414
       -0.035541     8.162992     0.000215
        0.000415     0.000216     5.798968
  Born effective charges Z* (e; rows j = field, columns β = displacement):
    site 0:
         1.14184   -0.00072   -0.00024
        -0.00072    1.14267   -0.00013
        -0.00017   -0.00009    1.92385
    site 1:
         1.08434   -0.00043    0.00020
        -0.00043    1.08484    0.00012
         0.00017    0.00010    1.59746
    site 2:
         1.13393   -0.00072   -0.00016
        -0.00072    1.13477   -0.00009
        -0.00007   -0.00003    1.88570
    site 3:
         1.08385   -0.00064   -0.00124
        -0.00064    1.08459   -0.00071
        -0.00090   -0.00051    1.75173
    site 4:
         1.13397   -0.00089   -0.00020
        -0.00089    1.13500   -0.00011
        -0.00008   -0.00004    1.88979
    site 5:
         1.08393   -0.00055   -0.00004
        -0.00055    1.08457   -0.00002
        -0.00004   -0.00002    1.59588
    site 6:
         2.13426   -0.00125    0.00094
        -0.00125    2.13571    0.00052
         0.00056    0.00030    0.11755
    site 7:
         2.03690   -0.00113   -0.00050
        -0.00113    2.03821   -0.00029
        -0.00039   -0.00023    1.51762
    site 8:
         2.06725   -0.00070    0.00007
        -0.00070    2.06806    0.00003
         0.00005    0.00002    1.32267
    site 9:
         2.00925   -0.00143    0.00017
        -0.00143    2.01089    0.00008
         0.00003    0.00001    0.78009
    site 10:
         2.00916   -0.00145    0.00016
        -0.00145    2.01083    0.00008
         0.00009    0.00004    0.76650
    site 11:
         2.06108   -0.00071    0.00009
        -0.00071    2.06190    0.00004
         0.00002    0.00000    1.33403
    site 12:
         2.07089   -0.00056    0.00008
        -0.00056    2.07154    0.00004
        -0.00024   -0.00015    1.25863
    site 13:
         2.03048   -0.00198    0.00041
        -0.00198    2.03277    0.00022
        -0.00044   -0.00027    0.64689
    site 14:
         2.00921   -0.00124    0.00016
        -0.00124    2.01065    0.00008
         0.00033    0.00018    0.76699
    site 15:
         2.06097   -0.00079    0.00015
        -0.00079    2.06188    0.00008
         0.00049    0.00027    1.33506
    site 16:
         2.06618   -0.00073    0.00014
        -0.00073    2.06702    0.00007
         0.00039    0.00022    1.32778
    site 17:
         2.01039   -0.00137    0.00017
        -0.00137    2.01197    0.00008
         0.00030    0.00016    0.78135
    site 18:
        -2.58356    0.00391   -0.00005
         0.00391   -2.58807   -0.00002
         0.00070    0.00042   -1.57344
    site 19:
        -2.57954    0.00341   -0.00009
         0.00341   -2.58347   -0.00005
         0.00001    0.00001   -1.75852
    site 20:
        -2.56430    0.00338   -0.00014
         0.00338   -2.56819   -0.00007
        -0.00006   -0.00003   -1.72724
    site 21:
        -2.61428    0.00421   -0.00014
         0.00421   -2.61914   -0.00007
         0.00062    0.00037   -1.65701
    site 22:
        -2.56397    0.00319   -0.00020
         0.00319   -2.56766   -0.00011
        -0.00047   -0.00026   -1.72764
    site 23:
        -2.58073    0.00335   -0.00017
         0.00335   -2.58460   -0.00009
        -0.00038   -0.00021   -1.76098
    site 24:
        -2.70188   -0.00016    0.00017
        -0.00016   -2.70170    0.00011
        -0.00027   -0.00015   -1.88631
    site 25:
        -2.60483   -0.00072    0.00013
        -0.00072   -2.60400    0.00008
         0.00011    0.00007   -2.10121
    site 26:
        -2.61574   -0.00082    0.00006
        -0.00082   -2.61479    0.00004
         0.00012    0.00007   -2.10554
    site 27:
        -2.59816   -0.00084    0.00032
        -0.00084   -2.59719    0.00019
         0.00037    0.00022   -2.09281
    site 28:
        -2.61599   -0.00076   -0.00015
        -0.00076   -2.61511   -0.00008
        -0.00046   -0.00026   -2.10835
    site 29:
        -2.60491   -0.00084   -0.00010
        -0.00084   -2.60393   -0.00005
        -0.00039   -0.00022   -2.10054
  Z* charge neutrality: 2.858e-2 e pre-enforcement
  solved on the 7×7×1 k-mesh shifted by (0.75, 0.75, 0), (0.25, 0.75, 0.5) of its steps, and averaged: ε∞ is read to err by 2.1e-1, Tr ε∞/3 by 1.0e-1, Z* by 3.0e-2 e
```

From the change between its meshes, our DFT code puts the error of ε∞ at 0.21 and that of the charges at 0.03 e.

The principal values of the electronic permittivity ε∞ are 5.799, 8.101 and 8.184, with a mean of 7.361. Their square roots, 2.408, 2.846 and 2.861, are the refractive indices well below the gap and above the vibrations.

### Born charges

A Born charge Z*(αβ) is the dipole along α that appears for each Å that the atom moves along β, which is also the force along β in a field along α. The charges have to sum to zero over the cell. Our DFT code's raw ones missed that by 0.029 e, which it took off itself. The printed tensors come to the following in e, for one atom of each site:

| Site | Atoms | Mean | Principal values of the symmetric part |
| --- | --- | --- | --- |
| Na1 | 1 | 1.403 | 1.14 1.14 1.92 |
| Na2 | 1 | 1.256 | 1.08 1.09 1.60 |
| Na3 | 1 | 1.385 | 1.13 1.14 1.89 |
| Na4 | 1 | 1.307 | 1.08 1.08 1.75 |
| Na5 | 1 | 1.386 | 1.13 1.14 1.89 |
| Na6 | 1 | 1.255 | 1.08 1.08 1.60 |
| Zn1 | 1 | 1.463 | 0.12 2.13 2.14 |
| Zn2 | 1 | 1.864 | 1.52 2.04 2.04 |
| Zn3 | 1 | 1.819 | 1.32 2.07 2.07 |
| Zn4 | 1 | 1.600 | 0.78 2.01 2.01 |
| Zn5 | 1 | 1.595 | 0.77 2.01 2.01 |
| Zn6 | 1 | 1.819 | 1.33 2.06 2.06 |
| Zn7 | 1 | 1.800 | 1.26 2.07 2.07 |
| Zn8 | 1 | 1.570 | 0.65 2.03 2.03 |
| Zn9 | 1 | 1.596 | 0.77 2.01 2.01 |
| Zn10 | 1 | 1.819 | 1.34 2.06 2.06 |
| Zn11 | 1 | 1.820 | 1.33 2.07 2.07 |
| Zn12 | 1 | 1.601 | 0.78 2.01 2.01 |
| As1 | 1 | -2.248 | -2.59 -2.58 -1.57 |
| As2 | 1 | -2.307 | -2.59 -2.58 -1.76 |
| As3 | 1 | -2.287 | -2.57 -2.56 -1.73 |
| As4 | 1 | -2.297 | -2.62 -2.61 -1.66 |
| As5 | 1 | -2.286 | -2.57 -2.56 -1.73 |
| As6 | 1 | -2.309 | -2.59 -2.58 -1.76 |
| Se1 | 1 | -2.430 | -2.70 -2.70 -1.89 |
| Se2 | 1 | -2.437 | -2.61 -2.60 -2.10 |
| Se3 | 1 | -2.445 | -2.62 -2.61 -2.11 |
| Se4 | 1 | -2.429 | -2.60 -2.60 -2.09 |
| Se5 | 1 | -2.446 | -2.62 -2.61 -2.11 |
| Se6 | 1 | -2.436 | -2.61 -2.60 -2.10 |

The mean Born charges are +1.33 on Na (nominally +1), +1.70 on Zn (nominally +2), -2.29 on As (nominally -3) and -2.44 on Se (nominally -2). A Born charge differs from the ion's own charge because electrons shift along the bonds as their lengths change. The nominal charges are only those assumed for the formula, and needn't be the ions' own.

### The lattice's part

In a slow field the ions move too, along the modes that were calculated for the vibrations at Γ. A mode with the mass-weighted eigenvector e has the dipole p(α) = Σ Z*(αβ) e(β)/√m, summed over the atoms, and adds 4π(e²/4πε₀) p(α) p(β)/(V ω²) to the permittivity, where e²/4πε₀ = 14.400 eV Å.

For the mode that adds most, at 167 cm⁻¹ (A′), |p|² is 1.19074 e²/amu, ω² is 0.10235 eV/Å²/amu and V is 635.15 Å³. So it adds 4π × 14.400 × 1.19074/(635.15 × 0.10235) = 3.315 to the trace, or 1.105 to the mean. All the real modes that carry a dipole follow.

| cm⁻¹ | Symmetry | Dipole p (e/√amu) | Δε xx | yy | zz | yz | xz | xy | Mean |
| --- | --- | --- | --- | --- | --- | --- | --- | --- | --- |
| 12.9 | A′ | -0.0009 -0.0005 0.0000 | 0.000 | 0.000 | 0.000 | 0.000 | 0.000 | 0.000 | 0.000 |
| 12.9 | A″ | -0.0004 0.0008 0.0000 | 0.000 | 0.000 | 0.000 | 0.000 | 0.000 | 0.000 | 0.000 |
| 14.8 | A′ | -0.0003 -0.0002 0.0000 | 0.000 | 0.000 | 0.000 | 0.000 | 0.000 | 0.000 | 0.000 |
| 14.8 | A″ | 0.0001 -0.0002 0.0000 | 0.000 | 0.000 | 0.000 | 0.000 | 0.000 | 0.000 | 0.000 |
| 25.8 | A′ | 0.0018 0.0010 0.0002 | 0.000 | 0.000 | 0.000 | 0.000 | 0.000 | 0.000 | 0.000 |
| 25.8 | A″ | 0.0009 -0.0015 0.0000 | 0.000 | 0.000 | 0.000 | 0.000 | 0.000 | 0.000 | 0.000 |
| 26.0 | A′ | 0.0000 0.0000 -0.0086 | 0.000 | 0.000 | 0.008 | 0.000 | 0.000 | 0.000 | 0.003 |
| 26.2 | A′ | -0.0001 0.0000 0.0096 | 0.000 | 0.000 | 0.010 | 0.000 | 0.000 | 0.000 | 0.003 |
| 28.5 | A″ | -0.0007 0.0013 0.0000 | 0.000 | 0.000 | 0.000 | 0.000 | 0.000 | 0.000 | 0.000 |
| 28.5 | A′ | 0.0013 0.0007 -0.0001 | 0.000 | 0.000 | 0.000 | 0.000 | 0.000 | 0.000 | 0.000 |
| 37.4 | A′ | 0.0001 0.0000 0.0001 | 0.000 | 0.000 | 0.000 | 0.000 | 0.000 | 0.000 | 0.000 |
| 37.4 | A″ | 0.0002 -0.0003 0.0000 | 0.000 | 0.000 | 0.000 | 0.000 | 0.000 | 0.000 | 0.000 |
| 41.9 | A″ | -0.0055 0.0096 0.0000 | 0.001 | 0.004 | 0.000 | 0.000 | 0.000 | -0.002 | 0.002 |
| 41.9 | A′ | -0.0105 -0.0061 0.0001 | 0.005 | 0.002 | 0.000 | 0.000 | 0.000 | 0.003 | 0.002 |
| 47.8 | A′ | 0.0000 0.0000 0.0318 | 0.000 | 0.000 | 0.034 | 0.000 | 0.000 | 0.000 | 0.011 |
| 48.4 | A′ | 0.0000 0.0000 -0.0004 | 0.000 | 0.000 | 0.000 | 0.000 | 0.000 | 0.000 | 0.000 |
| 49.0 | A″ | -0.0012 0.0021 0.0000 | 0.000 | 0.000 | 0.000 | 0.000 | 0.000 | 0.000 | 0.000 |
| 49.0 | A′ | -0.0017 -0.0010 -0.0001 | 0.000 | 0.000 | 0.000 | 0.000 | 0.000 | 0.000 | 0.000 |
| 50.1 | A″ | -0.0045 0.0077 0.0000 | 0.001 | 0.002 | 0.000 | 0.000 | 0.000 | -0.001 | 0.001 |
| 50.1 | A′ | -0.0077 -0.0045 0.0002 | 0.002 | 0.001 | 0.000 | 0.000 | 0.000 | 0.001 | 0.001 |
| 55.5 | A″ | -0.0027 0.0047 0.0000 | 0.000 | 0.001 | 0.000 | 0.000 | 0.000 | 0.000 | 0.000 |
| 55.5 | A′ | -0.0043 -0.0025 0.0000 | 0.000 | 0.000 | 0.000 | 0.000 | 0.000 | 0.000 | 0.000 |
| 56.4 | A′ | 0.0043 0.0025 -0.0002 | 0.000 | 0.000 | 0.000 | 0.000 | 0.000 | 0.000 | 0.000 |
| 56.4 | A″ | 0.0024 -0.0042 0.0000 | 0.000 | 0.000 | 0.000 | 0.000 | 0.000 | 0.000 | 0.000 |
| 57.5 | A′ | 0.0001 0.0001 0.0303 | 0.000 | 0.000 | 0.022 | 0.000 | 0.000 | 0.000 | 0.007 |
| 58.4 | A′ | -0.0038 -0.0022 0.0006 | 0.000 | 0.000 | 0.000 | 0.000 | 0.000 | 0.000 | 0.000 |
| 58.4 | A″ | 0.0020 -0.0035 0.0000 | 0.000 | 0.000 | 0.000 | 0.000 | 0.000 | 0.000 | 0.000 |
| 63.3 | A′ | -0.0003 -0.0001 0.3956 | 0.000 | 0.000 | 3.022 | -0.001 | -0.002 | 0.000 | 1.007 |
| 71.4 | A′ | 0.0000 0.0000 0.0042 | 0.000 | 0.000 | 0.000 | 0.000 | 0.000 | 0.000 | 0.000 |
| 74.2 | A′ | 0.0001 0.0000 0.0562 | 0.000 | 0.000 | 0.044 | 0.000 | 0.000 | 0.000 | 0.015 |
| 77.5 | A′ | 0.0001 0.0000 -0.0372 | 0.000 | 0.000 | 0.018 | 0.000 | 0.000 | 0.000 | 0.006 |
| 77.9 | A′ | -0.0001 0.0000 0.0207 | 0.000 | 0.000 | 0.005 | 0.000 | 0.000 | 0.000 | 0.002 |
| 79.0 | A′ | 0.0001 0.0000 -0.0283 | 0.000 | 0.000 | 0.010 | 0.000 | 0.000 | 0.000 | 0.003 |
| 120.9 | A″ | -0.0613 0.1062 0.0000 | 0.020 | 0.060 | 0.000 | 0.000 | 0.000 | -0.034 | 0.027 |
| 121.1 | A′ | 0.1048 0.0605 -0.0018 | 0.058 | 0.019 | 0.000 | -0.001 | -0.001 | 0.034 | 0.026 |
| 122.3 | A′ | 0.0436 0.0252 0.0015 | 0.010 | 0.003 | 0.000 | 0.000 | 0.000 | 0.006 | 0.004 |
| 122.4 | A″ | 0.0462 -0.0801 0.0000 | 0.011 | 0.033 | 0.000 | 0.000 | 0.000 | -0.019 | 0.015 |
| 122.5 | A′ | 0.0682 0.0394 -0.0026 | 0.024 | 0.008 | 0.000 | -0.001 | -0.001 | 0.014 | 0.011 |
| 122.6 | A″ | -0.0136 0.0235 0.0000 | 0.001 | 0.003 | 0.000 | 0.000 | 0.000 | -0.002 | 0.001 |
| 124.0 | A″ | -0.0972 0.1684 0.0000 | 0.048 | 0.143 | 0.000 | 0.000 | 0.000 | -0.083 | 0.064 |
| 124.1 | A′ | -0.1695 -0.0979 0.0081 | 0.144 | 0.048 | 0.000 | -0.004 | -0.007 | 0.083 | 0.064 |
| 135.5 | A′ | 0.0033 0.0019 0.2345 | 0.000 | 0.000 | 0.232 | 0.002 | 0.003 | 0.000 | 0.077 |
| 137.6 | A′ | 0.0864 0.0499 0.0004 | 0.031 | 0.010 | 0.000 | 0.000 | 0.000 | 0.018 | 0.014 |
| 137.6 | A′ | 0.2561 0.1479 0.0000 | 0.269 | 0.090 | 0.000 | 0.000 | 0.000 | 0.155 | 0.119 |
| 137.6 | A″ | -0.0998 0.1728 0.0000 | 0.041 | 0.122 | 0.000 | 0.000 | 0.000 | -0.071 | 0.054 |
| 137.7 | A″ | -0.1203 0.2083 0.0000 | 0.059 | 0.177 | 0.000 | 0.000 | 0.000 | -0.102 | 0.079 |
| 141.7 | A′ | 0.0006 0.0004 0.1622 | 0.000 | 0.000 | 0.102 | 0.000 | 0.000 | 0.000 | 0.034 |
| 144.5 | A′ | -0.0017 -0.0010 0.0175 | 0.000 | 0.000 | 0.001 | 0.000 | 0.000 | 0.000 | 0.000 |
| 145.7 | A″ | 0.0580 -0.1005 0.0000 | 0.012 | 0.037 | 0.000 | 0.000 | 0.000 | -0.021 | 0.016 |
| 145.7 | A′ | -0.0441 -0.0255 0.0004 | 0.007 | 0.002 | 0.000 | 0.000 | 0.000 | 0.004 | 0.003 |
| 145.7 | A′ | -0.1487 -0.0859 -0.0006 | 0.081 | 0.027 | 0.000 | 0.000 | 0.000 | 0.047 | 0.036 |
| 145.8 | A″ | -0.0670 0.1161 0.0000 | 0.016 | 0.049 | 0.000 | 0.000 | 0.000 | -0.028 | 0.022 |
| 147.8 | A″ | -0.1916 0.3318 0.0000 | 0.130 | 0.391 | 0.000 | 0.000 | 0.000 | -0.225 | 0.174 |
| 147.8 | A′ | 0.3309 0.1911 -0.0004 | 0.389 | 0.130 | 0.000 | 0.000 | 0.000 | 0.224 | 0.173 |
| 148.7 | A″ | 0.3012 -0.5217 0.0000 | 0.318 | 0.954 | 0.000 | 0.000 | 0.000 | -0.551 | 0.424 |
| 148.7 | A′ | 0.5431 0.3136 0.0024 | 1.034 | 0.345 | 0.000 | 0.003 | 0.004 | 0.597 | 0.459 |
| 148.7 | A′ | -0.4813 -0.2779 0.0007 | 0.812 | 0.271 | 0.000 | -0.001 | -0.001 | 0.469 | 0.361 |
| 148.8 | A″ | 0.2917 -0.5053 0.0000 | 0.298 | 0.893 | 0.000 | 0.000 | 0.000 | -0.516 | 0.397 |
| 152.2 | A′ | 0.0015 0.0009 0.1013 | 0.000 | 0.000 | 0.034 | 0.000 | 0.001 | 0.000 | 0.011 |
| 154.3 | A′ | -0.0018 -0.0010 0.0422 | 0.000 | 0.000 | 0.006 | 0.000 | 0.000 | 0.000 | 0.002 |
| 155.9 | A″ | 0.2353 -0.4075 0.0000 | 0.176 | 0.529 | 0.000 | 0.000 | 0.000 | -0.305 | 0.235 |
| 156.0 | A′ | -0.4083 -0.2357 0.0010 | 0.531 | 0.177 | 0.000 | -0.001 | -0.001 | 0.307 | 0.236 |
| 157.8 | A′ | -0.0011 -0.0006 0.1520 | 0.000 | 0.000 | 0.072 | 0.000 | -0.001 | 0.000 | 0.024 |
| 166.8 | A′ | 0.0003 0.0002 1.0912 | 0.000 | 0.000 | 3.315 | 0.001 | 0.001 | 0.000 | 1.105 |
| 199.1 | A′ | -0.0011 -0.0007 0.0925 | 0.000 | 0.000 | 0.017 | 0.000 | 0.000 | 0.000 | 0.006 |
| 204.6 | A′ | -0.0001 -0.0001 0.0002 | 0.000 | 0.000 | 0.000 | 0.000 | 0.000 | 0.000 | 0.000 |
| 205.3 | A′ | 0.0001 0.0000 0.0784 | 0.000 | 0.000 | 0.011 | 0.000 | 0.000 | 0.000 | 0.004 |
| 208.6 | A′ | 0.0006 0.0003 -0.0162 | 0.000 | 0.000 | 0.000 | 0.000 | 0.000 | 0.000 | 0.000 |
| 209.0 | A′ | 0.0006 0.0004 -0.0026 | 0.000 | 0.000 | 0.000 | 0.000 | 0.000 | 0.000 | 0.000 |
| 219.4 | A′ | 0.0000 0.0000 -0.1434 | 0.000 | 0.000 | 0.033 | 0.000 | 0.000 | 0.000 | 0.011 |
| 229.1 | A′ | -0.0001 0.0000 -0.2768 | 0.000 | 0.000 | 0.113 | 0.000 | 0.000 | 0.000 | 0.038 |
| 233.2 | A′ | -0.0001 -0.0001 -0.0022 | 0.000 | 0.000 | 0.000 | 0.000 | 0.000 | 0.000 | 0.000 |
| 233.2 | A′ | 0.0001 0.0000 -0.0040 | 0.000 | 0.000 | 0.000 | 0.000 | 0.000 | 0.000 | 0.000 |
| 235.4 | A′ | 0.0001 0.0000 -0.0988 | 0.000 | 0.000 | 0.014 | 0.000 | 0.000 | 0.000 | 0.005 |
| 238.3 | A′ | 0.0000 0.0000 0.0004 | 0.000 | 0.000 | 0.000 | 0.000 | 0.000 | 0.000 | 0.000 |
| 260.7 | A″ | 0.1907 -0.3303 0.0000 | 0.041 | 0.124 | 0.000 | 0.000 | 0.000 | -0.072 | 0.055 |
| 260.8 | A′ | 0.3296 0.1903 0.0001 | 0.124 | 0.041 | 0.000 | 0.000 | 0.000 | 0.071 | 0.055 |
| 262.2 | A′ | 0.3239 0.1870 0.0000 | 0.118 | 0.039 | 0.000 | 0.000 | 0.000 | 0.068 | 0.053 |
| 262.2 | A″ | -0.1875 0.3247 0.0000 | 0.040 | 0.119 | 0.000 | 0.000 | 0.000 | -0.069 | 0.053 |
| 262.2 | A′ | 0.3262 0.1883 0.0001 | 0.120 | 0.040 | 0.000 | 0.000 | 0.000 | 0.069 | 0.053 |
| 262.2 | A″ | -0.1887 0.3268 0.0000 | 0.040 | 0.120 | 0.000 | 0.000 | 0.000 | -0.069 | 0.053 |
| 266.1 | A′ | -0.3537 -0.2042 0.0000 | 0.137 | 0.046 | 0.000 | 0.000 | 0.000 | 0.079 | 0.061 |
| 266.1 | A′ | -0.3188 -0.1841 -0.0001 | 0.111 | 0.037 | 0.000 | 0.000 | 0.000 | 0.064 | 0.049 |
| 266.1 | A″ | 0.1960 -0.3394 0.0000 | 0.042 | 0.126 | 0.000 | 0.000 | 0.000 | -0.073 | 0.056 |
| 266.2 | A″ | 0.1939 -0.3358 0.0000 | 0.041 | 0.123 | 0.000 | 0.000 | 0.000 | -0.071 | 0.055 |
| 278.8 | A″ | -0.1979 0.3428 0.0000 | 0.039 | 0.117 | 0.000 | 0.000 | 0.000 | -0.068 | 0.052 |
| 278.8 | A′ | -0.3416 -0.1973 -0.0001 | 0.116 | 0.039 | 0.000 | 0.000 | 0.000 | 0.067 | 0.052 |

With ε∞, the static permittivity is:

```
13.621  -0.039  -0.004
-0.039  13.666  -0.002
-0.004  -0.002  12.923
```

Its principal values are 12.92, 13.60 and 13.69, with a mean of 13.40, of which the lattice gives 45%. It is the value at fixed cell shape, harmonic and at 0 K.

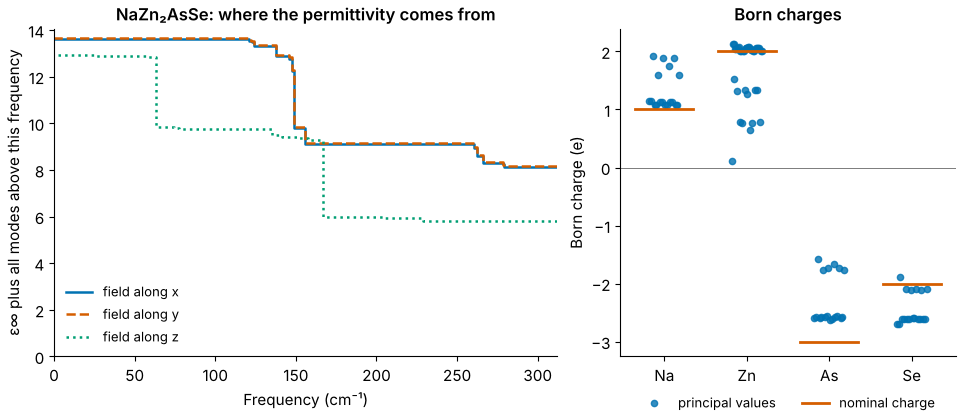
Left: the diagonal entries of the permittivity of polymorph F2-1 of NaZn2AsSe, as ε∞ plus what each real polar mode adds, summed from the highest mode down, so that they reach the static values at zero frequency. Right: the three principal values of the Born charge of each site, by element.

### Longitudinal modes

A long longitudinal wave of polarisation carries its own field, which stiffens it. For a wave along the unit vector q, the dynamical matrix gains 4π(e²/4πε₀) (q·p)(q·p)′/(V q·ε∞·q) between any two polar modes. The table has the polar modes' frequencies in cm⁻¹, in order, without that field and for waves along each axis. A row needn't be one mode throughout, since the field mixes them.

| No field | q along x | q along y | q along z |
| --- | --- | --- | --- |
| 12.9 | 12.9 | 12.9 | 12.9 |
| 12.9 | 12.9 | 12.9 | 12.9 |
| 14.8 | 14.8 | 14.8 | 14.8 |
| 14.8 | 14.8 | 14.8 | 14.8 |
| 25.8 | 25.8 | 25.8 | 25.8 |
| 25.8 | 25.8 | 25.8 | 25.8 |
| 26.0 | 26.0 | 26.0 | 26.0 |
| 26.2 | 26.2 | 26.2 | 26.2 |
| 28.5 | 28.5 | 28.5 | 28.5 |
| 28.5 | 28.5 | 28.5 | 28.5 |
| 37.4 | 37.4 | 37.4 | 37.4 |
| 37.4 | 37.4 | 37.4 | 37.4 |
| 41.9 | 41.9 | 41.9 | 41.9 |
| 41.9 | 41.9 | 41.9 | 41.9 |
| 47.8 | 47.8 | 47.8 | 47.9 |
| 48.4 | 48.4 | 48.4 | 48.4 |
| 49.0 | 49.0 | 49.0 | 49.0 |
| 49.0 | 49.0 | 49.0 | 49.0 |
| 50.1 | 50.1 | 50.1 | 50.1 |
| 50.1 | 50.1 | 50.1 | 50.1 |
| 55.5 | 55.5 | 55.5 | 55.5 |
| 55.5 | 55.5 | 55.5 | 55.5 |
| 56.4 | 56.4 | 56.4 | 56.4 |
| 56.4 | 56.4 | 56.4 | 56.4 |
| 57.5 | 57.5 | 57.5 | 57.6 |
| 58.4 | 58.4 | 58.4 | 58.4 |
| 58.4 | 58.4 | 58.4 | 58.4 |
| 63.3 | 63.3 | 63.3 | 71.2 |
| 71.4 | 71.4 | 71.4 | 71.4 |
| 74.2 | 74.2 | 74.2 | 74.7 |
| 77.5 | 77.5 | 77.5 | 77.6 |
| 77.9 | 77.9 | 77.9 | 77.9 |
| 79.0 | 79.0 | 79.0 | 79.1 |
| 120.9 | 121.0 | 121.0 | 120.9 |
| 121.1 | 121.2 | 121.2 | 121.1 |
| 122.3 | 122.4 | 122.3 | 122.3 |
| 122.4 | 122.5 | 122.5 | 122.4 |
| 122.5 | 122.5 | 122.5 | 122.5 |
| 122.6 | 122.6 | 122.6 | 122.6 |
| 124.0 | 124.0 | 124.1 | 124.0 |
| 124.1 | 124.6 | 124.6 | 124.1 |
| 135.5 | 135.5 | 135.5 | 136.4 |
| 137.6 | 137.6 | 137.6 | 137.6 |
| 137.6 | 137.6 | 137.6 | 137.6 |
| 137.6 | 137.6 | 137.6 | 137.6 |
| 137.7 | 138.4 | 138.4 | 137.7 |
| 141.7 | 141.7 | 141.7 | 142.1 |
| 144.5 | 144.5 | 144.5 | 144.5 |
| 145.7 | 145.7 | 145.7 | 145.7 |
| 145.7 | 145.7 | 145.7 | 145.7 |
| 145.7 | 145.8 | 145.8 | 145.7 |
| 145.8 | 145.9 | 145.9 | 145.8 |
| 147.8 | 147.8 | 147.8 | 147.8 |
| 147.8 | 147.9 | 147.9 | 147.8 |
| 148.7 | 148.7 | 148.7 | 148.7 |
| 148.7 | 148.7 | 148.7 | 148.7 |
| 148.7 | 148.8 | 148.8 | 148.7 |
| 148.8 | 152.2 | 152.2 | 148.8 |
| 152.2 | 154.2 | 154.2 | 152.3 |
| 154.3 | 154.3 | 154.3 | 154.3 |
| 155.9 | 155.9 | 156.0 | 155.9 |
| 156.0 | 157.8 | 157.8 | 156.0 |
| 157.8 | 166.8 | 166.8 | 158.0 |
| 166.8 | 179.0 | 178.9 | 198.3 |
| 199.1 | 199.1 | 199.1 | 204.2 |
| 204.6 | 204.6 | 204.6 | 204.6 |
| 205.3 | 205.3 | 205.3 | 208.4 |
| 208.6 | 208.6 | 208.6 | 209.0 |
| 209.0 | 209.0 | 209.0 | 209.5 |
| 219.4 | 219.4 | 219.4 | 220.9 |
| 229.1 | 229.1 | 229.1 | 233.2 |
| 233.2 | 233.2 | 233.2 | 233.2 |
| 233.2 | 233.2 | 233.2 | 234.0 |
| 235.4 | 235.4 | 235.4 | 238.3 |
| 238.3 | 238.3 | 238.3 | 238.5 |
| 260.7 | 260.7 | 260.7 | 260.7 |
| 260.8 | 261.1 | 261.1 | 260.8 |
| 262.2 | 262.2 | 262.2 | 262.2 |
| 262.2 | 262.2 | 262.2 | 262.2 |
| 262.2 | 262.2 | 262.2 | 262.2 |
| 262.2 | 264.1 | 264.1 | 262.2 |
| 266.1 | 266.1 | 266.1 | 266.1 |
| 266.1 | 266.1 | 266.1 | 266.1 |
| 266.1 | 266.2 | 266.2 | 266.1 |
| 266.2 | 273.9 | 273.8 | 266.2 |
| 278.8 | 278.8 | 278.8 | 278.8 |
| 278.8 | 288.0 | 288.0 | 278.8 |

The Lyddane–Sachs–Teller relation checks the bookkeeping: the product of the squared frequencies with the field, over that without it, has to equal ε(0)/ε∞ along q. Along x the product is 1.677, and 13.621/8.122 = 1.677. Along y the product is 1.674, and 13.666/8.163 = 1.674. Along z the product is 2.229, and 12.923/5.799 = 2.229.

Over all directions the highest polar vibration reaches 288 cm⁻¹, against 279 without the field.

### Error bars

The mean of ε∞ is 7.36 ± 0.21. Worked out again, it changes by 0.210 with ε∞ raised by the program's estimate of its error.

The mean static permittivity is 13.40 ± 0.25. Worked out again, it changes by 0.004 with every frequency raised by 0.03%, as the tests moved the first frozen mode, with its noise added in quadrature; by 0.135 with the Born charges raised by the program's estimate of their error; by 0.210 with ε∞ raised by the program's estimate of its error. In quadrature those give 0.250.

By our DFT code's own warning the response is unsettled on its k-mesh, so the true error from the mesh may be several times these bars.

The error bars are numerical, and rounded up. They leave out the functional's own error, which is usually the larger, and all effects of temperature.


```
Our DFT code, r²SCAN, ε∞ and the Born charges: 30 atoms (Cm at rest), 7×7×1 k-points, 500 eV, 80.0 min on 16 CPU threads
```

### Limits

The static value is harmonic, at 0 K and fixed cell shape, and leaves out any conduction by ions or electrons. The gap in r²SCAN is 0.71 eV. Such functionals usually make gaps too narrow, which makes ε∞ too high. At a narrow gap ε∞ converges slowly with the k-points, and our DFT code's own estimate of that error, on which the error bars rest, can be too small.

## Piezoelectricity, polarisation and second harmonics: polymorph F2-1 of NaZn2AsSe

### Strained cells

The point group m has no inversion centre, so a strain can polarise the crystal. The relaxed cell was strained in each of the six ways, in both senses, with the atoms held at their fractional places. Each cell gave its polarisation as a Berry phase, its stress and its forces, in r²SCAN+rVV10 in our DFT code, on a mesh of 11×11×1 k-points. Shears are engineering strains, and a positive stress is a tension. The phases are along the cell's three vectors, in cycles, and only their changes mean anything. For each cell our DFT code printed the axis, the mesh, and the electronic, ionic and total phases, and returned the stress in GPa, as xx, yy, zz, yz, xz and xy, and the forces in eV/Å:

```
strain xx +1%
b1 11×11×1 0.23616310 230.25491231 230.49107541
b2 11×11×1 0.20437853 230.30115882 230.50553735
b3 11×11×1 0.44464544 201.06786276 201.51250820
stress 1.2961 0.3321 0.2204 0.0708 -0.0009 0.0001
Na1 -0.00044 -0.00044 -0.00006
Na2 -0.00035 0.00066 0.00131
Na3 -0.00015 0.00058 0.00117
Na4 0.00014 -0.00092 0.00224
Na5 0.00001 0.00070 0.00150
Na6 0.00001 0.00086 0.00136
Zn1 -0.00025 -0.08076 0.00716
Zn2 -0.00029 -0.00877 -0.02438
Zn3 -0.00009 0.01210 0.01857
Zn4 -0.00009 -0.07152 -0.00846
Zn5 0.00015 0.07439 0.00792
Zn6 0.00017 -0.01064 -0.01781
Zn7 0.00035 0.01220 0.01776
Zn8 0.00024 -0.07110 -0.00673
Zn9 0.00001 0.07432 0.00791
Zn10 -0.00014 -0.01084 -0.01752
Zn11 0.00011 0.01221 0.01858
Zn12 0.00010 -0.07144 -0.00846
As1 -0.00053 0.07323 -0.01027
As2 -0.00007 0.07255 0.01873
As3 0.00012 -0.07677 -0.01802
As4 0.00048 0.07365 0.02090
As5 -0.00002 -0.07685 -0.01813
As6 0.00002 0.07265 0.01864
Se1 0.00023 0.01538 0.02295
Se2 -0.00005 -0.01229 -0.03042
Se3 0.00010 0.01061 0.02683
Se4 0.00007 -0.01227 -0.02950
Se5 0.00002 0.01059 0.02621
Se6 0.00017 -0.01203 -0.02999

strain xx -1%
b1 11×11×1 0.24565679 230.25491231 230.50056910
b2 11×11×1 0.18564624 230.30115882 230.48680505
b3 11×11×1 0.44438604 201.06786276 201.51224880
stress -1.4167 -0.3679 -0.2491 -0.0848 -0.0012 0.0003
Na1 -0.00049 -0.00011 -0.00042
Na2 -0.00039 -0.00113 -0.00105
Na3 -0.00016 -0.00081 -0.00145
Na4 0.00014 0.00057 -0.00295
Na5 0.00001 -0.00074 -0.00126
Na6 0.00002 -0.00089 -0.00096
Zn1 -0.00015 0.09069 -0.01060
Zn2 -0.00038 0.01282 0.02568
Zn3 -0.00007 -0.01638 -0.02049
Zn4 -0.00014 0.08037 0.01108
Zn5 0.00021 -0.08344 -0.01115
Zn6 0.00016 0.01493 0.02044
Zn7 0.00040 -0.01594 -0.02041
Zn8 0.00020 0.08031 0.00953
Zn9 0.00007 -0.08353 -0.01115
Zn10 -0.00023 0.01472 0.02072
Zn11 0.00017 -0.01624 -0.02025
Zn12 0.00004 0.08050 0.01113
As1 -0.00087 -0.08431 0.01433
As2 -0.00002 -0.08105 -0.02304
As3 0.00007 0.08565 0.02256
As4 0.00074 -0.08135 -0.02619
As5 -0.00003 0.08559 0.02246
As6 0.00004 -0.08106 -0.02315
Se1 0.00041 -0.01868 -0.02367
Se2 -0.00008 0.01577 0.03344
Se3 0.00014 -0.01388 -0.03033
Se4 -0.00001 0.01582 0.03456
Se5 0.00005 -0.01396 -0.03098
Se6 0.00016 0.01577 0.03357

strain yy +1%
b1 11×11×1 0.24576227 230.25491231 230.50067458
b2 11×11×1 0.18517483 230.30115882 230.48633364
b3 11×11×1 0.44464573 201.06786276 201.51250849
stress 0.3340 1.2944 0.2204 -0.0681 -0.0010 0.0002
Na1 -0.00045 -0.00006 -0.00008
Na2 -0.00036 -0.00105 0.00130
Na3 -0.00015 -0.00074 0.00116
Na4 0.00014 0.00122 0.00216
Na5 0.00001 -0.00067 0.00150
Na6 0.00002 -0.00083 0.00136
Zn1 -0.00023 0.07745 0.00714
Zn2 -0.00033 0.00716 -0.02443
Zn3 -0.00008 -0.01100 0.01858
Zn4 -0.00011 0.06857 -0.00846
Zn5 0.00018 -0.07129 0.00792
Zn6 0.00017 0.00967 -0.01782
Zn7 0.00037 -0.01058 0.01776
Zn8 0.00021 0.06854 -0.00674
Zn9 0.00003 -0.07138 0.00792
Zn10 -0.00017 0.00950 -0.01754
Zn11 0.00013 -0.01088 0.01860
Zn12 0.00007 0.06870 -0.00847
As1 -0.00065 -0.07099 -0.01018
As2 -0.00005 -0.06987 0.01873
As3 0.00009 0.07404 -0.01801
As4 0.00058 -0.07028 0.02096
As5 -0.00003 0.07397 -0.01812
As6 0.00003 -0.06987 0.01864
Se1 0.00031 -0.01392 0.02298
Se2 -0.00006 0.01116 -0.03043
Se3 0.00011 -0.00945 0.02684
Se4 0.00005 0.01126 -0.02951
Se5 0.00003 -0.00952 0.02621
Se6 0.00016 0.01114 -0.02998

strain yy -1%
b1 11×11×1 0.23644426 230.25491231 230.49135657
b2 11×11×1 0.20407699 230.30115882 230.50523580
b3 11×11×1 0.44438577 201.06786276 201.51224853
stress -0.3657 -1.4192 -0.2491 0.0876 -0.0011 0.0002
Na1 -0.00047 -0.00043 -0.00039
Na2 -0.00037 0.00070 -0.00104
Na3 -0.00015 0.00065 -0.00144
Na4 0.00014 -0.00026 -0.00286
Na5 0.00001 0.00077 -0.00126
Na6 0.00002 0.00093 -0.00096
Zn1 -0.00017 -0.09415 -0.01058
Zn2 -0.00035 -0.01458 0.02573
Zn3 -0.00008 0.01757 -0.02049
Zn4 -0.00011 -0.08354 0.01108
Zn5 0.00018 0.08678 -0.01115
Zn6 0.00017 -0.01597 0.02044
Zn7 0.00037 0.01765 -0.02041
Zn8 0.00024 -0.08306 0.00954
Zn9 0.00004 0.08671 -0.01115
Zn10 -0.00020 -0.01621 0.02074
Zn11 0.00015 0.01769 -0.02026
Zn12 0.00006 -0.08347 0.01114
As1 -0.00075 0.08654 0.01423
As2 -0.00005 0.08396 -0.02303
As3 0.00010 -0.08861 0.02256
As4 0.00064 0.08511 -0.02626
As5 -0.00002 -0.08868 0.02245
As6 0.00002 0.08405 -0.02314
Se1 0.00033 0.02034 -0.02370
Se2 -0.00007 -0.01701 0.03344
Se3 0.00013 0.01514 -0.03034
Se4 0.00001 -0.01697 0.03457
Se5 0.00003 0.01512 -0.03099
Se6 0.00017 -0.01673 0.03356

strain zz +1%
b1 11×11×1 0.24117235 230.25491231 230.49608467
b2 11×11×1 0.19492585 230.30115882 230.49608467
b3 11×11×1 0.44408950 201.06786276 201.51195226
stress 0.2215 0.2212 0.9055 -0.0006 -0.0011 0.0002
Na1 -0.00045 -0.00026 0.00088
Na2 -0.00036 -0.00021 0.00015
Na3 -0.00015 -0.00009 -0.00030
Na4 0.00012 0.00007 -0.00084
Na5 0.00002 0.00001 -0.00015
Na6 0.00002 0.00001 0.00020
Zn1 -0.00015 -0.00009 -0.00253
Zn2 -0.00043 -0.00025 0.06122
Zn3 -0.00006 -0.00003 -0.06566
Zn4 -0.00012 -0.00007 -0.00906
Zn5 0.00018 0.00010 0.00562
Zn6 0.00014 0.00008 0.06546
Zn7 0.00045 0.00026 -0.06510
Zn8 0.00021 0.00012 -0.01044
Zn9 0.00005 0.00003 0.00563
Zn10 -0.00016 -0.00009 0.06573
Zn11 0.00013 0.00007 -0.06536
Zn12 0.00005 0.00003 -0.00902
As1 -0.00059 -0.00034 -0.09175
As2 -0.00006 -0.00003 0.12162
As3 0.00010 0.00006 -0.11890
As4 0.00047 0.00027 0.11671
As5 -0.00007 -0.00004 -0.11898
As6 0.00005 0.00003 0.12143
Se1 0.00030 0.00017 0.04033
Se2 -0.00006 -0.00004 -0.04947
Se3 0.00011 0.00006 0.05049
Se4 0.00003 0.00002 -0.04855
Se5 0.00006 0.00003 0.04985
Se6 0.00014 0.00008 -0.04924

strain zz -1%
b1 11×11×1 0.24087416 230.25491231 230.49578648
b2 11×11×1 0.19462766 230.30115882 230.49578648
b3 11×11×1 0.44496029 201.06786276 201.51282305
stress -0.2480 -0.2482 -0.9961 -0.0006 -0.0010 0.0002
Na1 -0.00049 -0.00028 -0.00139
Na2 -0.00039 -0.00023 0.00017
Na3 -0.00016 -0.00009 0.00012
Na4 0.00015 0.00009 0.00027
Na5 0.00001 0.00001 0.00046
Na6 0.00002 0.00001 0.00025
Zn1 -0.00026 -0.00015 0.00115
Zn2 -0.00023 -0.00013 -0.07477
Zn3 -0.00010 -0.00006 0.07975
Zn4 -0.00011 -0.00006 0.00682
Zn5 0.00017 0.00010 -0.00432
Zn6 0.00019 0.00011 -0.07885
Zn7 0.00028 0.00016 0.07844
Zn8 0.00024 0.00014 0.00842
Zn9 0.00003 0.00001 -0.00433
Zn10 -0.00021 -0.00012 -0.07856
Zn11 0.00015 0.00009 0.07970
Zn12 0.00008 0.00005 0.00685
As1 -0.00083 -0.00048 0.10613
As2 -0.00004 -0.00002 -0.13692
As3 0.00009 0.00005 0.13465
As4 0.00076 0.00044 -0.13219
As5 0.00002 0.00001 0.13452
As6 0.00000 0.00000 -0.13692
Se1 0.00035 0.00020 -0.03984
Se2 -0.00007 -0.00004 0.05272
Se3 0.00014 0.00008 -0.05424
Se4 0.00002 0.00001 0.05377
Se5 0.00002 0.00001 -0.05487
Se6 0.00019 0.00011 0.05303

strain yz +2%
b1 11×11×1 0.23881124 230.25491231 230.49372356
b2 11×11×1 0.19925016 230.30115882 230.50040897
b3 11×11×1 0.44450627 201.06786276 201.51236903
stress 0.1465 -0.1731 -0.0241 0.4290 -0.0010 0.0003
Na1 -0.00042 0.00084 -0.00019
Na2 -0.00035 0.00177 0.00010
Na3 -0.00014 0.00213 -0.00022
Na4 0.00032 0.00161 -0.00065
Na5 0.00001 0.00237 0.00005
Na6 0.00001 0.00200 0.00013
Zn1 -0.00012 0.04473 -0.00138
Zn2 -0.00031 -0.05652 0.00074
Zn3 -0.00007 0.04492 -0.00076
Zn4 -0.00013 -0.06904 0.00055
Zn5 0.00020 0.06537 -0.00096
Zn6 0.00016 -0.04356 0.00113
Zn7 0.00038 0.04900 -0.00112
Zn8 0.00025 -0.06828 0.00029
Zn9 0.00005 0.06529 -0.00097
Zn10 -0.00015 -0.04380 0.00146
Zn11 0.00012 0.04502 -0.00067
Zn12 0.00006 -0.06890 0.00058
As1 -0.00086 -0.05813 0.00141
As2 -0.00003 0.06275 0.00041
As3 0.00006 -0.06131 -0.00011
As4 0.00050 0.07841 -0.00094
As5 -0.00005 -0.06139 -0.00028
As6 0.00004 0.06277 0.00034
Se1 0.00028 0.05078 0.00050
Se2 -0.00007 -0.04543 0.00036
Se3 0.00012 0.04200 -0.00056
Se4 0.00000 -0.04221 0.00132
Se5 0.00002 0.04197 -0.00114
Se6 0.00016 -0.04513 0.00058

strain yz -2%
b1 11×11×1 0.24315589 230.25491231 230.49806820
b2 11×11×1 0.19049997 230.30115882 230.49165879
b3 11×11×1 0.44450576 201.06786276 201.51236852
stress -0.1643 0.1376 -0.0239 -0.4195 -0.0011 0.0001
Na1 -0.00050 -0.00136 -0.00026
Na2 -0.00039 -0.00202 0.00003
Na3 -0.00016 -0.00216 -0.00024
Na4 -0.00004 0.00046 -0.00061
Na5 0.00001 -0.00222 0.00005
Na6 0.00002 -0.00180 0.00014
Zn1 -0.00028 -0.04351 -0.00150
Zn2 -0.00036 0.05291 0.00099
Zn3 -0.00008 -0.04134 -0.00079
Zn4 -0.00009 0.06804 0.00059
Zn5 0.00015 -0.06459 -0.00099
Zn6 0.00018 0.04008 0.00117
Zn7 0.00036 -0.04525 -0.00126
Zn8 0.00020 0.06790 0.00042
Zn9 0.00002 -0.06467 -0.00098
Zn10 -0.00021 0.03991 0.00140
Zn11 0.00015 -0.04119 -0.00063
Zn12 0.00008 0.06811 0.00061
As1 -0.00055 0.05455 0.00110
As2 -0.00007 -0.06142 0.00040
As3 0.00013 0.06018 -0.00010
As4 0.00073 -0.07716 -0.00071
As5 -0.00001 0.06012 -0.00015
As6 0.00001 -0.06135 0.00027
Se1 0.00036 -0.04751 0.00055
Se2 -0.00005 0.04174 0.00034
Se3 0.00012 -0.03838 -0.00052
Se4 0.00007 0.03872 0.00124
Se5 0.00005 -0.03844 -0.00121
Se6 0.00017 0.04168 0.00066

strain xz +2%
b1 11×11×1 0.24487297 230.25491231 230.49978528
b2 11×11×1 0.19470855 230.30115882 230.49586737
b3 11×11×1 0.44450691 201.06786276 201.51236967
stress -0.0172 -0.0091 -0.0241 -0.0059 0.4233 0.1557
Na1 0.00069 -0.00023 -0.00016
Na2 0.00154 -0.00028 0.00013
Na3 0.00201 -0.00015 -0.00022
Na4 0.00092 -0.00069 -0.00064
Na5 0.00230 -0.00006 0.00005
Na6 0.00191 -0.00008 0.00013
Zn1 0.04401 -0.00076 -0.00132
Zn2 -0.05502 0.00144 0.00068
Zn3 0.04306 -0.00187 -0.00073
Zn4 -0.06867 0.00035 0.00056
Zn5 0.06518 -0.00016 -0.00097
Zn6 -0.04166 0.00193 0.00110
Zn7 0.04751 -0.00144 -0.00106
Zn8 -0.06783 0.00047 0.00027
Zn9 0.06503 -0.00025 -0.00100
Zn10 -0.04201 0.00176 0.00148
Zn11 0.04322 -0.00177 -0.00067
Zn12 -0.06845 0.00046 0.00061
As1 -0.05725 0.00081 0.00148
As2 0.06206 -0.00070 0.00039
As3 -0.06068 0.00065 -0.00010
As4 0.07828 -0.00002 -0.00106
As5 -0.06080 0.00059 -0.00030
As6 0.06210 -0.00067 0.00034
Se1 0.04942 -0.00131 0.00046
Se2 -0.04366 0.00176 0.00036
Se3 0.04031 -0.00167 -0.00057
Se4 -0.04047 0.00176 0.00135
Se5 0.04022 -0.00174 -0.00111
Se6 -0.04324 0.00192 0.00055

strain xz -2%
b1 11×11×1 0.23727849 230.25491231 230.49219080
b2 11×11×1 0.19467423 230.30115882 230.49583305
b3 11×11×1 0.44450488 201.06786276 201.51236764
stress -0.0178 -0.0092 -0.0239 -0.0061 -0.4254 -0.1553
Na1 -0.00161 -0.00031 -0.00029
Na2 -0.00229 -0.00032 0.00000
Na3 -0.00231 -0.00017 -0.00024
Na4 -0.00065 -0.00106 -0.00064
Na5 -0.00228 -0.00006 0.00005
Na6 -0.00188 -0.00007 0.00015
Zn1 -0.04441 -0.00092 -0.00157
Zn2 0.05434 0.00139 0.00105
Zn3 -0.04321 -0.00188 -0.00082
Zn4 0.06845 0.00039 0.00057
Zn5 -0.06483 -0.00021 -0.00098
Zn6 0.04199 0.00194 0.00119
Zn7 -0.04676 -0.00145 -0.00133
Zn8 0.06828 0.00042 0.00043
Zn9 -0.06496 -0.00028 -0.00096
Zn10 0.04164 0.00170 0.00139
Zn11 -0.04295 -0.00174 -0.00063
Zn12 0.06859 0.00049 0.00059
As1 0.05581 0.00113 0.00106
As2 -0.06216 -0.00075 0.00042
As3 0.06088 0.00071 -0.00011
As4 -0.07703 0.00021 -0.00057
As5 0.06075 0.00063 -0.00012
As6 -0.06205 -0.00070 0.00027
Se1 -0.04877 -0.00123 0.00060
Se2 0.04354 0.00179 0.00034
Se3 -0.04007 -0.00167 -0.00050
Se4 0.04054 0.00182 0.00122
Se5 -0.04015 -0.00171 -0.00123
Se6 0.04357 0.00192 0.00069

strain xy +2%
b1 11×11×1 0.25740322 230.25491231 230.51231554
b2 11×11×1 0.19462726 230.30115882 230.49578607
b3 11×11×1 0.44451459 201.06786276 201.51237735
stress -0.0458 -0.0385 -0.0130 -0.0084 0.1545 1.0062
Na1 -0.00079 -0.00027 -0.00022
Na2 0.00141 -0.00023 0.00014
Na3 0.00124 -0.00011 -0.00014
Na4 -0.00135 -0.00020 -0.00028
Na5 0.00145 -0.00002 0.00011
Na6 0.00177 -0.00002 0.00018
Zn1 -0.17167 0.00615 -0.00236
Zn2 -0.02194 0.00241 0.00144
Zn3 0.02841 -0.00252 -0.00152
Zn4 -0.15203 0.00579 0.00245
Zn5 0.15805 -0.00593 -0.00268
Zn6 -0.02542 0.00250 0.00187
Zn7 0.02850 -0.00228 -0.00187
Zn8 -0.15119 0.00597 0.00254
Zn9 0.15792 -0.00601 -0.00270
Zn10 -0.02577 0.00232 0.00218
Zn11 0.02861 -0.00240 -0.00141
Zn12 -0.15191 0.00590 0.00248
As1 0.15690 -0.00634 0.00199
As2 0.15359 -0.00573 -0.00263
As3 -0.16237 0.00595 0.00272
As4 0.15564 -0.00544 -0.00327
As5 -0.16252 0.00587 0.00262
As6 0.15378 -0.00568 -0.00273
Se1 0.03437 -0.00226 -0.00058
Se2 -0.02815 0.00220 0.00155
Se3 0.02463 -0.00208 -0.00182
Se4 -0.02808 0.00226 0.00259
Se5 0.02460 -0.00213 -0.00244
Se6 -0.02765 0.00232 0.00182

strain xy -2%
b1 11×11×1 0.22480733 230.25491231 230.47971965
b2 11×11×1 0.19461749 230.30115882 230.49577631
b3 11×11×1 0.44451552 201.06786276 201.51237828
stress -0.0455 -0.0384 -0.0132 -0.0087 -0.1566 -1.0058
Na1 -0.00013 -0.00030 -0.00029
Na2 -0.00216 -0.00026 0.00010
Na3 -0.00155 -0.00012 -0.00016
Na4 0.00162 -0.00021 -0.00058
Na5 -0.00143 -0.00002 0.00011
Na6 -0.00173 -0.00002 0.00020
Zn1 0.17128 0.00623 -0.00245
Zn2 0.02126 0.00235 0.00130
Zn3 -0.02856 -0.00251 -0.00153
Zn4 0.15180 0.00578 0.00249
Zn5 -0.15769 -0.00591 -0.00273
Zn6 0.02575 0.00250 0.00188
Zn7 -0.02775 -0.00223 -0.00191
Zn8 0.15164 0.00594 0.00256
Zn9 -0.15784 -0.00600 -0.00271
Zn10 0.02540 0.00227 0.00214
Zn11 -0.02833 -0.00237 -0.00139
Zn12 0.15204 0.00589 0.00250
As1 -0.15830 -0.00663 0.00233
As2 -0.15369 -0.00572 -0.00269
As3 0.16256 0.00595 0.00279
As4 -0.15442 -0.00527 -0.00309
As5 0.16246 0.00589 0.00268
As6 -0.15372 -0.00569 -0.00278
Se1 -0.03373 -0.00212 -0.00051
Se2 0.02802 0.00219 0.00156
Se3 -0.02438 -0.00206 -0.00181
Se4 0.02815 0.00222 0.00259
Se5 -0.02453 -0.00211 -0.00245
Se6 0.02798 0.00232 0.00186
```

A change of one cycle is a polarisation of one electron's charge times that vector over the volume. For the strain xy the phases change by 0.03260, 0.00001, 0.00000 over 4%. Multiplying by the unstrained vectors, dividing by 635.15 Å³ and by the strain, and taking 1 e/Å² as 16.022 C/m² gives 0.084, 0.000, 0.000 C/m² along x, y and z. Here and below a 3×6 matrix has the polarisation along x, y and z as rows and the strains xx, yy, zz, yz, xz and xy as columns. With the atoms held, and averaged over the symmetry, the piezoelectric tensor e in C/m² is:

```
 0.000   0.000   0.000   0.000   0.020   0.084
 0.084  -0.084   0.000   0.020   0.000   0.000
 0.014   0.014  -0.048   0.000   0.000   0.000
```

Real atoms don't stay put. The strain's forces on them, Λ, shift them by Φ⁻¹Λ, where Φ is the force constants, and the Born charges turn those shifts into a polarisation. The shifts, in Å for a strain of 1, are the following for one atom of each site, along x, y and z:

| Site | xx | yy | zz | yz | xz | xy |
| --- | --- | --- | --- | --- | --- | --- |
| Na1 | 0.02 0.53 -0.18 | 0.00 -0.52 -0.19 | 0.02 0.01 0.27 | 0.01 -2.27 0.00 | -2.27 0.01 0.01 | 0.54 0.01 0.00 |
| Na2 | 0.01 0.35 -0.07 | 0.00 -0.34 -0.07 | 0.02 0.01 0.13 | 0.00 -1.13 0.00 | -1.13 0.00 0.00 | 0.35 0.01 0.00 |
| Na3 | -0.02 -0.18 0.20 | 0.00 0.17 0.20 | -0.02 -0.01 -0.17 | 0.00 2.40 0.00 | 2.40 0.00 0.00 | -0.19 -0.01 0.00 |
| Na4 | 0.00 -0.57 0.18 | 0.00 0.57 0.18 | 0.00 0.00 -0.02 | 0.02 0.15 0.00 | 0.17 0.02 0.00 | -0.57 0.00 0.00 |
| Na5 | 0.00 0.17 0.01 | 0.00 -0.17 0.01 | 0.00 0.00 0.04 | 0.00 0.07 0.00 | 0.07 0.00 0.00 | 0.17 0.00 0.00 |
| Na6 | -0.01 -0.01 0.12 | 0.00 0.00 0.12 | -0.01 -0.01 -0.09 | 0.00 1.20 0.00 | 1.19 0.00 0.00 | -0.01 -0.01 0.00 |
| Zn1 | 0.03 -1.37 0.70 | 0.00 1.39 0.69 | 0.02 0.01 0.05 | 0.00 -1.77 0.01 | -1.77 0.00 0.01 | -1.36 0.01 0.01 |
| Zn2 | 0.02 0.27 -0.64 | 0.00 -0.26 -0.64 | 0.02 0.01 0.95 | 0.00 -3.17 0.00 | -3.16 0.00 0.00 | 0.28 0.01 0.00 |
| Zn3 | 0.02 0.80 0.32 | 0.00 -0.79 0.31 | 0.02 0.01 -0.38 | 0.00 -1.52 0.00 | -1.51 0.00 0.01 | 0.80 0.01 0.00 |
| Zn4 | 0.02 -0.07 -1.08 | 0.00 0.09 -1.09 | 0.02 0.01 -0.09 | 0.00 -1.91 0.00 | -1.90 0.00 0.01 | -0.07 0.01 0.00 |
| Zn5 | -0.02 0.25 1.17 | 0.00 -0.26 1.18 | -0.02 -0.01 0.03 | 0.00 1.84 0.00 | 1.84 0.00 0.00 | 0.25 -0.01 0.00 |
| Zn6 | -0.02 -0.56 -0.40 | 0.00 0.55 -0.40 | -0.02 -0.01 0.42 | 0.00 1.47 0.00 | 1.47 0.00 -0.01 | -0.57 -0.01 0.00 |
| Zn7 | -0.03 0.10 0.69 | 0.00 -0.11 0.70 | -0.02 -0.01 -0.80 | 0.00 3.14 0.00 | 3.13 0.00 0.00 | 0.09 -0.01 0.00 |
| Zn8 | -0.03 -0.80 -0.61 | 0.00 0.78 -0.61 | -0.02 -0.01 -0.56 | 0.00 1.67 0.00 | 1.67 0.00 -0.01 | -0.80 -0.01 0.00 |
| Zn9 | 0.01 0.61 0.98 | 0.00 -0.60 0.98 | 0.01 0.01 0.24 | 0.00 -0.49 0.00 | -0.48 0.00 0.00 | 0.61 0.00 0.00 |
| Zn10 | 0.01 -0.20 -0.59 | 0.00 0.21 -0.59 | 0.01 0.01 0.63 | 0.00 -0.86 0.00 | -0.85 0.00 0.00 | -0.20 0.00 0.00 |
| Zn11 | -0.01 0.44 0.51 | 0.00 -0.45 0.51 | -0.01 0.00 -0.60 | 0.00 0.82 0.00 | 0.81 0.00 0.00 | 0.44 0.00 0.00 |
| Zn12 | -0.01 -0.43 -0.89 | 0.00 0.42 -0.89 | -0.01 -0.01 -0.31 | 0.00 0.42 0.00 | 0.42 0.00 0.00 | -0.43 0.00 0.00 |
| As1 | 0.03 -0.50 -0.56 | 0.00 0.52 -0.56 | 0.02 0.01 -0.76 | 0.00 -2.04 0.00 | -2.04 0.00 0.01 | -0.49 0.01 0.00 |
| As2 | 0.02 0.78 0.29 | 0.00 -0.77 0.29 | 0.02 0.01 1.30 | 0.00 -1.54 0.00 | -1.53 0.00 0.01 | 0.79 0.01 0.00 |
| As3 | -0.02 -0.62 -0.38 | 0.00 0.61 -0.38 | -0.02 -0.01 -1.26 | -0.01 1.50 0.00 | 1.49 -0.01 -0.01 | -0.63 -0.01 0.00 |
| As4 | -0.03 0.07 0.69 | 0.00 -0.09 0.70 | -0.02 -0.01 0.88 | 0.00 2.07 0.00 | 2.07 0.00 -0.01 | 0.06 -0.01 0.00 |
| As5 | 0.01 -0.26 -0.57 | 0.00 0.27 -0.57 | 0.01 0.01 -1.05 | 0.00 -0.83 0.00 | -0.83 0.00 0.00 | -0.26 0.00 0.00 |
| As6 | -0.01 0.43 0.48 | 0.00 -0.44 0.49 | -0.01 -0.01 1.09 | 0.00 0.79 0.00 | 0.79 0.00 0.00 | 0.43 0.00 0.00 |
| Se1 | 0.02 0.73 0.02 | 0.00 -0.72 0.02 | 0.02 0.01 1.27 | 0.00 -2.30 0.00 | -2.30 0.00 0.00 | 0.74 0.01 0.00 |
| Se2 | 0.02 0.34 -0.53 | 0.00 -0.33 -0.54 | 0.02 0.01 -0.87 | 0.00 -2.29 0.00 | -2.29 0.00 0.01 | 0.35 0.01 0.00 |
| Se3 | -0.02 -0.14 0.40 | 0.00 0.12 0.41 | -0.02 -0.01 0.93 | 0.00 2.25 0.00 | 2.24 0.00 -0.01 | -0.14 -0.01 0.00 |
| Se4 | -0.02 -0.36 -0.14 | 0.00 0.34 -0.14 | -0.02 -0.01 -1.31 | 0.00 2.36 0.00 | 2.36 0.00 0.00 | -0.37 -0.01 0.00 |
| Se5 | 0.01 0.22 0.21 | 0.00 -0.22 0.21 | 0.01 0.01 1.15 | 0.00 -0.08 0.00 | -0.08 0.00 0.00 | 0.22 0.00 0.00 |
| Se6 | -0.01 -0.01 -0.34 | 0.00 0.01 -0.34 | -0.01 0.00 -1.09 | 0.00 0.04 0.00 | 0.03 0.00 0.00 | -0.01 0.00 0.00 |

They add this to e, in C/m²:

```
 0.000   0.000   0.000   0.001   0.000  -0.091
-0.091   0.091   0.000   0.000   0.001   0.000
 0.018   0.017   0.000   0.000   0.000   0.001
```

So the whole tensor is:

```
 0.000   0.000   0.000   0.001   0.020  -0.007
-0.007   0.007   0.000   0.019   0.001   0.000
 0.032   0.031  -0.048   0.000   0.000   0.001
```

Its largest entry has a size of 0.05 ± 0.01 C/m². None of the tests changes it in these digits.

The same shifts lower the elastic constants by ΛᵀΦ⁻¹Λ/V, from a mean of 122.1 GPa for C₁₁, C₂₂ and C₃₃ with the atoms held to 99.0. At zero field, in GPa, they are:

```
118.5   40.8   17.1    3.2    0.0    0.0
 40.8  118.5   17.1   -3.2    0.0    0.0
 17.1   17.1   60.0    0.0    0.0    0.0
  3.2   -3.2    0.0   15.8    0.0    0.0
  0.0    0.0    0.0    0.0   15.8    3.2
  0.0    0.0    0.0    0.0    3.2   38.8
```

The response to a stress is d = e C⁻¹, in pC/N:

```
 0.00   0.00   0.00   0.05   1.33  -0.28
-0.14   0.14   0.00   1.27   0.05   0.00
 0.31   0.30  -0.98   0.00   0.00   0.02
```

Over all directions, the largest longitudinal coefficient, the charge on two faces for a force across them, is 1.0 ± 0.1 pC/N, along (0.00, 0.00, -1.00). None of the tests changes it in these digits. The strained cells' mesh, cutoff and step weren't tested, and aren't in these error bars. In Kelvin's form, which doubles the shear constants, the lowest eigenvalue of the elastic constants is 30.7 GPa.

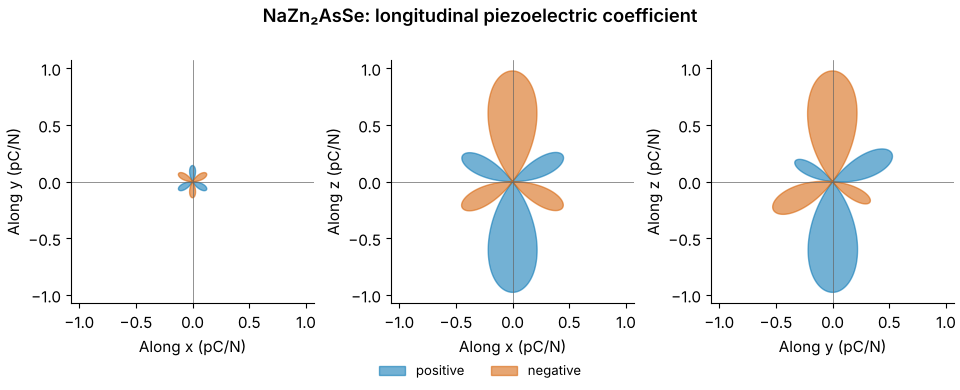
The longitudinal piezoelectric coefficient of polymorph F2-1 of NaZn2AsSe in the three Cartesian planes. The distance from the centre is its size along that direction, and the colour its sign. A plane that looks empty has almost none.

### Polarisation

The point group m is polar. A polarisation has a meaning only against a non-polar reference, and the nearest centrosymmetric arrangement that was found in this cell needs an atom to move by 1.10 Å, so none is given.

### Second harmonics

The second-harmonic coefficients weren't calculated, since third-order perturbation theory wasn't run for this cell.

The error bars are numerical, and rounded up. They leave out the functional's own error, which is usually the larger, and all effects of temperature.


```
Our DFT code, r²SCAN+rVV10, the stress and forces of a strained cell: 30 atoms (Cm at rest), 11×11×1 k-points, 500 eV, 9.6 min (median of 12 runs) on 16 CPU threads
```

### Limits

All values are at 0 K, for a single domain.

## Infrared spectrum and reflectivity: polymorph F2-1 of NaZn2AsSe

### The lines

A vibration absorbs infrared light if it moves charge. Its dipole p is the sum over the atoms of the Born charge times the mass-weighted eigenvector over the root of the mass. The modes are from r²SCAN+rVV10 and the Born charges from r²SCAN, both in our DFT code. A line's strength, averaged over directions, is 974.88 |p|² in km/mol of cells, with p in e/√amu. For the strongest, at 167 cm⁻¹ (A′), that is 974.88 × 1.19074 = 1160.8 km/mol, or 193.5 for each of the cell's 6 formula units.

| cm⁻¹ | µm | Symmetry | Strength (km/mol per formula unit) | Share of all (%) | Share along x, y, z (%) | Kinetic energy and motion |
| --- | --- | --- | --- | --- | --- | --- |
| 12.9 | 776.0 | A′ (⊥ b) | 0.0002 | 0.0 | 75 25 0 | Zn 43%, Se 28%, As 22% |
| 12.9 | 775.7 | A″ (∥ b) | 0.0001 | 0.0 | 25 75 0 | Zn 43%, Se 28%, As 22% |
| 14.8 | 677.2 | A′ (⊥ b) | 0 | 0.0 | 75 25 0 | Zn 43%, As 25%, Se 25% |
| 14.8 | 676.7 | A″ (∥ b) | 0 | 0.0 | 25 75 0 | Zn 43%, As 25%, Se 25% |
| 25.8 | 388.3 | A′ (⊥ b) | 0.0007 | 0.0 | 74 25 1 | Zn 45%, As 30%, Se 20% |
| 25.8 | 388.3 | A″ (∥ b) | 0.0005 | 0.0 | 25 75 0 | Zn 45%, As 30%, Se 20% |
| 26.0 | 384.7 | A′ (⊥ b) | 0.0120 | 0.0 | 0 0 100 | Zn 45%, Se 24%, As 24% |
| 26.2 | 381.3 | A′ (⊥ b) | 0.0149 | 0.0 | 0 0 100 | Zn 46%, Se 24%, As 24% |
| 28.5 | 350.6 | A″ (∥ b) | 0.0003 | 0.0 | 25 75 0 | Zn 44%, Se 27%, As 23% |
| 28.5 | 350.6 | A′ (⊥ b) | 0.0003 | 0.0 | 74 25 1 | Zn 44%, Se 27%, As 23% |
| 37.4 | 267.6 | A′ (⊥ b) | 0 | 0.0 | 21 7 71 | Zn 48%, As 26%, Se 26% |
| 37.4 | 267.6 | A″ (∥ b) | 0 | 0.0 | 25 75 0 | Zn 48%, As 26%, Se 26% |
| 41.9 | 238.5 | A″ (∥ b) | 0.0198 | 0.0 | 25 75 0 | Zn 41%, Se 25%, As 24% |
| 41.9 | 238.4 | A′ (⊥ b) | 0.0241 | 0.0 | 75 25 0 | Zn 41%, Se 25%, As 24% |
| 47.8 | 209.2 | A′ (⊥ b) | 0.165 | 0.0 | 0 0 100 | Zn 52%, Se 24%, As 21% |
| 48.4 | 206.6 | A′ (⊥ b) | 0 | 0.0 | 0 0 100 | Zn 52%, Se 25%, As 20% |
| 49.0 | 204.0 | A″ (∥ b) | 0.0010 | 0.0 | 25 75 0 | Zn 45%, As 26%, Se 24% |
| 49.0 | 204.0 | A′ (⊥ b) | 0.0007 | 0.0 | 75 25 0 | Zn 45%, As 26%, Se 24% |
| 50.1 | 199.8 | A″ (∥ b) | 0.0130 | 0.0 | 25 75 0 | Zn 46%, Se 27%, As 24% |
| 50.1 | 199.8 | A′ (⊥ b) | 0.0129 | 0.0 | 75 25 0 | Zn 46%, Se 27%, As 24% |
| 55.5 | 180.3 | A″ (∥ b) | 0.0049 | 0.0 | 25 75 0 | Zn 48%, Se 28%, As 23% |
| 55.5 | 180.2 | A′ (⊥ b) | 0.0041 | 0.0 | 75 25 0 | Zn 48%, Se 28%, As 23% |
| 56.4 | 177.4 | A′ (⊥ b) | 0.0040 | 0.0 | 75 25 0 | Zn 47%, As 27%, Se 25% |
| 56.4 | 177.4 | A″ (∥ b) | 0.0039 | 0.0 | 25 75 0 | Zn 47%, As 27%, Se 25% |
| 57.5 | 173.8 | A′ (⊥ b) | 0.149 | 0.0 | 0 0 100 | Zn 63%, Se 19%, As 17% |
| 58.4 | 171.4 | A′ (⊥ b) | 0.0031 | 0.0 | 74 25 2 | Zn 48%, As 26%, Se 26% |
| 58.4 | 171.3 | A″ (∥ b) | 0.0027 | 0.0 | 25 75 0 | Zn 48%, As 26%, Se 26% |
| 63.3 | 157.9 | A′ (⊥ b) | 25.4 | 2.7 | 0 0 100 | Zn 82% |
| 71.4 | 140.1 | A′ (⊥ b) | 0.0029 | 0.0 | 0 0 100 | Zn 89% |
| 74.2 | 134.8 | A′ (⊥ b) | 0.513 | 0.1 | 0 0 100 | Zn 89% |
| 77.5 | 129.1 | A′ (⊥ b) | 0.225 | 0.0 | 0 0 100 | Zn 78% |
| 77.9 | 128.4 | A′ (⊥ b) | 0.0695 | 0.0 | 0 0 100 | Zn 80% |
| 79.0 | 126.6 | A′ (⊥ b) | 0.131 | 0.0 | 0 0 100 | Zn 77% |
| 120.9 | 82.7 | A″ (∥ b) | 2.44 | 0.3 | 25 75 0 | Na 85% |
| 121.1 | 82.6 | A′ (⊥ b) | 2.38 | 0.2 | 75 25 0 | Na 85% |
| 122.3 | 81.7 | A′ (⊥ b) | 0.412 | 0.0 | 75 25 0 | Na 80%, Zn 20% |
| 122.4 | 81.7 | A″ (∥ b) | 1.39 | 0.1 | 25 75 0 | Na 80%, Zn 19% |
| 122.5 | 81.6 | A′ (⊥ b) | 1.01 | 0.1 | 75 25 0 | Na 80%, Zn 19% |
| 122.6 | 81.6 | A″ (∥ b) | 0.120 | 0.0 | 25 75 0 | Na 79%, Zn 20% |
| 124.0 | 80.7 | A″ (∥ b) | 6.14 | 0.6 | 25 75 0 | Na 89% |
| 124.1 | 80.6 | A′ (⊥ b) | 6.24 | 0.7 | 75 25 0 | Na 89% |
| 135.5 | 73.8 | A′ (⊥ b) | 8.94 | 0.9 | 0 0 100 | Se 48%, As 32% |
| 137.6 | 72.7 | A′ (⊥ b) | 1.62 | 0.2 | 75 25 0 | Na 91% |
| 137.6 | 72.7 | A′ (⊥ b) | 14.2 | 1.5 | 75 25 0 | Na 91% |
| 137.6 | 72.7 | A″ (∥ b) | 6.47 | 0.7 | 25 75 0 | Na 91% |
| 137.7 | 72.6 | A″ (∥ b) | 9.40 | 1.0 | 25 75 0 | Na 91% |
| 141.7 | 70.6 | A′ (⊥ b) | 4.27 | 0.4 | 0 0 100 | Se 47%, As 34% |
| 144.5 | 69.2 | A′ (⊥ b) | 0.0503 | 0.0 | 1 0 99 | Se 45%, As 34%, Na 15% |
| 145.7 | 68.6 | A″ (∥ b) | 2.19 | 0.2 | 25 75 0 | Zn 50%, Se 49% |
| 145.7 | 68.6 | A′ (⊥ b) | 0.421 | 0.0 | 75 25 0 | Zn 50%, Se 49% |
| 145.7 | 68.6 | A′ (⊥ b) | 4.79 | 0.5 | 75 25 0 | Zn 50%, Se 49% |
| 145.8 | 68.6 | A″ (∥ b) | 2.92 | 0.3 | 25 75 0 | Zn 50%, Se 49% |
| 147.8 | 67.7 | A″ (∥ b) | 23.8 | 2.5 | 25 75 0 | Se 49%, Zn 48% |
| 147.8 | 67.7 | A′ (⊥ b) | 23.7 | 2.5 | 75 25 0 | Se 49%, Zn 48% |
| 148.7 | 67.3 | A″ (∥ b) | 59.0 | 6.2 | 25 75 0 | Se 49%, Zn 41% |
| 148.7 | 67.3 | A′ (⊥ b) | 63.9 | 6.7 | 75 25 0 | Se 49%, Zn 41% |
| 148.7 | 67.2 | A′ (⊥ b) | 50.2 | 5.2 | 75 25 0 | Se 49%, Zn 40% |
| 148.8 | 67.2 | A″ (∥ b) | 55.3 | 5.8 | 25 75 0 | Se 49%, Zn 41% |
| 152.2 | 65.7 | A′ (⊥ b) | 1.67 | 0.2 | 0 0 100 | Se 59%, As 31% |
| 154.3 | 64.8 | A′ (⊥ b) | 0.290 | 0.0 | 0 0 100 | Se 60%, As 31% |
| 155.9 | 64.1 | A″ (∥ b) | 36.0 | 3.8 | 25 75 0 | Se 50%, Zn 47% |
| 156.0 | 64.1 | A′ (⊥ b) | 36.1 | 3.8 | 75 25 0 | Se 50%, Zn 47% |
| 157.8 | 63.4 | A′ (⊥ b) | 3.75 | 0.4 | 0 0 100 | Se 62%, As 32% |
| 166.8 | 59.9 | A′ (⊥ b) | 193 | 20.2 | 0 0 100 | Na 79% |
| 199.1 | 50.2 | A′ (⊥ b) | 1.39 | 0.1 | 0 0 100 | Na 68%, Zn 23% |
| 204.6 | 48.9 | A′ (⊥ b) | 0 | 0.0 | 13 4 82 | Na 73%, Zn 22% |
| 205.3 | 48.7 | A′ (⊥ b) | 1.000 | 0.1 | 0 0 100 | Na 66%, Zn 25% |
| 208.6 | 47.9 | A′ (⊥ b) | 0.0428 | 0.0 | 0 0 100 | Na 80%, Se 18% |
| 209.0 | 47.8 | A′ (⊥ b) | 0.0012 | 0.0 | 5 2 93 | Na 80%, Se 19% |
| 219.4 | 45.6 | A′ (⊥ b) | 3.34 | 0.3 | 0 0 100 | Zn 48%, As 28%, Na 20%; stretches Zn–As |
| 229.1 | 43.6 | A′ (⊥ b) | 12.5 | 1.3 | 0 0 100 | Zn 48%, As 34%, Na 16%; stretches Zn–As |
| 233.2 | 42.9 | A′ (⊥ b) | 0.0008 | 0.0 | 0 0 100 | Zn 59%, As 36%; stretches Zn–As |
| 233.2 | 42.9 | A′ (⊥ b) | 0.0025 | 0.0 | 0 0 100 | Zn 58%, As 36%; stretches Zn–As |
| 235.4 | 42.5 | A′ (⊥ b) | 1.59 | 0.2 | 0 0 100 | Zn 47%, As 37%; stretches Zn–As |
| 238.3 | 42.0 | A′ (⊥ b) | 0 | 0.0 | 0 0 100 | Zn 43%, As 38%, Na 16%; stretches Zn–As |
| 260.7 | 38.4 | A″ (∥ b) | 23.6 | 2.5 | 25 75 0 | Zn 52%, As 48%; stretches Zn–As |
| 260.8 | 38.4 | A′ (⊥ b) | 23.5 | 2.5 | 75 25 0 | Zn 52%, As 48%; stretches Zn–As |
| 262.2 | 38.1 | A′ (⊥ b) | 22.7 | 2.4 | 75 25 0 | Zn 52%, As 48%; stretches Zn–As |
| 262.2 | 38.1 | A″ (∥ b) | 22.8 | 2.4 | 25 75 0 | Zn 52%, As 48%; stretches Zn–As |
| 262.2 | 38.1 | A′ (⊥ b) | 23.1 | 2.4 | 75 25 0 | Zn 52%, As 48%; stretches Zn–As |
| 262.2 | 38.1 | A″ (∥ b) | 23.1 | 2.4 | 25 75 0 | Zn 52%, As 48%; stretches Zn–As |
| 266.1 | 37.6 | A′ (⊥ b) | 27.1 | 2.8 | 75 25 0 | Zn 52%, As 48%; stretches Zn–As |
| 266.1 | 37.6 | A′ (⊥ b) | 22.0 | 2.3 | 75 25 0 | Zn 52%, As 48%; stretches Zn–As |
| 266.1 | 37.6 | A″ (∥ b) | 25.0 | 2.6 | 25 75 0 | Zn 52%, As 48%; stretches Zn–As |
| 266.2 | 37.6 | A″ (∥ b) | 24.4 | 2.6 | 25 75 0 | Zn 52%, As 48%; stretches Zn–As |
| 278.8 | 35.9 | A″ (∥ b) | 25.5 | 2.7 | 25 75 0 | Zn 52%, As 48%; stretches Zn–As |
| 278.8 | 35.9 | A′ (⊥ b) | 25.3 | 2.6 | 75 25 0 | Zn 52%, As 48%; stretches Zn–As |

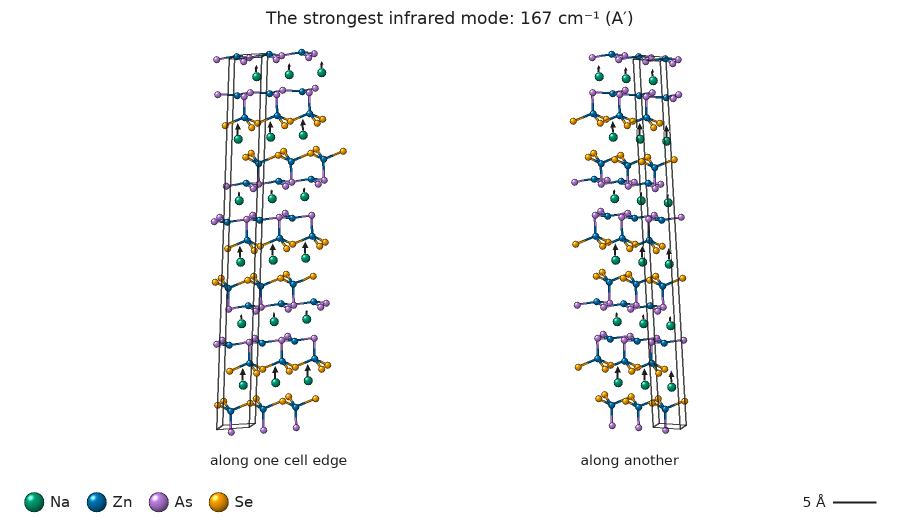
The strongest infrared mode of polymorph F2-1 of NaZn2AsSe, at 167 cm⁻¹ (A′). Its kinetic energy and motion: Na 79%. The arrows give the atoms' displacements, much enlarged and seen along two edges of the cell. Those under 15% of the largest are left out.

### The spectrum

A line's oscillator tensor is S(αβ) = 4π(e²/4πε₀) p(α) p(β)/V, with e²/4πε₀ = 14.400 eV Å and V = 635.15 Å³, times 521.47² to put it in cm⁻². With ε∞, from the permittivity's run, in the last row:

| cm⁻¹ | S xx | yy | zz | yz | xz | xy |
| --- | --- | --- | --- | --- | --- | --- |
| 12.9 | 0 | 0 | 0 | 0 | 0 | 0 |
| 12.9 | 0 | 0 | 0 | 0 | 0 | 0 |
| 14.8 | 0 | 0 | 0 | 0 | 0 | 0 |
| 14.8 | 0 | 0 | 0 | 0 | 0 | 0 |
| 25.8 | 0 | 0 | 0 | 0 | 0 | 0 |
| 25.8 | 0 | 0 | 0 | 0 | 0 | 0 |
| 26.0 | 0 | 0 | 6 | 0 | 0 | 0 |
| 26.2 | 0 | 0 | 7 | 0 | 0 | 0 |
| 28.5 | 0 | 0 | 0 | 0 | 0 | 0 |
| 28.5 | 0 | 0 | 0 | 0 | 0 | 0 |
| 37.4 | 0 | 0 | 0 | 0 | 0 | 0 |
| 37.4 | 0 | 0 | 0 | 0 | 0 | 0 |
| 41.9 | 2 | 7 | 0 | 0 | 0 | -4 |
| 41.9 | 9 | 3 | 0 | 0 | 0 | 5 |
| 47.8 | 0 | 0 | 79 | 0 | 0 | 0 |
| 48.4 | 0 | 0 | 0 | 0 | 0 | 0 |
| 49.0 | 0 | 0 | 0 | 0 | 0 | 0 |
| 49.0 | 0 | 0 | 0 | 0 | 0 | 0 |
| 50.1 | 2 | 5 | 0 | 0 | 0 | -3 |
| 50.1 | 5 | 2 | 0 | 0 | 0 | 3 |
| 55.5 | 1 | 2 | 0 | 0 | 0 | -1 |
| 55.5 | 1 | 0 | 0 | 0 | 0 | 1 |
| 56.4 | 1 | 0 | 0 | 0 | 0 | 1 |
| 56.4 | 0 | 1 | 0 | 0 | 0 | -1 |
| 57.5 | 0 | 0 | 71 | 0 | 0 | 0 |
| 58.4 | 1 | 0 | 0 | 0 | 0 | 1 |
| 58.4 | 0 | 1 | 0 | 0 | 0 | -1 |
| 63.3 | 0 | 0 | 12123 | -5 | -8 | 0 |
| 71.4 | 0 | 0 | 1 | 0 | 0 | 0 |
| 74.2 | 0 | 0 | 245 | 0 | 0 | 0 |
| 77.5 | 0 | 0 | 107 | 0 | 0 | 0 |
| 77.9 | 0 | 0 | 33 | 0 | 0 | 0 |
| 79.0 | 0 | 0 | 62 | 0 | 0 | 0 |
| 120.9 | 291 | 873 | 0 | 0 | 0 | -504 |
| 121.1 | 850 | 284 | 0 | -9 | -15 | 491 |
| 122.3 | 147 | 49 | 0 | 3 | 5 | 85 |
| 122.4 | 166 | 497 | 0 | 0 | 0 | -287 |
| 122.5 | 360 | 120 | 1 | -8 | -14 | 208 |
| 122.6 | 14 | 43 | 0 | 0 | 0 | -25 |
| 124.0 | 732 | 2197 | 0 | 0 | 0 | -1268 |
| 124.1 | 2226 | 742 | 5 | -61 | -106 | 1285 |
| 135.5 | 1 | 0 | 4262 | 35 | 60 | 0 |
| 137.6 | 578 | 193 | 0 | 1 | 2 | 334 |
| 137.6 | 5083 | 1694 | 0 | 0 | 1 | 2935 |
| 137.6 | 772 | 2314 | 0 | 0 | 0 | -1336 |
| 137.7 | 1121 | 3363 | 0 | 0 | 0 | -1942 |
| 141.7 | 0 | 0 | 2038 | 4 | 8 | 0 |
| 144.5 | 0 | 0 | 24 | -1 | -2 | 0 |
| 145.7 | 261 | 783 | 0 | 0 | 0 | -452 |
| 145.7 | 151 | 50 | 0 | -1 | -1 | 87 |
| 145.7 | 1713 | 571 | 0 | 4 | 7 | 989 |
| 145.8 | 348 | 1044 | 0 | 0 | 0 | -603 |
| 147.8 | 2843 | 8528 | 0 | 0 | 0 | -4924 |
| 147.8 | 8484 | 2828 | 0 | -6 | -10 | 4898 |
| 148.7 | 7029 | 21084 | 0 | 0 | 0 | -12174 |
| 148.7 | 22853 | 7618 | 0 | 57 | 99 | 13195 |
| 148.7 | 17948 | 5983 | 0 | -16 | -27 | 10363 |
| 148.8 | 6593 | 19778 | 0 | 0 | 0 | -11419 |
| 152.2 | 0 | 0 | 795 | 7 | 12 | 0 |
| 154.3 | 0 | 0 | 138 | -3 | -6 | 0 |
| 155.9 | 4290 | 12868 | 0 | 0 | 0 | -7430 |
| 156.0 | 12913 | 4305 | 0 | -18 | -32 | 7455 |
| 157.8 | 0 | 0 | 1789 | -7 | -13 | 0 |
| 166.8 | 0 | 0 | 92249 | 17 | 27 | 0 |
| 199.1 | 0 | 0 | 662 | -5 | -8 | 0 |
| 204.6 | 0 | 0 | 0 | 0 | 0 | 0 |
| 205.3 | 0 | 0 | 477 | 0 | 0 | 0 |
| 208.6 | 0 | 0 | 20 | 0 | -1 | 0 |
| 209.0 | 0 | 0 | 1 | 0 | 0 | 0 |
| 219.4 | 0 | 0 | 1594 | 0 | 0 | 0 |
| 229.1 | 0 | 0 | 5938 | 1 | 1 | 0 |
| 233.2 | 0 | 0 | 0 | 0 | 0 | 0 |
| 233.2 | 0 | 0 | 1 | 0 | 0 | 0 |
| 235.4 | 0 | 0 | 756 | 0 | -1 | 0 |
| 238.3 | 0 | 0 | 0 | 0 | 0 | 0 |
| 260.7 | 2818 | 8452 | 0 | 0 | 0 | -4880 |
| 260.8 | 8415 | 2805 | 0 | 2 | 3 | 4859 |
| 262.2 | 8128 | 2710 | 0 | 0 | 0 | 4693 |
| 262.2 | 2724 | 8170 | 0 | 0 | 0 | -4717 |
| 262.2 | 8244 | 2748 | 0 | 1 | 2 | 4760 |
| 262.2 | 2758 | 8274 | 0 | 0 | 0 | -4777 |
| 266.1 | 9693 | 3231 | 0 | 0 | 0 | 5596 |
| 266.1 | 7873 | 2625 | 0 | 1 | 2 | 4546 |
| 266.1 | 2976 | 8926 | 0 | 0 | 0 | -5154 |
| 266.2 | 2911 | 8734 | 0 | 0 | 0 | -5043 |
| 278.8 | 3034 | 9101 | 0 | 0 | 0 | -5255 |
| 278.8 | 9042 | 3014 | 0 | 1 | 2 | 5221 |
| ε∞ | 8.122 | 8.163 | 5.799 | 0.000 | 0.000 | -0.036 |

Each line is a damped oscillator, which adds S/(ω₀² − ω² − iγω) to ε∞. A harmonic calculation gives no γ, so for drawing and tabulating the curves it is set to 3 cm⁻¹ plus 2% of ω₀, which is a setting and not a result. The peaks' heights rest on that, and their areas don't. With the complex index N = √ε, the reflectivity at normal incidence is |(N − 1)/(N + 1)|² and the absorption coefficient is 4πω Im N, with ω in cm⁻¹. Where a line is strong enough for its longitudinal frequency to lie well above it compared with the damping, the real part of the permittivity along its polarisation is negative over much of the range between the two, so light of that polarisation is strongly reflected there (a reststrahlen band), with a peak reflectivity that depends on the assumed damping. The permittivity has off-diagonal entries, which mix the polarisations, so these curves from its diagonal are approximate.

| cm⁻¹ | ε xx (real, imaginary) | ε yy (real, imaginary) | ε zz (real, imaginary) | Reflectivity along x, y, z (%) | Mean absorption (cm⁻¹) |
| --- | --- | --- | --- | --- | --- |
| 4 | 13.63, 0.01 | 13.67, 0.01 | 12.94, 0.02 | 32.9 33.0 31.9 | 0.0665 |
| 8 | 13.64, 0.01 | 13.68, 0.01 | 12.99, 0.04 | 32.9 33.0 32.0 | 0.271 |
| 12 | 13.66, 0.02 | 13.70, 0.02 | 13.07, 0.06 | 33.0 33.0 32.1 | 0.642 |
| 16 | 13.68, 0.02 | 13.73, 0.02 | 13.19, 0.08 | 33.0 33.1 32.3 | 1.16 |
| 20 | 13.72, 0.03 | 13.76, 0.03 | 13.35, 0.11 | 33.0 33.1 32.5 | 1.95 |
| 24 | 13.76, 0.04 | 13.80, 0.04 | 13.59, 0.19 | 33.1 33.2 32.9 | 3.63 |
| 28 | 13.81, 0.05 | 13.85, 0.05 | 13.72, 0.24 | 33.2 33.2 33.1 | 5.17 |
| 32 | 13.87, 0.05 | 13.92, 0.05 | 14.11, 0.24 | 33.3 33.3 33.6 | 6.11 |
| 36 | 13.95, 0.06 | 13.99, 0.06 | 14.59, 0.31 | 33.4 33.4 34.2 | 8.64 |
| 40 | 14.04, 0.10 | 14.09, 0.10 | 15.24, 0.43 | 33.5 33.6 35.1 | 13.6 |
| 44 | 14.07, 0.11 | 14.12, 0.10 | 16.18, 0.67 | 33.5 33.6 36.2 | 20.6 |
| 48 | 14.19, 0.11 | 14.24, 0.11 | 17.26, 1.32 | 33.7 33.8 37.5 | 37.6 |
| 52 | 14.29, 0.12 | 14.33, 0.12 | 19.29, 1.71 | 33.8 33.9 39.7 | 49.0 |
| 56 | 14.42, 0.13 | 14.46, 0.13 | 23.37, 3.81 | 34.0 34.1 43.6 | 100 |
| 60 | 14.56, 0.13 | 14.60, 0.13 | 31.58, 13.42 | 34.2 34.2 50.9 | 302 |
| 64 | 14.73, 0.13 | 14.78, 0.13 | -1.87, 40.73 | 34.4 34.5 65.1 | 1247 |
| 68 | 14.92, 0.15 | 14.97, 0.15 | -5.32, 7.89 | 34.7 34.7 56.8 | 787 |
| 72 | 15.13, 0.17 | 15.18, 0.17 | 1.52, 3.10 | 34.9 35.0 17.1 | 310 |
| 76 | 15.37, 0.19 | 15.42, 0.19 | 4.04, 2.12 | 35.2 35.3 14.6 | 179 |
| 80 | 15.65, 0.22 | 15.70, 0.22 | 5.47, 1.26 | 35.6 35.6 16.8 | 109 |
| 84 | 15.96, 0.25 | 16.01, 0.25 | 6.85, 0.72 | 36.0 36.0 20.2 | 70.6 |
| 88 | 16.33, 0.29 | 16.38, 0.29 | 7.87, 0.54 | 36.4 36.5 22.6 | 62.0 |
| 92 | 16.75, 0.35 | 16.80, 0.35 | 8.67, 0.45 | 36.9 36.9 24.3 | 62.0 |
| 96 | 17.26, 0.41 | 17.31, 0.41 | 9.35, 0.41 | 37.5 37.5 25.7 | 66.8 |
| 100 | 17.87, 0.50 | 17.91, 0.50 | 9.96, 0.40 | 38.1 38.2 26.9 | 76.0 |
| 104 | 18.61, 0.62 | 18.66, 0.63 | 10.56, 0.41 | 38.9 39.0 28.0 | 90.4 |
| 108 | 19.56, 0.81 | 19.62, 0.82 | 11.16, 0.44 | 39.9 39.9 29.1 | 113 |
| 112 | 20.83, 1.15 | 20.89, 1.16 | 11.80, 0.49 | 41.1 41.1 30.2 | 152 |
| 116 | 22.66, 1.93 | 22.73, 1.95 | 12.52, 0.57 | 42.7 42.8 31.3 | 237 |
| 120 | 24.73, 4.70 | 24.77, 4.79 | 13.36, 0.71 | 44.7 44.8 32.6 | 525 |
| 124 | 22.29, 7.62 | 22.18, 7.61 | 14.41, 0.95 | 43.9 43.8 34.1 | 892 |
| 128 | 23.18, 4.48 | 23.22, 4.43 | 15.85, 1.48 | 43.6 43.6 35.9 | 593 |
| 132 | 28.32, 5.43 | 28.34, 5.40 | 17.82, 3.27 | 47.2 47.2 38.6 | 773 |
| 136 | 33.41, 12.35 | 33.48, 12.27 | 15.51, 6.84 | 51.4 51.4 38.0 | 1677 |
| 140 | 32.46, 15.16 | 32.47, 15.20 | 15.61, 4.78 | 51.8 51.8 36.9 | 1874 |
| 144 | 45.81, 27.72 | 45.78, 27.58 | 16.12, 3.95 | 58.9 58.9 37.0 | 2662 |
| 148 | 24.25, 75.95 | 24.76, 75.76 | 19.57, 3.64 | 69.7 69.6 40.4 | 6768 |
| 152 | -20.70, 39.44 | -20.72, 39.71 | 23.65, 5.56 | 73.7 73.7 44.2 | 7642 |
| 156 | -18.11, 28.77 | -18.16, 28.81 | 29.16, 8.98 | 72.3 72.3 48.5 | 7211 |
| 160 | -18.30, 11.55 | -18.29, 11.55 | 37.72, 17.09 | 79.5 79.5 54.2 | 6900 |
| 164 | -10.96, 5.18 | -10.94, 5.18 | 48.06, 49.59 | 79.2 79.1 64.1 | 6892 |
| 168 | -6.31, 2.99 | -6.28, 3.00 | -23.76, 76.59 | 74.6 74.4 76.9 | 8697 |
| 172 | -3.27, 1.98 | -3.23, 1.99 | -33.28, 23.82 | 64.1 63.8 82.9 | 7095 |
| 176 | -1.13, 1.43 | -1.09, 1.43 | -21.14, 9.41 | 41.1 40.3 84.7 | 5250 |
| 180 | 0.47, 1.09 | 0.51, 1.09 | -13.89, 4.89 | 9.1 8.7 84.8 | 3748 |
| 184 | 1.72, 0.87 | 1.76, 0.87 | -9.46, 3.00 | 4.0 4.1 83.8 | 2894 |
| 188 | 2.73, 0.72 | 2.77, 0.72 | -6.50, 2.06 | 6.9 7.0 81.5 | 2371 |
| 192 | 3.58, 0.61 | 3.62, 0.61 | -4.35, 1.58 | 9.9 10.0 76.7 | 1964 |
| 196 | 4.30, 0.54 | 4.34, 0.54 | -2.71, 1.44 | 12.4 12.6 65.5 | 1608 |
| 200 | 4.93, 0.49 | 4.98, 0.49 | -1.78, 1.46 | 14.5 14.7 52.7 | 1380 |
| 204 | 5.51, 0.45 | 5.55, 0.45 | -0.89, 1.24 | 16.3 16.4 38.3 | 1105 |
| 208 | 6.04, 0.43 | 6.08, 0.43 | -0.19, 1.03 | 17.8 18.0 22.0 | 837 |
| 212 | 6.54, 0.42 | 6.58, 0.42 | 0.72, 0.93 | 19.2 19.3 5.5 | 568 |
| 216 | 7.02, 0.43 | 7.07, 0.43 | 1.61, 1.25 | 20.5 20.6 5.8 | 563 |
| 220 | 7.51, 0.44 | 7.56, 0.44 | 1.77, 1.84 | 21.7 21.8 9.5 | 727 |
| 224 | 8.01, 0.48 | 8.06, 0.48 | 2.31, 1.95 | 22.9 23.0 10.4 | 717 |
| 228 | 8.55, 0.53 | 8.60, 0.53 | 2.11, 3.65 | 24.1 24.2 18.9 | 1155 |
| 232 | 9.14, 0.62 | 9.19, 0.62 | -0.02, 2.70 | 25.4 25.5 23.1 | 1333 |
| 236 | 9.82, 0.75 | 9.88, 0.76 | 0.24, 1.45 | 26.7 26.8 14.4 | 1012 |
| 240 | 10.65, 0.97 | 10.71, 0.97 | 0.76, 0.75 | 28.3 28.4 3.9 | 692 |
| 244 | 11.71, 1.33 | 11.77, 1.33 | 1.29, 0.46 | 30.2 30.3 1.4 | 600 |
| 248 | 13.15, 2.00 | 13.21, 2.01 | 1.70, 0.33 | 32.6 32.7 2.1 | 702 |
| 252 | 15.23, 3.44 | 15.29, 3.45 | 2.03, 0.26 | 35.8 35.9 3.2 | 1019 |
| 256 | 18.04, 7.17 | 18.11, 7.19 | 2.29, 0.21 | 40.5 40.5 4.3 | 1851 |
| 260 | 17.31, 16.68 | 17.35, 16.71 | 2.52, 0.18 | 46.7 46.8 5.2 | 4058 |
| 264 | 5.64, 20.54 | 5.70, 20.57 | 2.71, 0.15 | 50.5 50.5 6.0 | 6239 |
| 268 | -2.86, 14.16 | -2.83, 14.21 | 2.89, 0.14 | 52.5 52.5 6.7 | 6651 |
| 272 | -1.51, 7.15 | -1.49, 7.18 | 3.04, 0.12 | 41.9 41.8 7.4 | 4826 |
| 276 | 0.99, 6.39 | 1.01, 6.43 | 3.18, 0.11 | 31.8 31.9 7.9 | 3865 |
| 280 | -0.92, 6.32 | -0.91, 6.33 | 3.31, 0.10 | 38.2 38.2 8.4 | 4516 |
| 284 | -0.86, 3.12 | -0.84, 3.12 | 3.42, 0.09 | 32.1 31.8 8.9 | 3430 |
| 288 | 0.54, 1.68 | 0.56, 1.68 | 3.53, 0.08 | 12.6 12.4 9.3 | 1907 |
| 292 | 1.62, 1.07 | 1.65, 1.07 | 3.62, 0.08 | 4.8 4.9 9.7 | 998 |
| 296 | 2.42, 0.75 | 2.45, 0.75 | 3.71, 0.07 | 5.8 5.9 10.0 | 614 |
| 300 | 3.02, 0.57 | 3.05, 0.57 | 3.80, 0.06 | 7.7 7.8 10.4 | 428 |
| 304 | 3.50, 0.45 | 3.53, 0.45 | 3.87, 0.06 | 9.4 9.5 10.6 | 322 |
| 308 | 3.89, 0.36 | 3.92, 0.36 | 3.95, 0.06 | 10.8 10.9 10.9 | 255 |
| 312 | 4.21, 0.30 | 4.24, 0.30 | 4.02, 0.05 | 11.9 12.1 11.2 | 209 |
| 316 | 4.48, 0.26 | 4.52, 0.26 | 4.08, 0.05 | 12.9 13.0 11.4 | 176 |
| 320 | 4.72, 0.22 | 4.75, 0.22 | 4.14, 0.05 | 13.7 13.8 11.6 | 151 |
| 324 | 4.92, 0.19 | 4.96, 0.19 | 4.20, 0.04 | 14.4 14.5 11.8 | 132 |
| 328 | 5.10, 0.17 | 5.14, 0.17 | 4.25, 0.04 | 14.9 15.1 12.0 | 117 |
| 332 | 5.26, 0.15 | 5.30, 0.15 | 4.30, 0.04 | 15.5 15.6 12.2 | 104 |

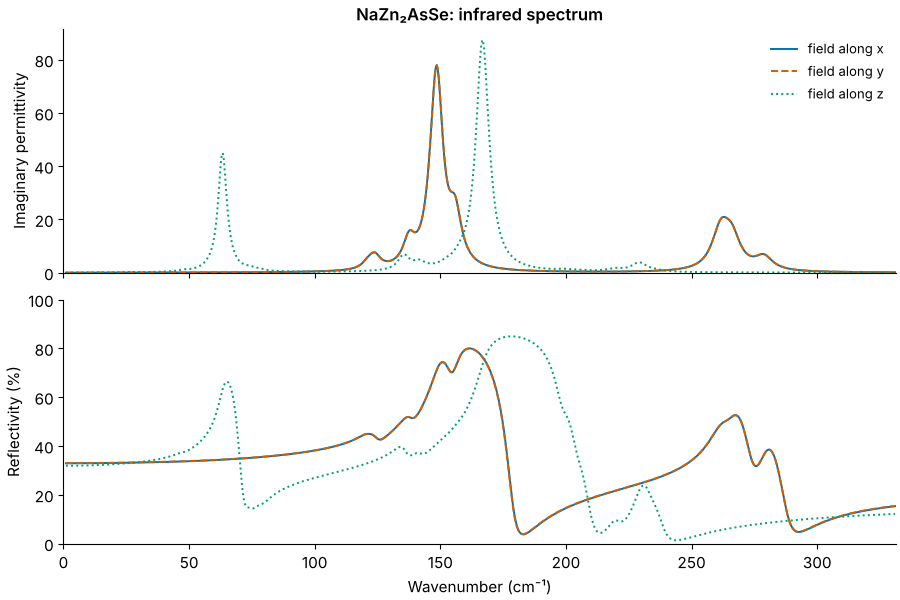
The imaginary permittivity (top) and the reflectivity at normal incidence (bottom) of polymorph F2-1 of NaZn2AsSe, for light polarised along each Cartesian axis. Each line has an assumed width of 3 cm⁻¹ plus 2% of its frequency.

Without damping, the widest bands of negative permittivity are 156–179 cm⁻¹ along x and y; 167–198 cm⁻¹ along z.

### Error bars

The whole strength is 957 ± 22 km/mol per formula unit. Worked out again, it changes by 21.4 with the Born charges raised by the program's estimate of their error.

The error bars are numerical, and rounded up. They leave out the functional's own error, which is usually the larger, and all effects of temperature.

### Limits

Widths are assumed. Overtones, combinations, free carriers and the shifts that a powder's grains cause are left out.

## Phonon polaritons: polymorph F2-1 of NaZn2AsSe

The modes are from r²SCAN+rVV10, and the response to a field from r²SCAN, in our DFT code.

Light and a polar vibration of the same frequency mix into a phonon polariton. Its wave vector is k = 2πν√ε(ν), where ε(ν) is ε∞ plus each mode's S/(ν₀² − ν²). The strengths S follow from the Born charges and the modes, and are printed in the log of the infrared spectrum.

With ε∞ of 8.122, 8.163 and 5.799 along x, y and z, and without damping, these give the following. A dash marks a negative permittivity, at which no wave travels. Only the diagonal is used, which is approximate in a crystal of this low symmetry.

| cm⁻¹ | ε xx | ε yy | ε zz | k/2π along x, y, z's fields (cm⁻¹) |
| --- | --- | --- | --- | --- |
| 5.4 | 13.63 | 13.67 | 12.95 | 20 20 19 |
| 10.4 | 13.65 | 13.69 | 13.03 | 38 38 38 |
| 15.4 | 13.68 | 13.72 | 13.17 | 57 57 56 |
| 20.4 | 13.72 | 13.76 | 13.38 | 76 76 75 |
| 25.4 | 13.79 | 13.83 | 13.96 | 94 94 95 |
| 30.4 | 13.84 | 13.89 | 13.94 | 113 113 114 |
| 35.4 | 13.94 | 13.98 | 14.52 | 132 132 135 |
| 40.4 | 14.10 | 14.14 | 15.35 | 152 152 158 |
| 45.4 | 14.11 | 14.15 | 16.81 | 171 171 186 |
| 50.4 | 14.07 | 14.12 | 18.31 | 189 189 216 |
| 55.4 | 14.65 | 14.74 | 23.47 | 212 213 268 |
| 60.4 | 14.57 | 14.62 | 43.62 | 231 231 399 |
| 65.4 | 14.80 | 14.84 | -35.05 | 252 252 – |
| 70.4 | 15.05 | 15.09 | -1.64 | 273 274 – |
| 75.4 | 15.34 | 15.39 | 2.66 | 295 296 123 |
| 80.4 | 15.69 | 15.73 | 5.16 | 318 319 183 |
| 85.4 | 16.10 | 16.14 | 7.18 | 343 343 229 |
| 90.4 | 16.59 | 16.64 | 8.35 | 368 369 261 |
| 95.4 | 17.20 | 17.25 | 9.24 | 396 396 290 |
| 100.4 | 17.96 | 18.01 | 10.02 | 426 426 318 |
| 105.4 | 18.97 | 19.02 | 10.77 | 459 460 346 |
| 110.4 | 20.39 | 20.45 | 11.56 | 499 499 375 |
| 115.4 | 22.74 | 22.82 | 12.44 | 550 551 407 |
| 120.4 | 33.97 | 35.00 | 13.52 | 702 712 443 |
| 125.4 | 13.50 | 14.06 | 15.00 | 461 470 486 |
| 130.4 | 26.57 | 26.61 | 17.84 | 672 673 551 |
| 135.4 | 41.91 | 41.72 | 298.01 | 877 875 2337 |
| 140.4 | 32.05 | 31.89 | 19.88 | 795 793 626 |
| 145.4 | 107.53 | 105.81 | 16.58 | 1508 1496 592 |
| 150.4 | -107.00 | -108.91 | 23.68 | – – 732 |
| 155.4 | 75.20 | 75.35 | 30.50 | 1348 1349 858 |
| 160.4 | -22.67 | -22.65 | 45.98 | – – 1088 |
| 165.4 | -10.09 | -10.06 | 198.42 | – – 2330 |
| 170.4 | -4.73 | -4.69 | -72.05 | – – – |
| 175.4 | -1.59 | -1.56 | -26.58 | – – – |
| 180.4 | 0.50 | 0.54 | -14.45 | 128 133 – |
| 185.4 | 2.03 | 2.07 | -8.74 | 264 267 – |
| 190.4 | 3.21 | 3.25 | -5.33 | 341 343 – |
| 195.4 | 4.17 | 4.21 | -2.81 | 399 401 – |
| 200.4 | 4.98 | 5.02 | -2.77 | 447 449 – |
| 205.4 | 5.69 | 5.73 | -14.72 | 490 492 – |
| 210.4 | 6.34 | 6.38 | 0.29 | 530 532 113 |
| 215.4 | 6.96 | 7.00 | 1.93 | 568 570 299 |
| 220.4 | 7.57 | 7.62 | -1.49 | 607 608 – |
| 225.4 | 8.22 | 8.27 | 4.16 | 646 648 460 |
| 230.4 | 8.94 | 8.99 | -8.68 | 689 691 – |
| 235.4 | 9.79 | 9.84 | -277.41 | 737 739 – |
| 240.4 | 10.89 | 10.95 | 0.56 | 793 795 181 |
| 245.4 | 12.47 | 12.53 | 1.38 | 867 869 288 |
| 250.4 | 15.15 | 15.21 | 1.87 | 975 977 343 |
| 255.4 | 21.29 | 21.38 | 2.24 | 1178 1181 382 |
| 260.4 | 101.72 | 107.49 | 2.53 | 2626 2700 414 |
| 265.4 | 50.07 | 49.51 | 2.77 | 1878 1867 442 |
| 270.4 | -8.62 | -8.63 | 2.97 | – – 466 |
| 275.4 | 3.54 | 3.61 | 3.15 | 518 523 489 |
| 280.4 | -13.32 | -13.21 | 3.31 | – – 510 |
| 285.4 | -1.52 | -1.50 | 3.45 | – – 530 |
| 290.4 | 0.90 | 0.93 | 3.58 | 276 280 550 |
| 295.4 | 2.17 | 2.20 | 3.70 | 435 438 568 |
| 300.4 | 3.00 | 3.03 | 3.80 | 520 523 586 |
| 305.4 | 3.59 | 3.63 | 3.90 | 579 582 603 |
| 310.4 | 4.05 | 4.09 | 3.99 | 625 627 620 |
| 315.4 | 4.42 | 4.45 | 4.07 | 663 666 636 |
| 320.4 | 4.72 | 4.76 | 4.14 | 696 699 652 |
| 325.4 | 4.97 | 5.01 | 4.21 | 726 728 668 |
| 330.4 | 5.19 | 5.23 | 4.28 | 753 755 683 |
| 335.4 | 5.38 | 5.42 | 4.34 | 778 781 699 |
| 340.4 | 5.55 | 5.58 | 4.40 | 802 804 714 |
| 345.4 | 5.69 | 5.73 | 4.45 | 824 827 729 |
| 350.4 | 5.82 | 5.86 | 4.50 | 846 848 743 |
| 355.4 | 5.94 | 5.98 | 4.55 | 866 869 758 |
| 360.4 | 6.05 | 6.09 | 4.59 | 886 889 772 |

Where some of the whole tensor's principal values are negative and others positive the crystal is hyperbolic, and guides light on cones. These are the ranges over which the number of negative values stays the same, leaving out those narrower than 3 cm⁻¹:

| From (cm⁻¹) | To (cm⁻¹) | Signs |
| --- | --- | --- |
| 63 | 71 | one principal value negative |
| 149 | 152 | two negative |
| 158 | 167 | two negative |
| 167 | 179 | all three negative |
| 179 | 198 | one principal value negative |
| 199 | 204 | one principal value negative |
| 205 | 208 | one principal value negative |
| 229 | 234 | one principal value negative |
| 266 | 274 | two negative |
| 279 | 288 | two negative |

A flat face binds a surface polariton near where ε rises through −1, and a small sphere resonates where it rises through −2. Taking each axis as if it were isotropic, and leaving out crossings that lie within 1 cm⁻¹ of a mode with strength along that axis:

| Axis | ε = −1 (cm⁻¹) | ε = −2 (cm⁻¹) |
| --- | --- | --- |
| x | 154, 177, 264, 273, 286 | 154, 175, 264, 273, 285 |
| y | 154, 177, 264, 273, 286 | 154, 175, 264, 273, 285 |
| z | 198, 203, 207, 221, 237 | 70, 197, 201 |

With a break of under 0.5 cm⁻¹ taken as none, the widest band in which ε is under −1 is 156.0–176.6 cm⁻¹ along x, 156.0–176.6 cm⁻¹ along y and 166.8–197.9 cm⁻¹ along z. Such a band can end within 1 cm⁻¹ of a mode, and so at a crossing that the table leaves out.

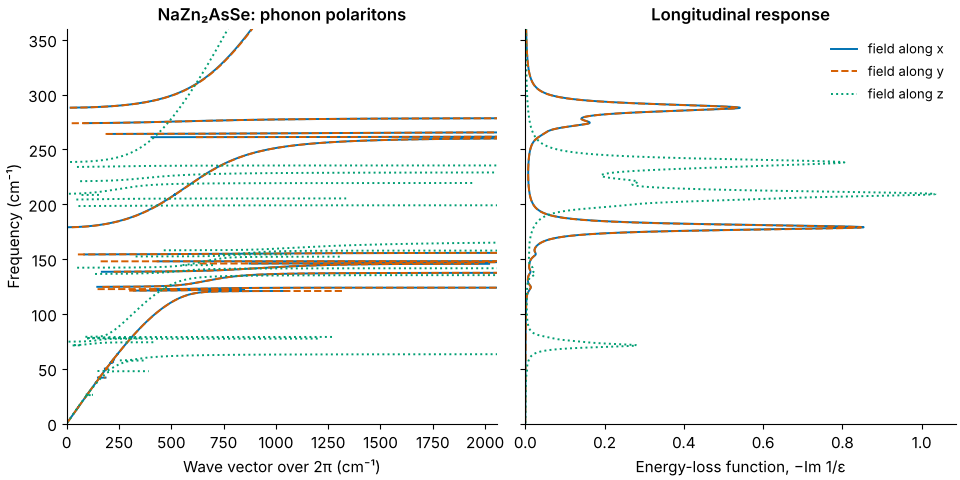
Left: the dispersion of light in polymorph F2-1 of NaZn2AsSe, without damping, for a field along each Cartesian axis. No wave travels where a curve is missing. Right: the energy-loss function with the assumed widths, which peaks at the longitudinal frequencies.

The widest ranges over which it is hyperbolic without a break, on a grid with steps of 0.06 cm⁻¹, are 179–198, 279–288 and 158–167 cm⁻¹.

## Thermal expansion and heat capacity of polymorph F2-1

The phonons here are calculated in the learned interatomic potential that was used for the structure search.

A harmonic crystal doesn't expand. A real one does because its frequencies change with strain, so that straining it can lower the phonons' free energy at the cost of some elastic energy. Two routes are taken. The first expands to first order about the static structure, which gives every direction. The second finds the least of the free energy over several volumes, which also gives the bulk modulus against temperature, but it keeps the static shape of the cell at each volume. Neither includes the change of frequency that the phonons' own amplitudes bring.

### Polymorph F2-1

The structure (Cm, 30 atoms) was taken from DFT and relaxed again in the learned potential, since phonons need a structure at rest in the forces that are used. Its volume went from 21.122 to 21.367 Å³ per atom, a change of 1.2%, and the furthest that an atom moved within the cell was 0.034 Å. The conventional cell is then a = 7.110, b = 4.105 and c = 43.992 Å, with α = 90.0°, β = 93.1° and γ = 90.0°.

The force constants come from moving each of the 30 atoms of the primitive cell by ±0.02 Å along three axes, in a supercell of 630 atoms whose shortest repeat is 18.8 Å. On a mesh of 20×20×2 wave vectors, which avoids Γ, the frequencies reach 8.68 THz and average 4.29 THz. The lowest is 0.19 THz, so none is imaginary.

The mesh's modes are spread as follows, per atom of the crystal. Each mode is divided among the elements by their shares of its kinetic energy.

| Frequency (THz) | All | Na | Zn | As | Se |
| --- | --- | --- | --- | --- | --- |
| 0.00 to 0.29 | 0.0004 | 0.0000 | 0.0002 | 0.0001 | 0.0001 |
| 0.29 to 0.58 | 0.0033 | 0.0002 | 0.0014 | 0.0008 | 0.0009 |
| 0.58 to 0.87 | 0.0094 | 0.0006 | 0.0041 | 0.0022 | 0.0025 |
| 0.87 to 1.16 | 0.0221 | 0.0013 | 0.0102 | 0.0051 | 0.0054 |
| 1.16 to 1.45 | 0.1178 | 0.0053 | 0.0843 | 0.0122 | 0.0160 |
| 1.45 to 1.74 | 0.1519 | 0.0052 | 0.0941 | 0.0244 | 0.0281 |
| 1.74 to 2.02 | 0.1607 | 0.0058 | 0.0756 | 0.0414 | 0.0380 |
| 2.02 to 2.31 | 0.1593 | 0.0053 | 0.0793 | 0.0420 | 0.0327 |
| 2.31 to 2.60 | 0.1417 | 0.0044 | 0.0874 | 0.0236 | 0.0264 |
| 2.60 to 2.89 | 0.1214 | 0.0091 | 0.0619 | 0.0183 | 0.0322 |
| 2.89 to 3.18 | 0.1219 | 0.0080 | 0.0622 | 0.0185 | 0.0332 |
| 3.18 to 3.47 | 0.0292 | 0.0021 | 0.0168 | 0.0073 | 0.0029 |
| 3.47 to 3.76 | 0.1517 | 0.1118 | 0.0236 | 0.0070 | 0.0092 |
| 3.76 to 4.05 | 0.1280 | 0.0802 | 0.0161 | 0.0110 | 0.0207 |
| 4.05 to 4.34 | 0.2262 | 0.1346 | 0.0332 | 0.0148 | 0.0437 |
| 4.34 to 4.63 | 0.2507 | 0.0766 | 0.0640 | 0.0131 | 0.0971 |
| 4.63 to 4.92 | 0.2033 | 0.0526 | 0.0536 | 0.0145 | 0.0826 |
| 4.92 to 5.21 | 0.1507 | 0.0340 | 0.0587 | 0.0202 | 0.0379 |
| 5.21 to 5.50 | 0.1577 | 0.0287 | 0.0599 | 0.0182 | 0.0509 |
| 5.50 to 5.78 | 0.0808 | 0.0142 | 0.0304 | 0.0122 | 0.0240 |
| 5.78 to 6.07 | 0.0287 | 0.0055 | 0.0114 | 0.0069 | 0.0048 |
| 6.07 to 6.36 | 0.0856 | 0.0048 | 0.0381 | 0.0395 | 0.0032 |
| 6.36 to 6.65 | 0.0810 | 0.0047 | 0.0351 | 0.0361 | 0.0051 |
| 6.65 to 6.94 | 0.0223 | 0.0010 | 0.0123 | 0.0082 | 0.0008 |
| 6.94 to 7.23 | 0.0285 | 0.0006 | 0.0153 | 0.0123 | 0.0003 |
| 7.23 to 7.52 | 0.0429 | 0.0007 | 0.0216 | 0.0203 | 0.0003 |
| 7.52 to 7.81 | 0.0488 | 0.0005 | 0.0239 | 0.0241 | 0.0002 |
| 7.81 to 8.10 | 0.1267 | 0.0008 | 0.0593 | 0.0664 | 0.0002 |
| 8.10 to 8.39 | 0.1103 | 0.0010 | 0.0493 | 0.0596 | 0.0004 |
| 8.39 to 8.68 | 0.0368 | 0.0002 | 0.0167 | 0.0198 | 0.0001 |

#### Heat capacity and entropy

With x = hν/kT, a mode adds k·x²eˣ/(eˣ − 1)² to the heat capacity, k[x/(eˣ − 1) − ln(1 − e⁻ˣ)] to the entropy, and hν/2 + kT ln(1 − e⁻ˣ) to the free energy. These are averaged over the mesh, and given per atom. The mean square frequency is 22.42 THz², which corresponds to a Debye temperature of (h/k)·√(5⟨ν²⟩/3) = 293 K.

| T (K) | Free energy (meV) | Energy (meV) | Entropy (k) | Cv (k) | Cv (J/(g K)) |
| --- | --- | --- | --- | --- | --- |
| 0 | 26.64 | 26.64 | 0.0000 | 0.0000 | 0.0000 |
| 30 | 26.49 | 27.05 | 0.2174 | 0.5081 | 0.0687 |
| 40 | 26.22 | 27.62 | 0.4055 | 0.8149 | 0.1101 |
| 50 | 25.78 | 28.45 | 0.6195 | 1.1108 | 0.1501 |
| 75 | 23.83 | 31.53 | 1.1907 | 1.7101 | 0.2311 |
| 100 | 20.67 | 35.67 | 1.7409 | 2.1042 | 0.2844 |
| 125 | 16.37 | 40.49 | 2.2396 | 2.3562 | 0.3184 |
| 150 | 11.05 | 45.76 | 2.6847 | 2.5207 | 0.3406 |
| 200 | −2.20 | 57.07 | 3.4390 | 2.7095 | 0.3661 |
| 250 | −18.38 | 68.98 | 4.0552 | 2.8072 | 0.3793 |
| 300 | −37.00 | 81.21 | 4.5724 | 2.8633 | 0.3869 |
| 350 | −57.68 | 93.62 | 5.0166 | 2.8983 | 0.3917 |
| 400 | −80.15 | 106.16 | 5.4052 | 2.9215 | 0.3948 |
| 450 | −104.20 | 118.79 | 5.7503 | 2.9376 | 0.3970 |
| 500 | −129.65 | 131.47 | 6.0604 | 2.9493 | 0.3985 |
| 600 | −184.27 | 156.96 | 6.5996 | 2.9646 | 0.4006 |
| 700 | −243.16 | 182.55 | 7.0574 | 2.9739 | 0.4019 |
| 800 | −305.73 | 208.20 | 7.4549 | 2.9800 | 0.4027 |
| 900 | −371.51 | 233.90 | 7.8061 | 2.9841 | 0.4033 |
| 1000 | −440.16 | 259.63 | 8.1207 | 2.9871 | 0.4037 |

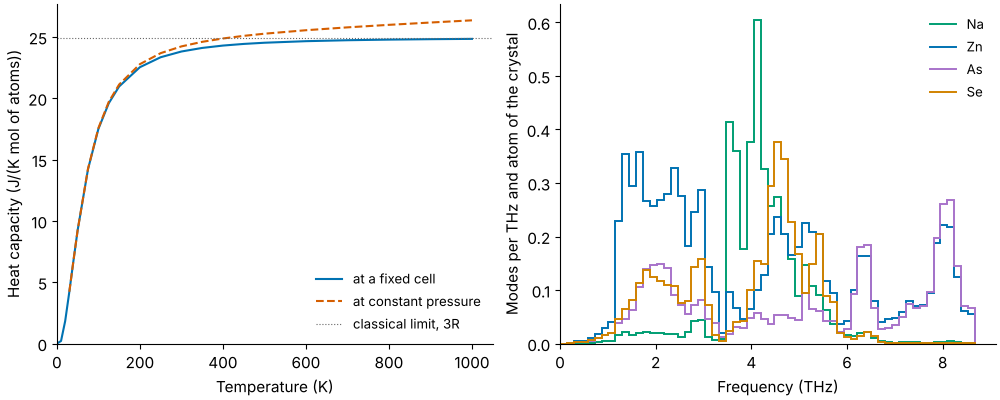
The lattice's heat capacity in F2-1 (left), and the density of the phonons from which it comes, divided among the elements by their shares of each mode's kinetic energy (right).

#### Stiffness

The cell was strained by ±0.6% in each of the six Voigt directions, with shears as engineering strains, and its atoms were relaxed each time. x, y and z are the Cartesian axes in which the conventional cell's unit vectors are a = (0.000, 1.000, 0.000), b = (1.000, 0.000, 0.000), c = (0.000, −0.054, −0.999). Stresses are in GPa, and positive in tension.

| Strain | xx | yy | zz | yz | xz | xy | Energy (meV/atom) | Largest shift (Å) |
| --- | --- | --- | --- | --- | --- | --- | --- | --- |
| +xx | 0.687 | 0.236 | 0.098 | −0.014 | 0.000 | 0.000 | 0.278 | 0.009 |
| −xx | −0.709 | −0.244 | −0.101 | 0.015 | 0.000 | 0.000 | 0.284 | 0.010 |
| +yy | 0.234 | 0.689 | 0.098 | 0.013 | 0.000 | 0.000 | 0.279 | 0.009 |
| −yy | −0.246 | −0.707 | −0.101 | −0.016 | 0.000 | 0.000 | 0.284 | 0.010 |
| +zz | 0.096 | 0.096 | 0.342 | 0.000 | 0.000 | 0.000 | 0.140 | 0.009 |
| −zz | −0.103 | −0.103 | −0.353 | 0.000 | 0.000 | 0.000 | 0.142 | 0.009 |
| +yz | −0.015 | 0.014 | −0.002 | 0.094 | 0.000 | 0.000 | 0.038 | 0.019 |
| −yz | 0.015 | −0.016 | −0.002 | −0.094 | 0.000 | 0.000 | 0.038 | 0.019 |
| +xz | −0.001 | 0.000 | −0.002 | 0.000 | 0.094 | −0.015 | 0.038 | 0.019 |
| −xz | −0.001 | 0.000 | −0.002 | 0.000 | −0.094 | 0.015 | 0.038 | 0.019 |
| +xy | 0.000 | −0.002 | 0.000 | 0.000 | −0.014 | 0.229 | 0.094 | 0.008 |
| −xy | 0.000 | −0.002 | 0.000 | 0.000 | 0.014 | −0.229 | 0.094 | 0.008 |

Each column of the stiffness is the difference between two such stresses over 0.012. So C₁₁ = (0.687 − (−0.709))/0.012 = 116.3 GPa. Making the matrix symmetric and giving it the relaxed structure's symmetry changes no entry by more than 0.1 GPa.

| C (GPa) | xx | yy | zz | yz | xz | xy |
| --- | --- | --- | --- | --- | --- | --- |
| xx | 116.3 | 40.0 | 16.6 | −2.4 | 0.0 | 0.0 |
| yy | 40.0 | 116.3 | 16.6 | 2.5 | 0.0 | 0.0 |
| zz | 16.6 | 16.6 | 57.9 | 0.0 | 0.0 | 0.0 |
| yz | −2.4 | 2.5 | 0.0 | 15.7 | 0.0 | 0.0 |
| xz | 0.0 | 0.0 | 0.0 | 0.0 | 15.7 | −2.4 |
| xy | 0.0 | 0.0 | 0.0 | 0.0 | −2.4 | 38.2 |

Its least eigenvalue is 15.4 GPa, so it resists every strain. Its inverse is the compliance S, and one over the sum of S's upper left nine entries is the static bulk modulus under even pressure, 41.3 GPa.

#### Grüneisen parameters

The force constants were calculated again in each of the twelve strained cells. A mode with eigenvector e and angular frequency ω then has γᵢ = −⟨e|∂D/∂εᵢ|e⟩/(2ω²) = −∂ln ω/∂εᵢ, where D is the dynamical matrix, and its volume parameter is the mean of γ along x, y and z. The optical modes at Γ are these. Each tensor is given the relaxed structure's symmetry, since a supercell can have less. Modes within 0.005 THz share their mean. No separate long-range electric term is added to the phonons, so the splitting of longitudinal from transverse optical modes is missing at Γ and rough near it.

| Mode | THz | Mostly | γ xx | γ yy | γ zz | γ volume |
| --- | --- | --- | --- | --- | --- | --- |
| 4 | 0.39 | Zn 43% | 1.70 | 1.70 | 2.87 | 2.09 |
| 5 | 0.39 | Zn 43% | 1.70 | 1.70 | 2.87 | 2.09 |
| 6 | 0.44 | Zn 43% | 0.81 | 0.81 | 3.35 | 1.66 |
| 7 | 0.45 | Zn 43% | 0.81 | 0.81 | 3.35 | 1.66 |
| 8 | 0.76 | Zn 45% | 0.93 | 0.93 | 1.34 | 1.07 |
| 9 | 0.77 | Zn 45% | 1.59 | 1.59 | 3.38 | 2.19 |
| 10 | 0.77 | Zn 45% | 1.59 | 1.59 | 3.38 | 2.19 |
| 11 | 0.78 | Zn 45% | 1.02 | 1.02 | 2.50 | 1.51 |
| 12 | 0.86 | Zn 44% | 0.90 | 0.90 | 3.44 | 1.75 |
| 13 | 0.86 | Zn 44% | 0.90 | 0.90 | 3.44 | 1.75 |
| 14 | 1.10 | Zn 47% | 1.58 | 1.58 | 4.55 | 2.57 |
| 15 | 1.10 | Zn 47% | 1.58 | 1.58 | 4.55 | 2.57 |
| 16 | 1.35 | Zn 39% | −0.11 | −0.11 | 0.39 | 0.05 |
| 17 | 1.35 | Zn 39% | −0.11 | −0.11 | 0.39 | 0.05 |
| 18 | 1.42 | Zn 52% | 1.43 | 1.43 | 2.75 | 1.87 |
| 19 | 1.43 | Zn 51% | 1.35 | 1.35 | 2.55 | 1.75 |
| 20 | 1.53 | Zn 44% | 0.47 | 0.47 | 1.44 | 0.79 |
| 21 | 1.53 | Zn 44% | 0.47 | 0.47 | 1.44 | 0.79 |
| 22 | 1.57 | Zn 43% | 0.45 | 0.45 | 1.71 | 0.87 |
| 23 | 1.57 | Zn 43% | 0.45 | 0.45 | 1.71 | 0.87 |
| 24 | 1.71 | Zn 59% | 1.29 | 1.29 | 2.71 | 1.76 |
| 25 | 1.74 | Zn 46% | 0.44 | 0.44 | 1.70 | 0.86 |
| 26 | 1.74 | Zn 46% | 0.44 | 0.44 | 1.70 | 0.86 |
| 27 | 1.77 | Zn 45% | 0.47 | 0.47 | 1.80 | 0.91 |
| 28 | 1.77 | Zn 45% | 0.47 | 0.47 | 1.80 | 0.91 |
| 29 | 1.83 | Zn 46% | 0.48 | 0.48 | 1.80 | 0.92 |
| 30 | 1.83 | Zn 46% | 0.48 | 0.48 | 1.80 | 0.92 |
| 31 | 2.05 | Zn 81% | 1.82 | 1.82 | 0.61 | 1.42 |
| 32 | 2.33 | Zn 87% | 0.29 | 0.29 | 1.09 | 0.56 |
| 33 | 2.37 | Zn 84% | 1.19 | 1.19 | 2.16 | 1.52 |
| 34 | 2.46 | Zn 80% | 1.76 | 1.76 | 2.33 | 1.95 |
| 35 | 2.50 | Zn 79% | 0.30 | 0.30 | 1.20 | 0.60 |
| 36 | 2.59 | Zn 88% | 1.78 | 1.78 | 1.30 | 1.62 |
| 37 | 3.54 | Na 88% | 2.03 | 2.03 | 4.49 | 2.85 |
| 38 | 3.54 | Na 88% | 2.03 | 2.03 | 4.49 | 2.85 |
| 39 | 3.58 | Na 86% | 1.97 | 1.97 | 4.44 | 2.79 |
| 40 | 3.58 | Na 86% | 1.97 | 1.97 | 4.44 | 2.79 |
| 41 | 3.61 | Na 85% | 2.02 | 2.02 | 4.30 | 2.78 |
| 42 | 3.61 | Na 85% | 2.02 | 2.02 | 4.30 | 2.78 |
| 43 | 3.64 | Na 89% | 1.84 | 1.84 | 4.08 | 2.58 |
| 44 | 3.64 | Na 89% | 1.84 | 1.84 | 4.08 | 2.58 |
| 45 | 4.04 | Se 46% | 0.84 | 0.84 | 0.70 | 0.79 |
| 46 | 4.06 | Na 90% | 1.55 | 1.55 | 4.42 | 2.50 |
| 47 | 4.07 | Na 90% | 1.55 | 1.55 | 4.42 | 2.50 |
| 48 | 4.07 | Na 90% | 1.42 | 1.42 | 4.27 | 2.37 |
| 49 | 4.07 | Na 90% | 1.42 | 1.42 | 4.27 | 2.37 |
| 50 | 4.22 | Se 46% | 0.97 | 0.97 | 0.84 | 0.93 |
| 51 | 4.32 | Se 46% | 1.04 | 1.04 | 0.79 | 0.96 |
| 52 | 4.41 | Zn 52% | 2.35 | 2.35 | 0.71 | 1.80 |
| 53 | 4.41 | Zn 52% | 2.35 | 2.35 | 0.71 | 1.80 |
| 54 | 4.43 | Zn 51% | 2.37 | 2.37 | 0.84 | 1.86 |
| 55 | 4.43 | Zn 50% | 2.37 | 2.37 | 0.84 | 1.86 |
| 56 | 4.46 | Se 48% | 2.41 | 2.41 | 1.07 | 1.97 |
| 57 | 4.46 | Se 48% | 2.41 | 2.41 | 1.07 | 1.97 |
| 58 | 4.50 | Zn 52% | 2.32 | 2.32 | 0.93 | 1.86 |
| 59 | 4.51 | Zn 52% | 2.32 | 2.32 | 0.93 | 1.86 |
| 60 | 4.51 | Zn 49% | 2.32 | 2.32 | 0.93 | 1.86 |
| 61 | 4.51 | Zn 49% | 2.32 | 2.32 | 0.93 | 1.86 |
| 62 | 4.55 | Se 55% | 1.03 | 1.03 | 0.91 | 0.99 |
| 63 | 4.60 | Se 58% | 1.05 | 1.05 | 0.88 | 0.99 |
| 64 | 4.70 | Se 60% | 2.04 | 2.04 | 1.01 | 1.69 |
| 65 | 4.70 | Zn 50% | 2.04 | 2.04 | 1.01 | 1.69 |
| 66 | 4.70 | Zn 50% | 2.04 | 2.04 | 1.01 | 1.69 |
| 67 | 4.96 | Na 77% | 1.70 | 1.70 | 2.94 | 2.11 |
| 68 | 5.99 | Na 67% | 1.23 | 1.23 | 1.30 | 1.26 |
| 69 | 6.16 | Na 69% | 1.21 | 1.21 | 1.43 | 1.28 |
| 70 | 6.17 | Na 71% | 1.24 | 1.24 | 1.34 | 1.27 |
| 71 | 6.19 | Na 80% | 1.19 | 1.19 | 1.45 | 1.28 |
| 72 | 6.26 | Na 79% | 1.44 | 1.44 | 1.72 | 1.53 |
| 73 | 6.58 | Zn 49% | 0.55 | 0.55 | 1.15 | 0.75 |
| 74 | 6.87 | Zn 49% | 0.47 | 0.47 | 1.28 | 0.74 |
| 75 | 7.03 | Zn 60% | 0.41 | 0.41 | 1.19 | 0.67 |
| 76 | 7.05 | Zn 52% | 0.48 | 0.48 | 1.17 | 0.71 |
| 77 | 7.17 | Zn 43% | 0.59 | 0.59 | 1.18 | 0.78 |
| 78 | 7.19 | Zn 53% | 0.71 | 0.71 | 1.34 | 0.92 |
| 79 | 7.88 | Zn 53% | 1.75 | 1.75 | −0.31 | 1.06 |
| 80 | 7.88 | Zn 53% | 1.75 | 1.75 | −0.31 | 1.06 |
| 81 | 7.91 | Zn 53% | 1.88 | 1.88 | −0.27 | 1.17 |
| 82 | 7.91 | Zn 53% | 1.88 | 1.88 | −0.27 | 1.17 |
| 83 | 7.93 | Zn 53% | 1.89 | 1.89 | −0.39 | 1.13 |
| 84 | 7.93 | Zn 53% | 1.89 | 1.89 | −0.39 | 1.13 |
| 85 | 8.01 | Zn 53% | 1.77 | 1.77 | −0.33 | 1.07 |
| 86 | 8.01 | Zn 53% | 1.77 | 1.77 | −0.33 | 1.07 |
| 87 | 8.08 | Zn 53% | 1.91 | 1.91 | −0.25 | 1.19 |
| 88 | 8.08 | Zn 53% | 1.91 | 1.91 | −0.25 | 1.19 |
| 89 | 8.43 | Zn 52% | 2.05 | 2.05 | −0.18 | 1.30 |
| 90 | 8.43 | Zn 52% | 2.05 | 2.05 | −0.18 | 1.30 |

Over the whole mesh, with the branches numbered by frequency at each wave vector:

| Branch | Range (THz) | Mean γ | Its standard deviation | Heat capacity at 300 K (k) | Mostly |
| --- | --- | --- | --- | --- | --- |
| 1 | 0.19 to 1.32 | 0.59 | 0.33 | 0.997 | Zn 74% |
| 2 | 0.22 to 1.44 | 0.39 | 0.23 | 0.996 | Zn 75% |
| 3 | 0.34 to 1.54 | 0.26 | 0.40 | 0.996 | Zn 74% |
| 4 | 0.35 to 1.64 | 0.33 | 0.31 | 0.996 | Zn 71% |
| 5 | 0.41 to 1.67 | 0.32 | 0.36 | 0.995 | Zn 71% |
| 6 | 0.53 to 2.09 | 0.15 | 0.49 | 0.994 | Zn 47% |
| 7 | 0.57 to 2.17 | 0.19 | 0.45 | 0.994 | Zn 46% |
| 8 | 0.63 to 2.20 | 0.23 | 0.40 | 0.994 | Zn 47% |
| 9 | 0.71 to 2.23 | 0.34 | 0.46 | 0.993 | Zn 47% |
| 10 | 0.76 to 2.27 | 0.38 | 0.41 | 0.993 | Zn 49% |
| 11 | 0.91 to 2.30 | 0.45 | 0.43 | 0.993 | Zn 50% |
| 12 | 0.94 to 2.42 | 0.39 | 0.51 | 0.992 | Zn 52% |
| 13 | 0.96 to 2.45 | 0.41 | 0.51 | 0.992 | Zn 58% |
| 14 | 1.07 to 2.58 | 0.51 | 0.46 | 0.991 | Zn 56% |
| 15 | 1.10 to 2.60 | 0.57 | 0.39 | 0.991 | Zn 55% |
| 16 | 1.29 to 2.61 | 0.57 | 0.36 | 0.990 | Zn 54% |
| 17 | 1.37 to 2.63 | 0.56 | 0.27 | 0.990 | Zn 54% |
| 18 | 1.40 to 2.64 | 0.29 | 0.39 | 0.989 | Zn 60% |
| 19 | 1.46 to 2.78 | 0.35 | 0.33 | 0.988 | Zn 48% |
| 20 | 1.49 to 2.82 | 0.39 | 0.28 | 0.988 | Zn 49% |
| 21 | 1.59 to 2.85 | 0.39 | 0.24 | 0.987 | Zn 51% |
| 22 | 1.60 to 2.89 | 0.41 | 0.23 | 0.987 | Zn 51% |
| 23 | 1.63 to 2.92 | 0.41 | 0.29 | 0.986 | Zn 52% |
| 24 | 1.70 to 3.01 | 0.32 | 0.36 | 0.986 | Zn 56% |
| 25 | 1.72 to 3.08 | 0.26 | 0.26 | 0.984 | Zn 53% |
| 26 | 1.73 to 3.21 | 0.37 | 0.26 | 0.984 | Zn 53% |
| 27 | 1.79 to 3.22 | 0.34 | 0.28 | 0.983 | Zn 55% |
| 28 | 1.80 to 3.25 | 0.44 | 0.27 | 0.983 | Zn 52% |
| 29 | 1.84 to 3.28 | 0.45 | 0.26 | 0.982 | Zn 52% |
| 30 | 1.84 to 3.28 | 0.22 | 0.35 | 0.982 | Zn 55% |
| 31 | 2.12 to 3.91 | 1.91 | 0.44 | 0.975 | Na 60% |
| 32 | 2.32 to 4.04 | 1.94 | 0.46 | 0.974 | Na 60% |
| 33 | 2.36 to 4.04 | 1.94 | 0.46 | 0.974 | Na 59% |
| 34 | 2.46 to 4.07 | 2.09 | 0.36 | 0.973 | Na 69% |
| 35 | 2.49 to 4.11 | 1.83 | 0.38 | 0.970 | Na 57% |
| 36 | 2.58 to 4.12 | 1.74 | 0.31 | 0.970 | Na 55% |
| 37 | 3.54 to 4.14 | 2.00 | 0.41 | 0.968 | Na 71% |
| 38 | 3.55 to 4.16 | 1.84 | 0.46 | 0.968 | Na 67% |
| 39 | 3.58 to 4.18 | 1.84 | 0.40 | 0.967 | Na 65% |
| 40 | 3.59 to 4.20 | 1.87 | 0.30 | 0.967 | Na 65% |
| 41 | 3.60 to 4.31 | 1.78 | 0.31 | 0.966 | Na 61% |
| 42 | 3.61 to 4.33 | 1.80 | 0.32 | 0.965 | Na 61% |
| 43 | 3.64 to 4.37 | 1.89 | 0.26 | 0.965 | Na 63% |
| 44 | 3.65 to 4.47 | 2.06 | 0.18 | 0.964 | Na 60% |
| 45 | 3.98 to 4.50 | 1.93 | 0.28 | 0.962 | Na 53% |
| 46 | 4.01 to 4.53 | 2.00 | 0.24 | 0.962 | Na 52% |
| 47 | 4.05 to 4.57 | 2.04 | 0.25 | 0.961 | Na 59% |
| 48 | 4.06 to 4.57 | 2.05 | 0.23 | 0.961 | Na 59% |
| 49 | 4.07 to 4.78 | 1.80 | 0.31 | 0.959 | Se 37% |
| 50 | 4.16 to 4.86 | 1.84 | 0.31 | 0.958 | Se 42% |
| 51 | 4.29 to 4.89 | 1.87 | 0.24 | 0.957 | Se 46% |
| 52 | 4.39 to 4.91 | 1.96 | 0.18 | 0.957 | Se 50% |
| 53 | 4.42 to 4.93 | 1.98 | 0.19 | 0.956 | Se 50% |
| 54 | 4.44 to 4.93 | 1.95 | 0.24 | 0.956 | Se 50% |
| 55 | 4.46 to 5.00 | 1.84 | 0.23 | 0.955 | Se 50% |
| 56 | 4.46 to 5.02 | 1.80 | 0.26 | 0.954 | Se 46% |
| 57 | 4.47 to 5.03 | 1.84 | 0.25 | 0.954 | Se 43% |
| 58 | 4.50 to 5.04 | 1.84 | 0.34 | 0.953 | Se 34% |
| 59 | 4.51 to 5.05 | 1.86 | 0.37 | 0.952 | Se 34% |
| 60 | 4.51 to 5.06 | 1.88 | 0.38 | 0.952 | Se 37% |
| 61 | 4.52 to 5.17 | 1.55 | 0.49 | 0.950 | Zn 37% |
| 62 | 4.58 to 5.22 | 1.48 | 0.39 | 0.948 | Zn 37% |
| 63 | 4.63 to 5.23 | 1.52 | 0.35 | 0.948 | Zn 36% |
| 64 | 4.69 to 5.26 | 1.55 | 0.30 | 0.947 | Zn 34% |
| 65 | 4.70 to 5.29 | 1.59 | 0.19 | 0.944 | Zn 33% |
| 66 | 4.73 to 5.32 | 1.60 | 0.20 | 0.944 | Na 32% |
| 67 | 5.03 to 5.46 | 1.40 | 0.18 | 0.941 | Se 39% |
| 68 | 5.22 to 5.91 | 1.35 | 0.15 | 0.940 | Se 35% |
| 69 | 5.24 to 5.99 | 1.32 | 0.11 | 0.939 | Zn 35% |
| 70 | 5.29 to 6.14 | 1.24 | 0.17 | 0.936 | Zn 39% |
| 71 | 5.31 to 6.16 | 1.19 | 0.15 | 0.935 | Zn 37% |
| 72 | 5.33 to 6.32 | 1.18 | 0.15 | 0.934 | Zn 38% |
| 73 | 5.77 to 6.57 | 0.99 | 0.19 | 0.925 | Zn 49% |
| 74 | 6.10 to 6.86 | 0.92 | 0.16 | 0.919 | As 49% |
| 75 | 6.12 to 6.95 | 0.91 | 0.17 | 0.918 | As 49% |
| 76 | 6.17 to 7.02 | 0.90 | 0.16 | 0.916 | Zn 45% |
| 77 | 6.20 to 7.15 | 0.89 | 0.16 | 0.915 | Zn 45% |
| 78 | 6.23 to 7.27 | 0.88 | 0.17 | 0.914 | As 44% |
| 79 | 6.60 to 7.88 | 1.17 | 0.05 | 0.888 | Zn 49% |
| 80 | 6.75 to 7.91 | 1.19 | 0.04 | 0.887 | Zn 51% |
| 81 | 6.75 to 7.92 | 1.21 | 0.03 | 0.887 | Zn 51% |
| 82 | 6.77 to 8.00 | 1.15 | 0.04 | 0.885 | Zn 51% |
| 83 | 6.78 to 8.06 | 1.21 | 0.06 | 0.884 | Zn 51% |
| 84 | 6.79 to 8.17 | 1.19 | 0.17 | 0.881 | Zn 49% |
| 85 | 7.87 to 8.20 | 1.12 | 0.07 | 0.872 | As 55% |
| 86 | 7.90 to 8.22 | 1.16 | 0.11 | 0.872 | As 55% |
| 87 | 7.91 to 8.34 | 1.19 | 0.14 | 0.870 | As 54% |
| 88 | 8.00 to 8.37 | 1.15 | 0.12 | 0.868 | As 54% |
| 89 | 8.06 to 8.43 | 1.23 | 0.12 | 0.866 | As 54% |
| 90 | 8.36 to 8.68 | 1.35 | 0.11 | 0.858 | As 54% |

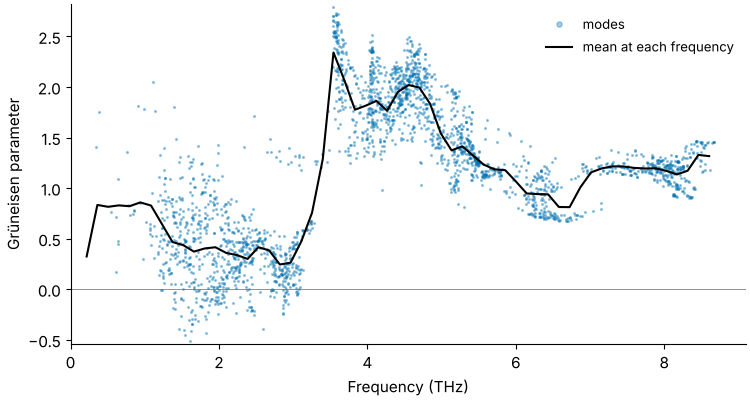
The volume Grüneisen parameters of 2,500 modes of F2-1 picked at random from the mesh, of which 10 lie outside the plot. A positive one softens as the crystal swells. Modes with a negative one hold 5.0% of the heat capacity at 300 K.

#### Expansion to first order

Warming at a fixed cell builds up a thermal pressure, positive in compression, whose slope with temperature is Σ c·γᵢ/V over the modes, where c is a mode's heat capacity. Letting the cell yield turns that into α = S·Σ c·γ/V. At 300 K, Cv = 2.8633 k per atom and V = 21.367 Å³ per atom, so Cv/V = 1.8501 MPa/K.

| Direction | γ, weighted by heat capacity | Thermal pressure's slope (MPa/K) | α (10⁻⁶/K) |
| --- | --- | --- | --- |
| xx | 1.186 | 2.194 | 10.95 |
| yy | 1.186 | 2.194 | 10.95 |
| zz | 1.107 | 2.049 | 29.11 |
| yz | 0.000 | 0.000 | −0.01 |
| xz | 0.000 | 0.000 | 0.00 |
| xy | 0.000 | 0.000 | 0.00 |

The first three add up to a volume coefficient of 51.0×10⁻⁶/K, and the shears are engineering strains. The tensor's principal values are 10.9, 10.9, 29.1×10⁻⁶/K. Zero-point motion alone swells the static cell by 0.58% in volume. The heat capacity at constant pressure adds T·V·α·C·α, which is 0.0500 k per atom at 300 K.

| T (K) | γ = αBV/Cv | α along a (10⁻⁶/K) | along b | along c | α volume | Volume over the static one (%) | Cp (J/(K mol of atoms)) |
| --- | --- | --- | --- | --- | --- | --- | --- |
| 30 | 0.684 | 0.66 | 0.66 | 4.11 | 5.44 | 0.582 | 4.225 |
| 40 | 0.831 | 1.47 | 1.47 | 7.62 | 10.59 | 0.589 | 6.778 |
| 50 | 0.941 | 2.51 | 2.51 | 11.30 | 16.34 | 0.603 | 9.243 |
| 75 | 1.070 | 5.04 | 5.04 | 18.51 | 28.63 | 0.660 | 14.251 |
| 100 | 1.111 | 6.93 | 6.93 | 22.67 | 36.58 | 0.742 | 17.567 |
| 125 | 1.126 | 8.21 | 8.21 | 25.03 | 41.51 | 0.840 | 19.705 |
| 150 | 1.132 | 9.08 | 9.08 | 26.44 | 44.65 | 0.948 | 21.118 |
| 200 | 1.137 | 10.10 | 10.10 | 27.93 | 48.18 | 1.182 | 22.775 |
| 250 | 1.138 | 10.64 | 10.64 | 28.65 | 49.98 | 1.427 | 23.673 |
| 300 | 1.139 | 10.95 | 10.95 | 29.05 | 51.01 | 1.680 | 24.223 |
| 350 | 1.139 | 11.15 | 11.15 | 29.30 | 51.64 | 1.937 | 24.595 |
| 400 | 1.139 | 11.28 | 11.28 | 29.46 | 52.06 | 2.196 | 24.868 |
| 450 | 1.139 | 11.37 | 11.37 | 29.57 | 52.35 | 2.457 | 25.082 |
| 500 | 1.139 | 11.43 | 11.43 | 29.64 | 52.56 | 2.720 | 25.258 |
| 600 | 1.139 | 11.52 | 11.52 | 29.75 | 52.84 | 3.247 | 25.542 |
| 700 | 1.139 | 11.57 | 11.57 | 29.81 | 53.00 | 3.776 | 25.775 |
| 800 | 1.139 | 11.61 | 11.61 | 29.85 | 53.11 | 4.307 | 25.980 |
| 900 | 1.139 | 11.63 | 11.63 | 29.88 | 53.19 | 4.838 | 26.169 |
| 1000 | 1.140 | 11.65 | 11.65 | 29.90 | 53.24 | 5.370 | 26.348 |

Under 30 K the mesh is too coarse for the few modes that count.

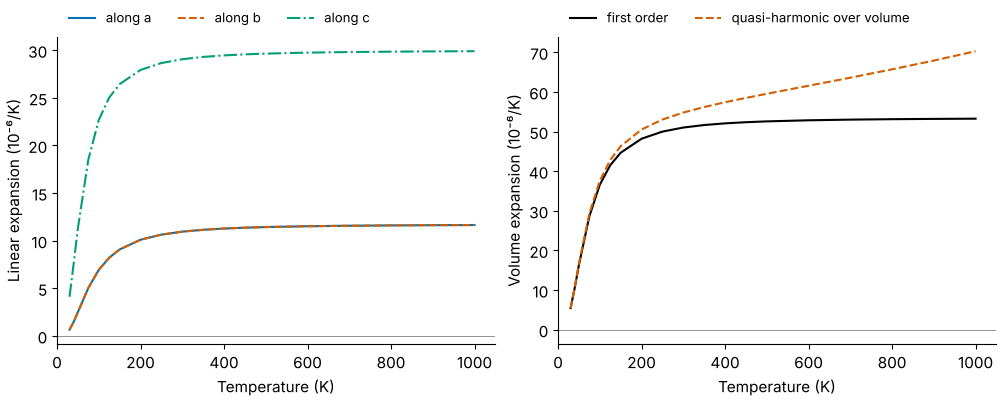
The coefficients of thermal expansion of F2-1, along the conventional cell's axes to first order (left) and of its volume (right). The quasi-harmonic curve ends where its least free energy leaves the volumes in the fit, or at 1,000 K.

#### The quasi-harmonic approximation over volume

At each of these volumes the cell's shape and the atoms were relaxed in the static potential, and the phonons were calculated again. Energies are in meV per atom, the static one being measured from the static minimum.

| Change (%) | Volume (Å³/atom) | Static energy | Static pressure (GPa) | Lowest mode (THz) | Mean (THz) | Phonons' free energy at 0 K | 300 K | 600 K | 900 K | In the fit |
| --- | --- | --- | --- | --- | --- | --- | --- | --- | --- | --- |
| −3.5 | 20.619 | 3.60 | 1.591 | 0.20 | 4.477 | 27.78 | −33.78 | −178.06 | −362.26 | yes |
| −2.0 | 20.940 | 1.14 | 0.873 | 0.20 | 4.398 | 27.28 | −35.15 | −180.71 | −366.21 | yes |
| −1.0 | 21.153 | 0.28 | 0.425 | 0.20 | 4.346 | 26.96 | −36.07 | −182.48 | −368.85 | yes |
| 0.0 | 21.367 | 0.00 | 0.000 | 0.20 | 4.294 | 26.64 | −37.00 | −184.27 | −371.51 | yes |
| 1.0 | 21.581 | 0.27 | −0.402 | 0.19 | 4.243 | 26.32 | −37.93 | −186.07 | −374.19 | yes |
| 2.0 | 21.794 | 1.06 | −0.782 | 0.19 | 4.193 | 26.01 | −38.84 | −187.84 | −376.83 | yes |
| 3.5 | 22.115 | 3.17 | −1.316 | 0.19 | 4.120 | 25.56 | −40.21 | −190.49 | −380.79 | yes |
| 5.0 | 22.435 | 6.30 | −1.809 | 0.19 | 4.049 | 25.12 | −41.58 | −193.14 | −384.74 | yes |
| 7.0 | 22.863 | 11.93 | −2.403 | 0.19 | 3.956 | 24.54 | −43.39 | −196.66 | −390.00 | yes |
| 9.5 | 23.397 | 21.07 | −3.067 | 0.19 | 3.846 | 23.86 | −45.70 | −201.15 | −396.69 | yes |

The static energy is fitted by a third-order Birch–Murnaghan curve, which gives the calculated pressures within 0.01 GPa, and the phonons' free energy by a parabola, which misses it at 300 K by at most 0.017 meV per atom. Their sum F is least at the equilibrium volume. There B = V·∂²F/∂V², α = (∂s/∂V)/B with s the entropy, and Cp = Cv + T·V·B·α².

| T (K) | Volume (Å³/atom) | B (GPa) | α volume (10⁻⁶/K) | The same to first order | Cp (J/(K mol of atoms)) |
| --- | --- | --- | --- | --- | --- |
| 0 | 21.4908 | 40.6 | 0.0 | 0.0 | 0.000 |
| 50 | 21.4963 | 40.6 | 16.7 | 16.3 | 9.338 |
| 75 | 21.5095 | 40.4 | 29.3 | 28.6 | 14.361 |
| 100 | 21.5276 | 40.2 | 37.6 | 36.6 | 17.669 |
| 125 | 21.5491 | 40.0 | 42.8 | 41.5 | 19.797 |
| 150 | 21.5734 | 39.7 | 46.3 | 44.7 | 21.202 |
| 200 | 21.6255 | 39.3 | 50.5 | 48.2 | 22.850 |
| 250 | 21.6818 | 38.8 | 53.0 | 50.0 | 23.746 |
| 300 | 21.7401 | 38.3 | 54.8 | 51.0 | 24.301 |
| 350 | 21.8005 | 37.8 | 56.2 | 51.6 | 24.683 |
| 400 | 21.8630 | 37.3 | 57.4 | 52.1 | 24.970 |
| 450 | 21.9262 | 36.8 | 58.5 | 52.4 | 25.202 |
| 500 | 21.9908 | 36.3 | 59.5 | 52.6 | 25.400 |
| 600 | 22.1248 | 35.3 | 61.6 | 52.8 | 25.740 |
| 700 | 22.2637 | 34.3 | 63.6 | 53.0 | 26.046 |
| 800 | 22.4081 | 33.2 | 65.7 | 53.1 | 26.342 |
| 900 | 22.5581 | 32.2 | 67.9 | 53.2 | 26.642 |
| 1000 | 22.7144 | 31.2 | 70.3 | 53.2 | 26.954 |

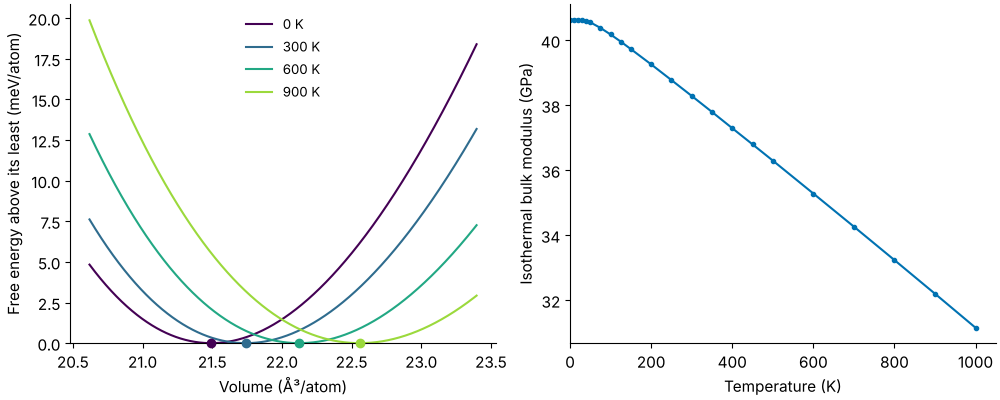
The fitted quasi-harmonic free energy of F2-1 against volume, each curve measured from its own lowest value, with a dot on each minimum that lies inside the range (left). The bulk modulus is the curvature at the minimum (right).

#### Error bars

The first-order calculation was repeated with a supercell of 360 atoms, a mesh of 14×14×2 and strains of ±1.0%. Its lowest mode is 0.17 THz. At 300 K the two runs give the following.

| Run | α along a (10⁻⁶/K) | along b | along c | α volume | γ = αBV/Cv | Static B (GPa) | Cp (J/(K mol of atoms)) | Entropy (J/(K mol of atoms)) |
| --- | --- | --- | --- | --- | --- | --- | --- | --- |
| Main | 10.95 | 10.95 | 29.05 | 51.01 | 1.14 | 41.31 | 24.22 | 38.02 |
| Repeated | 11.12 | 11.12 | 28.74 | 51.02 | 1.14 | 41.31 | 24.22 | 37.98 |

The fit over volume was repeated without an outer volume.

| Fit | B (GPa) | α volume (10⁻⁶/K) |
| --- | --- | --- |
| All volumes | 38.29 | 54.79 |
| Without the smallest | 38.29 | 54.80 |
| Without the largest | 38.36 | 54.63 |

The potential was tested against r²SCAN+rVV10 in a cell of 30 atoms of F2-1, at rest and with every atom moved at random by about 0.06 Å along each axis, one way and then the opposite way. The part of the forces that changes sign is harmonic, and the part that keeps its sign is anharmonic.

| Part | DFT's rms force (eV/Å) | The potential's over DFT's, by least squares | Rms miss |
| --- | --- | --- | --- |
| Harmonic | 0.4011 | 1.05 | 5% |
| Anharmonic | 0.0795 | 1.02 | 11% |

Scaling each set of constants to match DFT gives a further row. The expansion goes as the cubic constants over the square of the harmonic ones, γ as their plain ratio, B as the harmonic ones, and the entropy as −1.5R times their logarithm.

| Value | Source | Arithmetic | Change |
| --- | --- | --- | --- |
| Volume expansion, first order (10⁻⁶/K) | supercell, mesh and strain | 51.02 − 51.01 | 0.01 |
| Volume expansion, first order (10⁻⁶/K) | the two theories | 54.79 − 51.01 | 3.78 |
| Volume expansion, first order (10⁻⁶/K) | the overall force ratio to DFT | 51.01 × (1.05²/1.02 − 1) | 4.13 |
| Volume expansion, quasi-harmonic over volume (10⁻⁶/K) | the two theories | 51.01 − 54.79 | −3.78 |
| Volume expansion, quasi-harmonic over volume (10⁻⁶/K) | the fit's range | 54.63 − 54.79 | −0.16 |
| Volume expansion, quasi-harmonic over volume (10⁻⁶/K) | the overall force ratio to DFT | 54.79 × (1.05²/1.02 − 1) | 4.43 |
| Grüneisen parameter, αBV/Cv | supercell, mesh and strain | 1.14 − 1.14 | 0.00 |
| Grüneisen parameter, αBV/Cv | the two theories | 3.78 × 0.0223, which is BV/Cv in 10⁶ K | 0.08 |
| Grüneisen parameter, αBV/Cv | the overall force ratio to DFT | 1.14 × (1.05/1.02 − 1) | 0.03 |
| Cp (J/(K mol of atoms)) | supercell, mesh and strain | 24.22 − 24.22 | 0.00 |
| Cp (J/(K mol of atoms)) | the expansion's bar | 2 × 5.60/51.01 × 0.42, which is Cp − Cv | 0.09 |
| Vibrational entropy (J/(K mol of atoms)) | supercell, mesh and strain | 37.98 − 38.02 | −0.04 |
| Vibrational entropy (J/(K mol of atoms)) | the overall force ratio to DFT | 1.5R × ln 1.05 | 0.61 |
| Static bulk modulus (GPa) | supercell, mesh and strain | 41.31 − 41.31 | 0.00 |
| Static bulk modulus (GPa) | the overall force ratio to DFT | 41.31 × (1/1.05 − 1) | −1.97 |
| Bulk modulus, quasi-harmonic over volume (GPa) | the fit's range | 38.36 − 38.29 | 0.07 |
| Bulk modulus, quasi-harmonic over volume (GPa) | the overall force ratio to DFT | 38.29 × (1/1.05 − 1) | −1.82 |

A value's bar is the root of the sum of the squares of its changes, and at least one in the last place that is printed.

### The polymorph's values

| At 300 K | Value | Error bar | The bar covers |
| --- | --- | --- | --- |
| Volume expansion, first order (10⁻⁶/K) | 51.0 | ±5.6 | supercell, mesh and strain; the two theories; the overall force ratio to DFT |
| Volume expansion, quasi-harmonic over volume (10⁻⁶/K) | 54.8 | ±5.8 | the two theories; the fit's range; the overall force ratio to DFT |
| Grüneisen parameter, αBV/Cv | 1.14 | ±0.09 | supercell, mesh and strain; the two theories; the overall force ratio to DFT |
| Cp (J/(K mol of atoms)) | 24.22 | ±0.09 | supercell, mesh and strain; the expansion's bar |
| Vibrational entropy (J/(K mol of atoms)) | 38.02 | ±0.61 | supercell, mesh and strain; the overall force ratio to DFT |
| Static bulk modulus (GPa) | 41.3 | ±2.0 | supercell, mesh and strain; the overall force ratio to DFT |
| Bulk modulus, quasi-harmonic over volume (GPa) | 38.3 | ±1.8 | the fit's range; the overall force ratio to DFT |
| Cp (J/(g K)) | 0.394 | ±0.001 | supercell, mesh and strain; the expansion's bar |
| Debye temperature of the hot limit, from the mean square frequency (K) | 293 | not calculated | nothing |

The linear expansion of F2-1 at 300 K, to first order and in 10⁻⁶/K, is:

| Run | Along a | Along b | Along c | Least principal value | Middle | Greatest |
| --- | --- | --- | --- | --- | --- | --- |
| Main | 10.9 | 10.9 | 29.1 | 10.9 | 10.9 | 29.1 |
| Repeated with other settings | 11.1 | 11.1 | 28.7 | 11.1 | 11.1 | 28.8 |

As a test, six supercells were drawn from the harmonic phonons' own distribution of displacements, with zero-point motion. This is the rms force that the harmonic constants miss in them, as a share of the whole, at the first of 100, 300 and 600 K where it passes 40%. A large share need not shift an element's mean frequency much.

| T (K) | All atoms of F2-1 | Na | Zn | As | Se |
| --- | --- | --- | --- | --- | --- |
| 600 | 46% | 45% | 48% | 33% | 55% |

No bar covers anharmonicity beyond the quasi-harmonic level or the functional's error. The test against DFT enters only as overall ratios of the forces in a fixed cell, and strains nothing, so the potential's error can be far over these bars, most of all in the bulk modulus. In F2-1 46% of the rms force at 600 K isn't harmonic, so its values at that temperature and above are rough. No separate long-range electric term is added to the phonons, so the splitting of longitudinal from transverse optical modes is missing at Γ and rough near it. Values above room temperature assume that the phase survives.

## Inelastic neutron scattering of polymorph F2-1

The phonons here are calculated in the learned interatomic potential that was used for the structure search.

A neutron that creates a phonon loses that phonon's energy, so the scattering at each momentum transfer Q maps the spectrum. For one mode of angular frequency ω and eigenvector e, the strength is |Σ b·exp(−Q·U·Q/2)·(Q·e)/√m|²·(n + 1)·ħ/(2ω). Σ runs over the primitive cell's N atoms, b is the natural element's coherent scattering length in pymatgen's table, U the atom's mean square displacement, m its mass and n the mode's occupation. The dynamical matrix is taken at Q with the atoms' positions in its phases, so e already holds the phase factor through which the atoms interfere. S(Q, E) is the sum of the strengths in an energy bin, averaged over the directions of Q, and divided by N and by the bin's width. Modes under 0.1 THz are left out.

### Polymorph F2-1

The phonons are the learned potential's, from a supercell of 630 atoms. In each of 40 shells of Q, 0.25 1/Å thick, 100 vectors were drawn at random. The table gives S(Q, E) in thousandths of fm² per meV and atom, averaged over ranges of Q in 1/Å. Empty rows are skipped. Below the optical modes the scattering comes from few of the vectors, and is the least sure. Warming fills the low modes, but its thermal factor also weakens every one-phonon line, so the warm spectrum can lie under the cold one at high energies.

| Energy (meV) | 20 K, Q 0 to 2 | 20 K, Q 2 to 4 | 20 K, Q 4 to 6 | 20 K, Q 6 to 8 | 20 K, Q 8 to 10 | 300 K, Q 2 to 10 |
| --- | --- | --- | --- | --- | --- | --- |
| 0.0 to 0.9 | 0.2 | 6.1 | 0.3 | 0.8 | 8.1 | 34.3 |
| 0.9 to 1.9 | 2.4 | 11.7 | 14.5 | 17.9 | 43.6 | 138.4 |
| 1.9 to 2.8 | 1.0 | 11.1 | 10.0 | 17.4 | 60.1 | 105.6 |
| 2.8 to 3.7 | 1.6 | 11.9 | 23.9 | 53.9 | 83.6 | 166.0 |
| 3.7 to 4.7 | 2.7 | 24.1 | 43.3 | 61.8 | 176.1 | 253.2 |
| 4.7 to 5.6 | 4.6 | 52.4 | 147.4 | 223.1 | 338.0 | 470.9 |
| 5.6 to 6.5 | 5.3 | 74.1 | 181.4 | 366.8 | 480.8 | 615.1 |
| 6.5 to 7.5 | 4.9 | 87.4 | 166.5 | 332.7 | 528.5 | 615.6 |
| 7.5 to 8.4 | 4.8 | 71.3 | 170.6 | 293.1 | 499.9 | 536.0 |
| 8.4 to 9.3 | 2.8 | 62.5 | 153.9 | 271.9 | 430.5 | 441.7 |
| 9.3 to 10.3 | 2.4 | 54.9 | 119.6 | 204.5 | 361.3 | 323.7 |
| 10.3 to 11.2 | 1.4 | 33.4 | 84.8 | 133.0 | 218.4 | 191.0 |
| 11.2 to 12.1 | 1.9 | 46.4 | 114.1 | 201.9 | 293.7 | 240.4 |
| 12.1 to 13.1 | 1.5 | 32.8 | 72.7 | 135.5 | 193.1 | 155.1 |
| 13.1 to 14.0 | 0.3 | 7.7 | 20.9 | 36.4 | 55.4 | 41.4 |
| 14.0 to 14.9 | 2.9 | 18.8 | 52.8 | 90.9 | 139.0 | 80.0 |
| 14.9 to 15.9 | 3.5 | 25.1 | 65.1 | 114.0 | 157.2 | 97.2 |
| 15.9 to 16.8 | 3.6 | 29.7 | 76.6 | 131.5 | 198.4 | 116.0 |
| 16.8 to 17.7 | 5.5 | 37.8 | 103.4 | 177.5 | 242.3 | 147.0 |
| 17.7 to 18.7 | 8.1 | 41.6 | 109.2 | 197.0 | 301.9 | 171.5 |
| 18.7 to 19.6 | 9.6 | 44.6 | 117.7 | 218.1 | 332.1 | 185.9 |
| 19.6 to 20.5 | 5.7 | 26.9 | 69.2 | 142.0 | 210.5 | 111.8 |
| 20.5 to 21.5 | 4.2 | 21.1 | 58.2 | 94.8 | 137.7 | 76.3 |
| 21.5 to 22.4 | 4.3 | 23.3 | 62.6 | 108.2 | 166.6 | 86.2 |
| 22.4 to 23.3 | 2.9 | 16.0 | 42.1 | 83.9 | 117.4 | 61.2 |
| 23.3 to 24.3 | 1.7 | 7.7 | 22.7 | 41.0 | 57.4 | 30.0 |
| 24.3 to 25.2 | 0.6 | 3.5 | 7.7 | 16.5 | 21.4 | 11.1 |
| 25.2 to 26.1 | 1.8 | 9.6 | 22.9 | 43.8 | 66.7 | 31.9 |
| 26.1 to 27.1 | 2.1 | 10.1 | 28.9 | 61.7 | 89.1 | 41.3 |
| 27.1 to 28.0 | 0.6 | 3.1 | 9.2 | 17.5 | 24.6 | 11.4 |
| 28.0 to 28.9 | 0.3 | 2.2 | 6.2 | 12.2 | 14.6 | 7.5 |
| 28.9 to 29.9 | 0.7 | 2.7 | 8.7 | 12.6 | 18.9 | 9.1 |
| 29.9 to 30.8 | 1.0 | 4.1 | 11.2 | 17.5 | 28.5 | 12.8 |
| 30.8 to 31.7 | 0.9 | 3.8 | 11.0 | 19.4 | 30.5 | 13.5 |
| 31.7 to 32.7 | 1.6 | 5.6 | 18.8 | 34.4 | 53.7 | 23.1 |
| 32.7 to 33.6 | 3.5 | 9.7 | 30.2 | 60.2 | 92.0 | 38.9 |
| 33.6 to 34.5 | 2.2 | 7.5 | 26.3 | 51.1 | 65.0 | 30.7 |
| 34.5 to 35.5 | 1.0 | 3.1 | 9.9 | 18.5 | 25.9 | 11.7 |
| 35.5 to 36.4 | 0.3 | 1.0 | 3.4 | 7.0 | 7.4 | 3.9 |

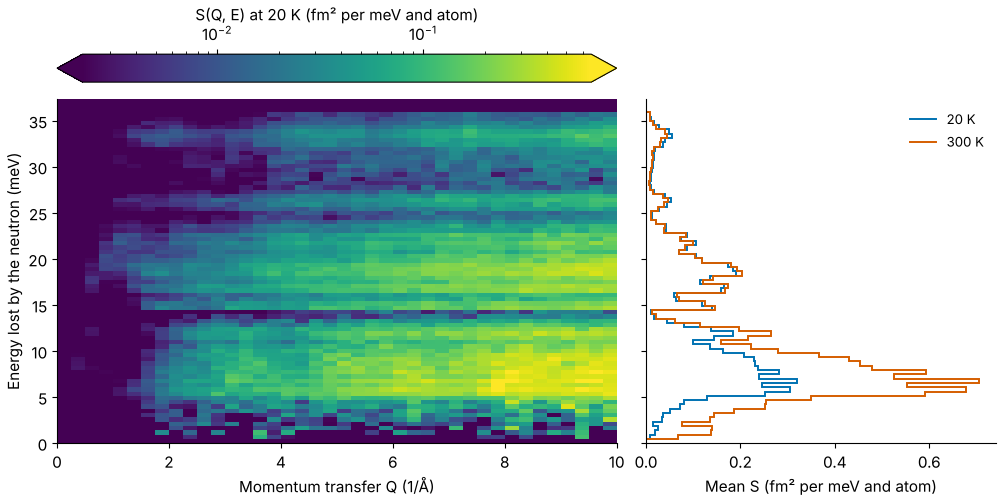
The coherent one-phonon scattering by a powder of F2-1 at 20 K (left, on a logarithmic scale), and its mean over Q from 2 to 10 1/Å at two temperatures (right). The speckle comes from sampling 100 vectors in each shell of Q.

These are the peaks of the mean spectrum at 20 K. A peak is a bin, 0.47 meV wide, that stands over three combined standard errors above the dip between it and any higher one. The search starts after the first bin that lies wholly above 0.1 THz, and at most the ten highest are listed.

| Energy (meV) | THz | S (fm² per meV and atom) | Standard error of S over ten batches of directions |
| --- | --- | --- | --- |
| 5.8 | 1.41 | 0.3056 | ±0.0027 |
| 6.8 | 1.64 | 0.3188 | ±0.0080 |
| 11.9 | 2.88 | 0.1842 | ±0.0057 |
| 14.7 | 3.55 | 0.1399 | ±0.0050 |
| 17.0 | 4.12 | 0.1657 | ±0.0037 |
| 18.4 | 4.46 | 0.1896 | ±0.0044 |
| 21.7 | 5.24 | 0.1055 | ±0.0031 |
| 22.6 | 5.47 | 0.0874 | ±0.0009 |
| 26.4 | 6.37 | 0.0537 | ±0.0017 |
| 33.4 | 8.06 | 0.0560 | ±0.0015 |

### Limits

As a test, six supercells were drawn from the harmonic phonons' own distribution of displacements, with zero-point motion. This is the rms force that the harmonic constants miss in them, as a share of the whole, at the first of 100, 300 and 600 K where it passes 40%. A large share need not shift an element's mean frequency much.

| T (K) | All atoms of F2-1 | Na | Zn | As | Se |
| --- | --- | --- | --- | --- | --- |
| 600 | 46% | 45% | 48% | 33% | 55% |

The bars cover the sampling alone. Incoherent scattering, absorption, scattering by several phonons and the modes' widths are left out, as is which Q and E an instrument can reach. In F2-1 46% of the rms force at 600 K isn't harmonic, so its values at that temperature and above are rough. No separate long-range electric term is added to the phonons, so the splitting of longitudinal from transverse optical modes is missing at Γ and rough near it.

## Powder patterns and thermal motion of polymorph F2-1

DFT here is VASP in r²SCAN+rVV10.

The phonons here are calculated in the learned interatomic potential that was used for the structure search.

A powder pattern is how a laboratory would recognise the phase. The lines' places follow from the cell by Bragg's law, λ = 2d sin θ, and their strengths from the structure factor F = Σ f·exp(−2π² g·U·g)·exp(2πi g·r), summed over the atoms. Here g is the reciprocal vector of length 1/d, r an atom's place, U its tensor of mean square displacements, and f its scattering strength. For X-rays f starts at the atomic number and falls with sin θ/λ, and for neutrons it's a fixed length, which doesn't grow with the atomic number. Both come from standard tables for neutral, natural atoms. The wavelength is set to λ = 1.5406 Å (copper Kα₁) throughout.

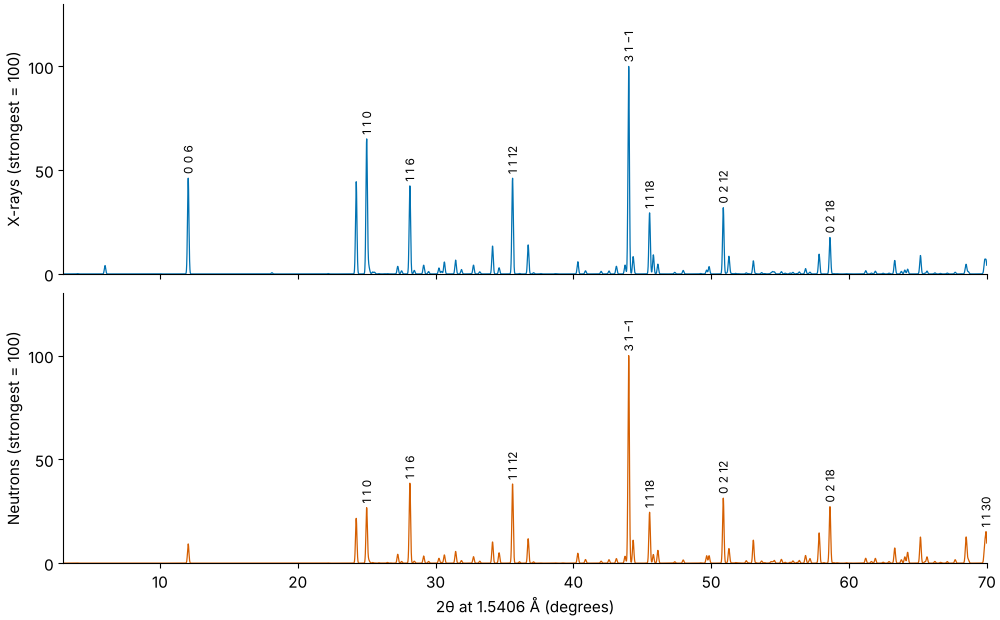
The calculated powder pattern of F2-1, for X-rays (top) and neutrons (bottom). Lines are given a full width of 0.12°, and some strong peaks are labelled, in the conventional cell of F2-1, by the reflection that adds the most at their top.

### Polymorph F2-1

DFT's static cell, in Cm, has a = 7.094, b = 4.096 and c = 43.675 Å, with α = 90.0°, β = 93.1° and γ = 90.0°. The thermal strain comes from the learned potential's phonons in twelve strained cells. To first order it is the elastic compliance times Σ E·γ/V, where E is a mode's energy with its zero-point part, γ its Grüneisen tensor and V the volume. At 300 K that gives 0.38%, 0.38% and 0.93% along a, b and c. The cell then has a = 7.121, b = 4.111 and c = 44.081 Å, with α = 90.0°, β = 93.1° and γ = 90.0°, which is 1.7% larger in volume. The fractional coordinates are left as DFT's.

#### Thermal motion

An atom of mass m has U = Σ E·e·e*/(m·ω²), averaged over the mesh's wave vectors and summed over the branches, where E is a mode's energy with its zero-point part and e the atom's part of its eigenvector. These come from the learned potential's harmonic phonons, on a mesh of 20×20×2. A finite mesh misses a little of the longest waves' motion. At 300 K the distinct sites have the following, in Å², with B = 8π²U for the mean.

| Element and Wyckoff letter | x | y | z | Least U | Middle | Greatest | Mean U | B |
| --- | --- | --- | --- | --- | --- | --- | --- | --- |
| Na a | 0.4008 | 0.5000 | 0.7731 | 0.0197 | 0.0237 | 0.0238 | 0.0224 | 1.77 |
| Na a | 0.3461 | 0.4998 | 0.6076 | 0.0179 | 0.0218 | 0.0219 | 0.0205 | 1.62 |
| Na a | 0.1867 | 0.4993 | 0.1099 | 0.0199 | 0.0234 | 0.0235 | 0.0223 | 1.76 |
| Na a | 0.1258 | 0.4996 | 0.9424 | 0.0209 | 0.0234 | 0.0235 | 0.0226 | 1.78 |
| Na a | 0.2919 | 0.4992 | 0.4418 | 0.0197 | 0.0231 | 0.0232 | 0.0220 | 1.74 |
| Na a | 0.2404 | 0.4986 | 0.2760 | 0.0179 | 0.0221 | 0.0222 | 0.0207 | 1.64 |
| Zn a | 0.4401 | 0.4998 | 0.8905 | 0.0104 | 0.0105 | 0.0199 | 0.0136 | 1.07 |
| Zn a | 0.2549 | 0.9999 | 0.8375 | 0.0140 | 0.0141 | 0.0147 | 0.0143 | 1.13 |
| Zn a | 0.0450 | 0.4999 | 0.7078 | 0.0137 | 0.0159 | 0.0160 | 0.0152 | 1.20 |
| Zn a | 0.1961 | 0.9998 | 0.6603 | 0.0099 | 0.0100 | 0.0376 | 0.0192 | 1.51 |
| Zn a | 0.3901 | 0.9990 | 0.2233 | 0.0100 | 0.0101 | 0.0394 | 0.0198 | 1.57 |
| Zn a | 0.0412 | 0.9992 | 0.1749 | 0.0138 | 0.0164 | 0.0165 | 0.0155 | 1.23 |
| Zn a | 0.3301 | 0.9994 | 0.0444 | 0.0140 | 0.0159 | 0.0160 | 0.0153 | 1.21 |
| Zn a | 0.4791 | 0.4995 | 0.9970 | 0.0104 | 0.0105 | 0.0308 | 0.0172 | 1.36 |
| Zn a | 0.4950 | 0.9997 | 0.5550 | 0.0099 | 0.0100 | 0.0349 | 0.0183 | 1.44 |
| Zn a | 0.1461 | 0.9994 | 0.5066 | 0.0138 | 0.0157 | 0.0158 | 0.0151 | 1.19 |
| Zn a | 0.4378 | 0.9993 | 0.3763 | 0.0137 | 0.0165 | 0.0166 | 0.0156 | 1.23 |
| Zn a | 0.0903 | 0.9991 | 0.3288 | 0.0099 | 0.0101 | 0.0436 | 0.0212 | 1.67 |
| As a | 0.2747 | 0.9998 | 0.8944 | 0.0086 | 0.0087 | 0.0159 | 0.0110 | 0.87 |
| As a | 0.0265 | 0.4998 | 0.6515 | 0.0083 | 0.0084 | 0.0136 | 0.0101 | 0.80 |
| As a | 0.0593 | 0.9990 | 0.2312 | 0.0084 | 0.0085 | 0.0139 | 0.0102 | 0.81 |
| As a | 0.3095 | 0.9995 | 0.9881 | 0.0086 | 0.0088 | 0.0143 | 0.0105 | 0.83 |
| As a | 0.1643 | 0.9997 | 0.5628 | 0.0083 | 0.0084 | 0.0139 | 0.0102 | 0.80 |
| As a | 0.4207 | 0.9991 | 0.3200 | 0.0084 | 0.0085 | 0.0135 | 0.0101 | 0.80 |
| Se a | 0.0812 | 0.4999 | 0.8160 | 0.0099 | 0.0100 | 0.0138 | 0.0112 | 0.89 |
| Se a | 0.2191 | 0.9999 | 0.7300 | 0.0100 | 0.0101 | 0.0145 | 0.0115 | 0.91 |
| Se a | 0.3671 | 0.9992 | 0.1524 | 0.0100 | 0.0101 | 0.0149 | 0.0116 | 0.92 |
| Se a | 0.0043 | 0.9993 | 0.0668 | 0.0101 | 0.0103 | 0.0146 | 0.0117 | 0.92 |
| Se a | 0.4721 | 0.9994 | 0.4841 | 0.0098 | 0.0100 | 0.0142 | 0.0113 | 0.89 |
| Se a | 0.1117 | 0.9993 | 0.3986 | 0.0099 | 0.0100 | 0.0150 | 0.0117 | 0.92 |

| T (K) | Mean U of Na | Mean U of Zn | Mean U of As | Mean U of Se |
| --- | --- | --- | --- | --- |
| 0 | 0.0056 | 0.0027 | 0.0018 | 0.0020 |
| 100 | 0.0087 | 0.0061 | 0.0039 | 0.0043 |
| 200 | 0.0150 | 0.0113 | 0.0071 | 0.0078 |
| 300 | 0.0218 | 0.0167 | 0.0104 | 0.0115 |
| 400 | 0.0287 | 0.0221 | 0.0137 | 0.0152 |
| 600 | 0.0426 | 0.0331 | 0.0205 | 0.0228 |
| 900 | 0.0637 | 0.0495 | 0.0307 | 0.0341 |

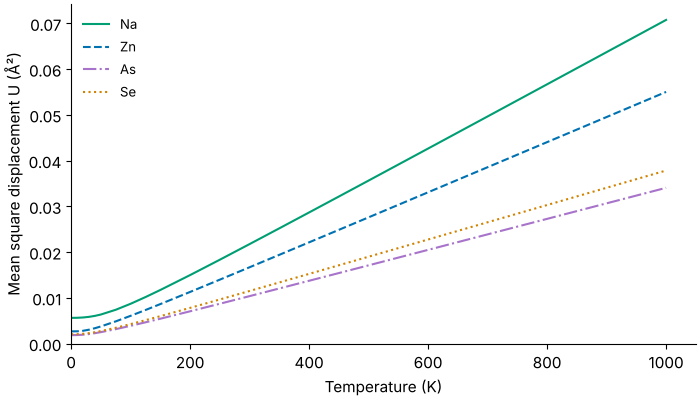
The harmonic mean square displacement along one direction in F2-1, averaged over directions and over each element's atoms. What remains at 0 K is zero-point motion.

#### The strongest X-ray line, worked through

For 3 1 −1, d = 2.0556 Å, so 2θ = 44.01° and sin θ/λ = 0.2432 per Å. Each element's sum is over its atoms in the calculated cell of 30, and holds their phases and thermal factors.

| Element | f (electrons) | Sum, real part | Imaginary part |
| --- | --- | --- | --- |
| Na | 7.72 | 4.952 | −2.110 |
| Zn | 22.72 | 10.350 | −4.491 |
| As | 24.62 | 5.284 | −2.295 |
| Se | 25.25 | 5.248 | −2.269 |

Adding f times each sum gives |F| = 584.1 electrons. The line's strength is |F|² times the number of equivalent reflections, 4, times the Lorentz and polarisation factor (1 + cos²2θ)/(sin²θ·cos θ) = 11.7. Neutrons have the same form without the factor 1 + cos²2θ.

#### Lines

From 2θ = 3.1° to 70°, 114 distinct reflections reach 1% of the strongest for X-rays or for neutrons. Reflections that overlap are listed apart.

| h k l | d (Å) | 2θ (°) | Equivalents | X-ray F (electrons) | X-ray strength (strongest = 100) | Neutron F (fm) | Neutron strength (strongest = 100) |
| --- | --- | --- | --- | --- | --- | --- | --- |
| 0 0 3 | 14.6726 | 6.02 | 2 | 25.9 | 6.1 | 0.5 | 0.0 |
| 0 0 6 | 7.3363 | 12.05 | 2 | 175.8 | 69.3 | 25.6 | 13.9 |
| 0 0 12 | 3.6682 | 24.24 | 2 | 353.5 | 66.7 | 77.4 | 32.4 |
| 1 1 0 | 3.5593 | 25.00 | 4 | 236.9 | 56.2 | 47.6 | 23.1 |
| 2 0 −1 | 3.5591 | 25.00 | 2 | 232.0 | 27.0 | 46.6 | 11.1 |
| 2 0 0 | 3.5553 | 25.03 | 2 | 109.7 | 6.0 | 22.1 | 2.5 |
| 1 1 −1 | 3.5553 | 25.03 | 4 | 102.3 | 10.5 | 20.5 | 4.3 |
| 1 1 1 | 3.5401 | 25.14 | 4 | 57.9 | 3.3 | 11.3 | 1.3 |
| 2 0 −2 | 3.5397 | 25.14 | 2 | 64.7 | 2.1 | 12.7 | 0.8 |
| 1 1 −2 | 3.5285 | 25.22 | 4 | 35.4 | 1.2 | 6.8 | 0.5 |
| 1 1 5 | 3.2696 | 27.25 | 4 | 63.9 | 3.4 | 21.5 | 4.0 |
| 2 0 −6 | 3.2685 | 27.26 | 2 | 71.3 | 2.1 | 23.8 | 2.5 |
| 1 1 −6 | 3.2364 | 27.54 | 4 | 42.9 | 1.5 | 9.8 | 0.8 |
| 1 1 6 | 3.1692 | 28.13 | 4 | 235.7 | 43.3 | 69.5 | 39.3 |
| 2 0 −7 | 3.1681 | 28.14 | 2 | 231.0 | 20.8 | 68.1 | 18.9 |
| 1 1 −7 | 3.1336 | 28.46 | 4 | 47.0 | 1.7 | 10.9 | 0.9 |
| 1 1 7 | 3.0627 | 29.13 | 4 | 74.7 | 4.0 | 20.7 | 3.3 |
| 2 0 −8 | 3.0615 | 29.15 | 2 | 80.8 | 2.4 | 22.5 | 1.9 |
| 1 1 −8 | 3.0256 | 29.50 | 4 | 40.3 | 1.1 | 10.4 | 0.8 |
| 1 1 8 | 2.9528 | 30.24 | 4 | 64.6 | 2.8 | 17.8 | 2.2 |
| 2 0 −9 | 2.9516 | 30.26 | 2 | 68.2 | 1.6 | 19.0 | 1.3 |
| 0 0 15 | 2.9345 | 30.44 | 2 | 74.8 | 1.8 | 12.0 | 0.5 |
| 2 0 8 | 2.9162 | 30.63 | 2 | 94.2 | 2.9 | 24.0 | 2.0 |
| 1 1 −9 | 2.9151 | 30.64 | 4 | 94.6 | 5.8 | 24.0 | 4.0 |
| 1 1 9 | 2.8420 | 31.45 | 4 | 106.1 | 6.9 | 29.8 | 5.9 |
| 2 0 −10 | 2.8408 | 31.47 | 2 | 101.6 | 3.2 | 28.5 | 2.7 |
| 2 0 9 | 2.8056 | 31.87 | 2 | 60.3 | 1.1 | 13.9 | 0.6 |
| 1 1 −10 | 2.8045 | 31.88 | 4 | 59.8 | 2.1 | 14.0 | 1.3 |
| 1 1 10 | 2.7323 | 32.75 | 4 | 88.1 | 4.4 | 22.9 | 3.2 |
| 2 0 −11 | 2.7311 | 32.76 | 2 | 85.6 | 2.1 | 22.3 | 1.5 |
| 1 1 −11 | 2.6955 | 33.21 | 4 | 43.5 | 1.0 | 12.5 | 0.9 |
| 1 1 11 | 2.6249 | 34.13 | 4 | 158.0 | 12.9 | 41.5 | 9.8 |
| 2 0 −12 | 2.6238 | 34.14 | 2 | 171.0 | 7.5 | 45.0 | 5.7 |
| 2 0 11 | 2.5902 | 34.60 | 2 | 74.4 | 1.4 | 29.5 | 2.4 |
| 1 1 −12 | 2.5892 | 34.62 | 4 | 74.5 | 2.8 | 29.9 | 4.9 |
| 1 1 12 | 2.5210 | 35.58 | 4 | 317.3 | 47.3 | 86.4 | 39.1 |
| 2 0 −13 | 2.5199 | 35.60 | 2 | 311.2 | 22.7 | 84.7 | 18.8 |
| 0 0 18 | 2.4454 | 36.72 | 2 | 309.7 | 21.0 | 84.5 | 17.7 |
| 1 1 15 | 2.2351 | 40.32 | 4 | 130.1 | 6.0 | 34.2 | 4.9 |
| 2 0 −16 | 2.2342 | 40.34 | 2 | 127.8 | 2.9 | 33.7 | 2.4 |
| 1 1 −16 | 2.2054 | 40.89 | 4 | 65.5 | 1.5 | 20.4 | 1.7 |
| 1 1 16 | 2.1491 | 42.01 | 4 | 62.2 | 1.3 | 15.7 | 1.0 |
| 1 1 −17 | 2.1210 | 42.59 | 4 | 67.7 | 1.4 | 20.8 | 1.6 |
| 0 0 21 | 2.0961 | 43.12 | 2 | 190.3 | 5.6 | 42.2 | 3.3 |
| 1 1 17 | 2.0678 | 43.74 | 4 | 116.5 | 4.0 | 29.2 | 3.1 |
| 2 0 −18 | 2.0669 | 43.76 | 2 | 129.8 | 2.5 | 32.7 | 1.9 |
| 0 2 0 | 2.0557 | 44.01 | 2 | 585.0 | 50.2 | 167.4 | 50.2 |
| 3 1 −1 | 2.0556 | 44.01 | 4 | 584.1 | 100.0 | 167.1 | 100.0 |
| 2 0 17 | 2.0419 | 44.33 | 2 | 166.1 | 4.0 | 54.7 | 5.3 |
| 1 1 −18 | 2.0412 | 44.34 | 4 | 173.8 | 8.7 | 57.1 | 11.5 |
| 1 1 18 | 1.9909 | 45.52 | 4 | 333.9 | 30.3 | 86.4 | 25.2 |
| 2 0 −19 | 1.9901 | 45.54 | 2 | 327.9 | 14.6 | 84.8 | 12.1 |
| 3 1 5 | 1.9796 | 45.80 | 4 | 131.8 | 4.7 | 25.1 | 2.1 |
| 0 2 6 | 1.9795 | 45.80 | 4 | 131.6 | 4.6 | 25.0 | 2.1 |
| 3 1 −7 | 1.9792 | 45.81 | 4 | 131.0 | 4.6 | 24.9 | 2.1 |
| 2 0 18 | 1.9665 | 46.12 | 2 | 141.0 | 2.6 | 45.5 | 3.4 |
| 1 1 −19 | 1.9658 | 46.14 | 4 | 131.9 | 4.6 | 42.6 | 6.0 |
| 1 1 −20 | 1.8947 | 47.98 | 4 | 74.6 | 1.3 | 22.1 | 1.5 |
| 0 0 24 | 1.8341 | 49.67 | 2 | 157.1 | 2.8 | 60.7 | 5.4 |
| 2 0 20 | 1.8282 | 49.84 | 2 | 122.7 | 1.7 | 34.0 | 1.7 |
| 1 1 −21 | 1.8276 | 49.86 | 4 | 126.7 | 3.5 | 35.2 | 3.6 |
| 3 1 11 | 1.7936 | 50.87 | 4 | 276.0 | 16.1 | 75.1 | 15.8 |
| 0 2 12 | 1.7933 | 50.88 | 4 | 277.7 | 16.3 | 75.5 | 16.0 |
| 3 1 −13 | 1.7929 | 50.89 | 4 | 278.3 | 16.3 | 75.7 | 16.0 |
| 2 2 −1 | 1.7801 | 51.28 | 4 | 181.7 | 6.8 | 45.2 | 5.7 |
| 4 0 −1 | 1.7801 | 51.28 | 2 | 188.6 | 3.7 | 47.1 | 3.1 |
| 2 2 0 | 1.7796 | 51.30 | 4 | 85.2 | 1.5 | 21.4 | 1.3 |
| 2 2 −6 | 1.7402 | 52.55 | 4 | 55.0 | 0.6 | 22.4 | 1.3 |
| 4 0 5 | 1.7248 | 53.05 | 2 | 186.1 | 3.3 | 66.8 | 5.8 |
| 2 2 −7 | 1.7245 | 53.06 | 4 | 179.5 | 6.2 | 64.4 | 10.8 |
| 2 2 −8 | 1.7067 | 53.66 | 4 | 62.0 | 0.7 | 21.1 | 1.1 |
| 2 2 8 | 1.6802 | 54.58 | 4 | 74.3 | 1.0 | 22.9 | 1.3 |
| 4 0 8 | 1.6658 | 55.09 | 2 | 83.0 | 0.6 | 28.7 | 1.0 |
| 2 2 −10 | 1.6654 | 55.10 | 4 | 76.4 | 1.0 | 26.4 | 1.7 |
| 2 2 −11 | 1.6424 | 55.94 | 4 | 66.2 | 0.7 | 20.9 | 1.1 |
| 0 0 27 | 1.6303 | 56.39 | 2 | 132.4 | 1.5 | 40.8 | 2.0 |
| 4 0 10 | 1.6186 | 56.83 | 2 | 112.0 | 1.0 | 35.4 | 1.5 |
| 2 2 −12 | 1.6182 | 56.85 | 4 | 132.6 | 2.9 | 42.0 | 4.1 |
| 2 2 11 | 1.6102 | 57.16 | 4 | 60.8 | 0.6 | 28.0 | 1.8 |
| 4 0 11 | 1.5934 | 57.82 | 2 | 253.5 | 5.1 | 82.4 | 7.7 |
| 2 2 −13 | 1.5929 | 57.84 | 4 | 244.7 | 9.4 | 79.6 | 14.4 |
| 3 1 17 | 1.5739 | 58.60 | 4 | 242.4 | 9.0 | 79.0 | 13.9 |
| 0 2 18 | 1.5736 | 58.62 | 4 | 243.4 | 9.1 | 79.3 | 14.0 |
| 3 1 −19 | 1.5732 | 58.63 | 4 | 243.4 | 9.1 | 79.4 | 14.1 |
| 4 0 14 | 1.5133 | 61.20 | 2 | 105.2 | 0.8 | 32.8 | 1.1 |
| 2 2 −16 | 1.5128 | 61.22 | 4 | 101.8 | 1.4 | 31.9 | 2.1 |
| 2 0 26 | 1.4979 | 61.90 | 2 | 96.4 | 0.6 | 32.9 | 1.1 |
| 1 1 −27 | 1.4974 | 61.92 | 4 | 101.2 | 1.4 | 34.4 | 2.4 |
| 3 1 20 | 1.4680 | 63.30 | 4 | 151.7 | 3.0 | 39.7 | 3.1 |
| 0 2 21 | 1.4677 | 63.32 | 4 | 152.8 | 3.0 | 40.0 | 3.2 |
| 1 1 27 | 1.4674 | 63.33 | 4 | 73.9 | 0.7 | 25.3 | 1.3 |
| 3 1 −22 | 1.4673 | 63.33 | 4 | 153.5 | 3.0 | 40.1 | 3.2 |
| 2 2 −18 | 1.4576 | 63.81 | 4 | 106.4 | 1.4 | 31.2 | 1.9 |
| 2 0 27 | 1.4529 | 64.04 | 2 | 126.6 | 1.0 | 40.9 | 1.6 |
| 1 1 −28 | 1.4524 | 64.06 | 4 | 121.1 | 1.8 | 39.2 | 3.0 |
| 2 2 17 | 1.4487 | 64.24 | 4 | 134.4 | 2.3 | 51.4 | 5.1 |
| 4 0 −19 | 1.4481 | 64.27 | 2 | 146.4 | 1.3 | 55.8 | 3.0 |
| 4 0 17 | 1.4304 | 65.17 | 2 | 281.3 | 4.8 | 84.3 | 6.8 |
| 2 2 −19 | 1.4299 | 65.19 | 4 | 272.4 | 9.0 | 81.5 | 12.7 |
| 2 2 18 | 1.4210 | 65.65 | 4 | 114.4 | 1.6 | 42.5 | 3.4 |
| 4 0 −20 | 1.4204 | 65.68 | 2 | 99.2 | 0.6 | 37.0 | 1.3 |
| 1 1 29 | 1.3829 | 67.70 | 4 | 83.5 | 0.8 | 29.4 | 1.6 |
| 2 0 29 | 1.3698 | 68.43 | 2 | 115.7 | 0.7 | 34.1 | 1.0 |
| 1 1 −30 | 1.3695 | 68.46 | 4 | 122.3 | 1.6 | 36.0 | 2.3 |
| 3 1 23 | 1.3689 | 68.49 | 4 | 131.7 | 1.9 | 57.1 | 5.8 |
| 0 2 24 | 1.3686 | 68.51 | 4 | 133.7 | 1.9 | 57.9 | 6.0 |
| 3 1 −25 | 1.3682 | 68.53 | 4 | 135.1 | 2.0 | 58.4 | 6.1 |
| 2 2 20 | 1.3661 | 68.65 | 4 | 100.1 | 1.1 | 32.0 | 1.8 |
| 4 0 −22 | 1.3656 | 68.68 | 2 | 106.2 | 0.6 | 34.2 | 1.0 |
| 1 3 0 | 1.3457 | 69.84 | 4 | 156.1 | 2.6 | 44.7 | 3.5 |
| 4 2 −1 | 1.3457 | 69.84 | 4 | 159.0 | 2.6 | 45.5 | 3.6 |
| 5 1 −2 | 1.3456 | 69.84 | 4 | 149.5 | 2.3 | 42.7 | 3.2 |
| 1 1 30 | 1.3439 | 69.94 | 4 | 240.0 | 6.0 | 90.4 | 14.1 |
| 2 0 −31 | 1.3436 | 69.97 | 2 | 237.1 | 2.9 | 89.2 | 6.9 |

### Limits

As a test, six supercells were drawn from the harmonic phonons' own distribution of displacements, with zero-point motion. This is the rms force that the harmonic constants miss in them, as a share of the whole, at the first of 100, 300 and 600 K where it passes 40%. A large share need not shift an element's mean frequency much.

| T (K) | All atoms of F2-1 | Na | Zn | As | Se |
| --- | --- | --- | --- | --- | --- |
| 600 | 46% | 45% | 48% | 33% | 55% |

Texture, absorption, anomalous scattering and diffuse scattering are left out. In F2-1 46% of the rms force at 600 K isn't harmonic, so its values at that temperature and above are rough. No separate long-range electric term is added to the phonons, so the splitting of longitudinal from transverse optical modes is missing at Γ and rough near it.

## Local structure and the atoms' vibrations of polymorph F2-1

The phonons here are calculated in the learned interatomic potential that was used for the structure search.

Total scattering and X-ray absorption fine structure see distances between atoms, blurred by vibration. Neighbours tend to move together, so the blur is less than their separate motions would give. For two atoms joined by the unit vector d, the mean square relative displacement is σ² = d·U₁·d + d·U₂·d − 2⟨(d·u₁)(d·u₂)⟩, where U is an atom's own mean square displacement and the last term is summed over all the phonons with their phases.

### Polymorph F2-1

The phonons are the learned potential's, from a supercell of 630 atoms and a mesh of 20×20×2 wave vectors. Distances are those of its static structure, with no thermal expansion.

#### Near contacts

Each row is a set of contacts that symmetry makes equal, in the first shell of its two elements. Two elements are listed if their shortest distance is within 1.25 times the larger of their nearest-neighbour distances. A shell ends at the widest gap in their distances that begins within 1.35 times the shortest. σ² is in Å². The last column is the share of the two atoms' separate motion at 300 K that their moving together removes.

| Pair | Length (Å) | In the primitive cell | σ² at 20 K | σ² at 100 K | σ² at 200 K | σ² at 300 K | σ² at 450 K | σ² at 600 K | Correlation |
| --- | --- | --- | --- | --- | --- | --- | --- | --- | --- |
| Na–Zn | 3.293 | 3 | 0.0074 | 0.0108 | 0.0183 | 0.0265 | 0.0391 | 0.0519 | 29% |
| Na–Zn | 3.321 | 3 | 0.0075 | 0.0117 | 0.0203 | 0.0294 | 0.0435 | 0.0577 | 30% |
| Na–Zn | 3.328 | 3 | 0.0076 | 0.0121 | 0.0209 | 0.0304 | 0.0449 | 0.0596 | 30% |
| Na–Zn | 3.328 | 3 | 0.0076 | 0.0124 | 0.0215 | 0.0313 | 0.0463 | 0.0615 | 30% |
| Na–Zn | 3.333 | 3 | 0.0077 | 0.0126 | 0.0221 | 0.0321 | 0.0476 | 0.0631 | 31% |
| Na–Zn | 3.373 | 3 | 0.0079 | 0.0123 | 0.0214 | 0.0311 | 0.0460 | 0.0610 | 28% |
| Na–Zn | 3.683 | 3 | 0.0074 | 0.0109 | 0.0186 | 0.0269 | 0.0397 | 0.0526 | 25% |
| Na–Zn | 3.705 | 3 | 0.0074 | 0.0109 | 0.0186 | 0.0269 | 0.0397 | 0.0527 | 24% |
| Na–Zn | 3.708 | 3 | 0.0074 | 0.0111 | 0.0189 | 0.0273 | 0.0403 | 0.0535 | 25% |
| Na–Zn | 3.720 | 3 | 0.0074 | 0.0111 | 0.0189 | 0.0274 | 0.0405 | 0.0536 | 24% |
| Na–Zn | 3.726 | 3 | 0.0074 | 0.0111 | 0.0189 | 0.0274 | 0.0404 | 0.0536 | 24% |
| Na–Zn | 3.726 | 3 | 0.0074 | 0.0111 | 0.0189 | 0.0274 | 0.0405 | 0.0537 | 24% |
| Na–As | 3.052 | 3 | 0.0064 | 0.0089 | 0.0148 | 0.0212 | 0.0312 | 0.0413 | 31% |
| Na–As | 3.055 | 3 | 0.0064 | 0.0088 | 0.0146 | 0.0210 | 0.0308 | 0.0408 | 32% |
| Na–As | 3.079 | 3 | 0.0065 | 0.0092 | 0.0152 | 0.0219 | 0.0323 | 0.0427 | 29% |
| Na–As | 3.086 | 3 | 0.0065 | 0.0092 | 0.0152 | 0.0219 | 0.0322 | 0.0427 | 29% |
| Na–As | 3.099 | 3 | 0.0069 | 0.0098 | 0.0165 | 0.0238 | 0.0350 | 0.0464 | 29% |
| Na–As | 3.168 | 3 | 0.0072 | 0.0106 | 0.0180 | 0.0261 | 0.0385 | 0.0511 | 24% |
| Na–Se | 3.018 | 3 | 0.0067 | 0.0092 | 0.0153 | 0.0221 | 0.0325 | 0.0431 | 34% |
| Na–Se | 3.021 | 3 | 0.0068 | 0.0093 | 0.0156 | 0.0224 | 0.0330 | 0.0437 | 34% |
| Na–Se | 3.028 | 3 | 0.0068 | 0.0093 | 0.0156 | 0.0224 | 0.0330 | 0.0437 | 33% |
| Na–Se | 3.039 | 3 | 0.0069 | 0.0096 | 0.0160 | 0.0231 | 0.0341 | 0.0451 | 32% |
| Na–Se | 3.040 | 3 | 0.0068 | 0.0096 | 0.0160 | 0.0231 | 0.0340 | 0.0450 | 32% |
| Na–Se | 3.043 | 3 | 0.0069 | 0.0097 | 0.0162 | 0.0233 | 0.0344 | 0.0456 | 31% |
| Zn–As | 2.377 | 3 | 0.0019 | 0.0021 | 0.0029 | 0.0039 | 0.0055 | 0.0073 | 80% |
| Zn–As | 2.396 | 3 | 0.0020 | 0.0023 | 0.0031 | 0.0043 | 0.0061 | 0.0080 | 77% |
| Zn–As | 2.399 | 3 | 0.0020 | 0.0023 | 0.0032 | 0.0044 | 0.0063 | 0.0082 | 77% |
| Zn–As | 2.404 | 3 | 0.0021 | 0.0023 | 0.0033 | 0.0044 | 0.0064 | 0.0083 | 78% |
| Zn–As | 2.405 | 3 | 0.0021 | 0.0023 | 0.0033 | 0.0045 | 0.0064 | 0.0084 | 77% |
| Zn–As | 2.407 | 3 | 0.0021 | 0.0024 | 0.0034 | 0.0046 | 0.0066 | 0.0086 | 77% |
| Zn–As | 2.475 | 1 | 0.0024 | 0.0028 | 0.0041 | 0.0057 | 0.0083 | 0.0109 | 79% |
| Zn–As | 2.476 | 1 | 0.0024 | 0.0028 | 0.0041 | 0.0057 | 0.0082 | 0.0108 | 79% |
| Zn–As | 2.477 | 1 | 0.0024 | 0.0028 | 0.0041 | 0.0057 | 0.0083 | 0.0109 | 79% |
| Zn–As | 2.479 | 1 | 0.0025 | 0.0028 | 0.0042 | 0.0058 | 0.0084 | 0.0110 | 79% |
| Zn–As | 2.482 | 1 | 0.0025 | 0.0028 | 0.0042 | 0.0059 | 0.0085 | 0.0111 | 79% |
| Zn–As | 2.508 | 1 | 0.0027 | 0.0032 | 0.0048 | 0.0067 | 0.0098 | 0.0129 | 78% |
| Zn–Se | 2.548 | 3 | 0.0030 | 0.0037 | 0.0060 | 0.0085 | 0.0124 | 0.0164 | 65% |
| Zn–Se | 2.559 | 3 | 0.0031 | 0.0041 | 0.0067 | 0.0095 | 0.0140 | 0.0185 | 64% |
| Zn–Se | 2.559 | 3 | 0.0031 | 0.0042 | 0.0068 | 0.0097 | 0.0143 | 0.0189 | 64% |
| Zn–Se | 2.562 | 3 | 0.0031 | 0.0041 | 0.0067 | 0.0096 | 0.0140 | 0.0185 | 64% |
| Zn–Se | 2.564 | 3 | 0.0031 | 0.0042 | 0.0069 | 0.0099 | 0.0145 | 0.0192 | 63% |
| Zn–Se | 2.564 | 3 | 0.0031 | 0.0041 | 0.0068 | 0.0097 | 0.0142 | 0.0188 | 63% |
| Zn–Se | 3.022 | 1 | 0.0081 | 0.0219 | 0.0421 | 0.0627 | 0.0937 | 0.1248 | −7% |
| Zn–Se | 3.036 | 1 | 0.0074 | 0.0186 | 0.0356 | 0.0529 | 0.0790 | 0.1052 | −2% |
| Zn–Se | 3.051 | 1 | 0.0066 | 0.0153 | 0.0289 | 0.0429 | 0.0641 | 0.0853 | 5% |
| Zn–Se | 3.082 | 1 | 0.0077 | 0.0200 | 0.0384 | 0.0571 | 0.0854 | 0.1137 | −5% |
| Zn–Se | 3.105 | 1 | 0.0071 | 0.0171 | 0.0326 | 0.0485 | 0.0724 | 0.0964 | 1% |

Where a shell is narrow, a measurement sees its thermal σ² and the static variance of its lengths added together. By kind, and split at any gap of over 0.2 Å, these are:

| Pair | Contacts in the primitive cell | Mean length (Å) | Static variance (Å²) | Thermal σ² at 20 K (Å²) | At 300 K | Range of lengths (Å) | Range of σ² at 300 K |
| --- | --- | --- | --- | --- | --- | --- | --- |
| Na–Zn from 3.29 Å | 18 | 3.329 | 0.0006 | 0.0076 | 0.0301 | 3.293 to 3.373 | 0.0265 to 0.0321 |
| Na–Zn from 3.68 Å | 18 | 3.711 | 0.0002 | 0.0074 | 0.0272 | 3.683 to 3.726 | 0.0269 to 0.0274 |
| Na–As | 18 | 3.090 | 0.0015 | 0.0066 | 0.0226 | 3.052 to 3.168 | 0.0210 to 0.0261 |
| Na–Se | 18 | 3.031 | 0.0001 | 0.0068 | 0.0227 | 3.018 to 3.043 | 0.0221 to 0.0233 |
| Zn–As | 24 | 2.419 | 0.0015 | 0.0021 | 0.0047 | 2.377 to 2.508 | 0.0039 to 0.0067 |
| Zn–Se from 2.55 Å | 18 | 2.559 | 0.0000 | 0.0031 | 0.0095 | 2.548 to 2.564 | 0.0085 to 0.0099 |
| Zn–Se from 3.02 Å | 5 | 3.059 | 0.0009 | 0.0074 | 0.0528 | 3.022 to 3.105 | 0.0429 to 0.0627 |

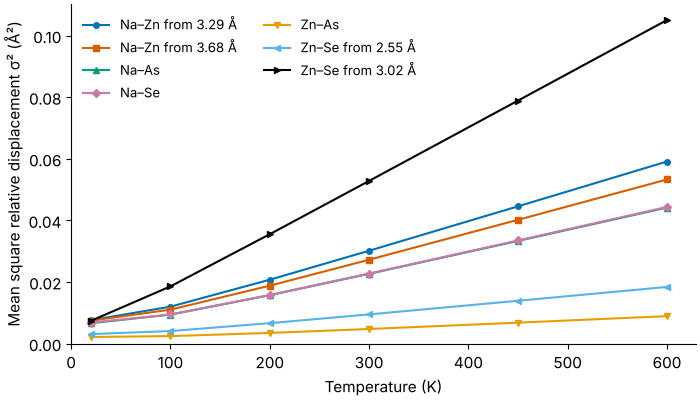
The mean σ² of each kind of near contact in F2-1. A stiff bond has a small value that rises slowly.

#### Pair distribution

Every pair within 13.5 Å adds a Gaussian of variance σ² at its distance. With ρᵢⱼ(r) the pairs of two elements per Å and per atom, each counted from both of its atoms, ρ the atoms per Å³ and w an element's weight, G(r) = Σ wᵢ·wⱼ·ρᵢⱼ(r)/(⟨w⟩²·r) − 4πr·ρ. Here ρ = 1/21.367. For X-rays w is taken as the atomic number, and for neutrons it is the natural element's scattering length in pymatgen's table. At 300 K, in 1/Å²:

| r (Å) | X-rays | neutrons |
| --- | --- | --- |
| 1.20 | −0.71 | −0.71 |
| 1.30 | −0.76 | −0.76 |
| 1.40 | −0.82 | −0.82 |
| 1.50 | −0.88 | −0.88 |
| 1.60 | −0.94 | −0.94 |
| 1.70 | −1.00 | −1.00 |
| 1.80 | −1.06 | −1.06 |
| 1.90 | −1.12 | −1.12 |
| 2.00 | −1.18 | −1.18 |
| 2.10 | −1.23 | −1.23 |
| 2.20 | −1.24 | −1.25 |
| 2.30 | 0.19 | −0.07 |
| 2.40 | 3.84 | 3.02 |
| 2.50 | 2.93 | 2.48 |
| 2.60 | 1.20 | 1.07 |
| 2.70 | −0.54 | −0.53 |
| 2.80 | −1.05 | −0.92 |
| 2.90 | −0.60 | −0.30 |
| 3.00 | 0.10 | 0.51 |
| 3.10 | 0.50 | 0.86 |
| 3.20 | 0.29 | 0.49 |
| 3.30 | −0.35 | −0.26 |
| 3.40 | −1.03 | −0.94 |
| 3.50 | −1.48 | −1.37 |
| 3.60 | −1.67 | −1.53 |
| 3.70 | −1.71 | −1.57 |
| 3.80 | −1.56 | −1.45 |
| 3.90 | −0.60 | −0.57 |
| 4.00 | 2.11 | 1.98 |
| 4.10 | 4.47 | 4.23 |
| 4.20 | 3.06 | 2.92 |
| 4.30 | 0.22 | 0.23 |
| 4.40 | −1.07 | −1.02 |
| 4.50 | −1.04 | −1.05 |
| 4.60 | −0.18 | −0.40 |
| 4.70 | 1.16 | 0.70 |
| 4.80 | 1.85 | 1.36 |
| 4.90 | 1.40 | 1.15 |
| 5.00 | 0.80 | 0.83 |
| 5.10 | 0.50 | 0.68 |
| 5.20 | −0.01 | 0.19 |
| 5.30 | −0.91 | −0.74 |
| 5.40 | −1.78 | −1.62 |
| 5.50 | −2.25 | −2.09 |
| 5.60 | −2.20 | −2.04 |
| 5.70 | −1.64 | −1.50 |
| 5.80 | −0.95 | −0.82 |
| 5.90 | −0.65 | −0.54 |
| 6.00 | −0.59 | −0.56 |
| 6.10 | 0.01 | −0.13 |
| 6.20 | 1.37 | 1.03 |
| 6.30 | 2.11 | 1.78 |
| 6.40 | 1.33 | 1.31 |
| 6.50 | 0.29 | 0.55 |
| 6.60 | −0.25 | 0.09 |
| 6.70 | −0.74 | −0.44 |
| 6.80 | −1.25 | −0.99 |
| 6.90 | −1.10 | −0.87 |
| 7.00 | 0.26 | 0.47 |
| 7.10 | 1.75 | 1.95 |
| 7.20 | 1.62 | 1.82 |
| 7.30 | 0.38 | 0.50 |
| 7.40 | −0.56 | −0.62 |
| 7.50 | −0.94 | −1.17 |
| 7.60 | −1.03 | −1.30 |
| 7.70 | −1.04 | −1.29 |
| 7.80 | −1.21 | −1.41 |
| 7.90 | −1.50 | −1.63 |
| 8.00 | −1.32 | −1.37 |

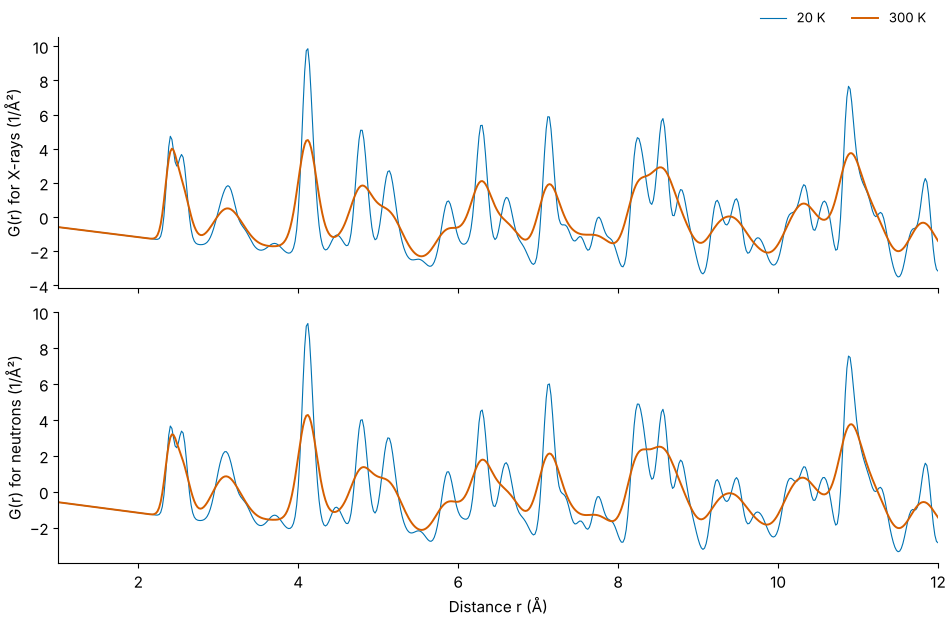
The reduced pair distribution function of F2-1 at 20 and 300 K, weighted for X-rays and for neutrons. The peaks' widths come from harmonic vibration alone, with no instrument's blur.

#### Kinetic energies and isotopes

An atom's kinetic energy K is half of its share of every mode's energy, and its mean force constant is its mass times its mean square angular frequency. K exceeds the classical 3kT/2 by an amount that, when hot, goes as the force constant over the mass, so among one element's sites the stiffest draws the heavy isotopes most. Modes too soft to count elsewhere are given their classical energy here. For a nominal isotope one unit heavier than the element's mean mass m, whether or not it has one, ln β = (K/kT − 3/2)/(m + 1), to first order in the mass. For the first site below at 300 K that is (40.216/25.852 − 1.5)/(22.99 + 1) = 2.32×10⁻³. Between two phases at equilibrium the difference of their 1000 ln β is the vibrational part of the fractionation, per thousand. In the heaviest elements the nucleus's size matters more.

| Element | Atoms | Nearest neighbour (Å) | K at 20 K (meV) | K at 300 K | K at 600 K | Force constant (N/m) | 1000 ln β at 300 K | At 600 K |
| --- | --- | --- | --- | --- | --- | --- | --- | --- |
| Na | 1 | 3.028 | 12.715 | 40.216 | 78.280 | 26 | 2.32 | 0.58 |
| Na | 1 | 3.055 | 13.635 | 40.427 | 78.386 | 30 | 2.66 | 0.67 |
| Na | 1 | 3.021 | 12.780 | 40.229 | 78.286 | 27 | 2.34 | 0.59 |
| Na | 1 | 3.099 | 12.549 | 40.176 | 78.259 | 26 | 2.25 | 0.57 |
| Na | 1 | 3.018 | 12.846 | 40.244 | 78.294 | 27 | 2.36 | 0.59 |
| Na | 1 | 3.052 | 13.660 | 40.434 | 78.390 | 30 | 2.67 | 0.67 |
| Zn | 1 | 2.377 | 14.329 | 41.049 | 78.711 | 120 | 1.32 | 0.34 |
| Zn | 1 | 2.508 | 12.109 | 40.228 | 78.287 | 76 | 0.84 | 0.21 |
| Zn | 1 | 2.479 | 12.077 | 40.250 | 78.299 | 77 | 0.86 | 0.22 |
| Zn | 1 | 2.405 | 13.365 | 40.815 | 78.591 | 108 | 1.19 | 0.30 |
| Zn | 1 | 2.399 | 13.402 | 40.844 | 78.606 | 109 | 1.20 | 0.31 |
| Zn | 1 | 2.475 | 11.981 | 40.231 | 78.289 | 76 | 0.85 | 0.21 |
| Zn | 1 | 2.482 | 12.006 | 40.233 | 78.290 | 76 | 0.85 | 0.21 |
| Zn | 1 | 2.404 | 13.460 | 40.821 | 78.593 | 108 | 1.19 | 0.30 |
| Zn | 1 | 2.396 | 13.557 | 40.881 | 78.625 | 111 | 1.23 | 0.31 |
| Zn | 1 | 2.476 | 12.026 | 40.239 | 78.293 | 77 | 0.85 | 0.21 |
| Zn | 1 | 2.477 | 12.063 | 40.249 | 78.298 | 77 | 0.86 | 0.22 |
| Zn | 1 | 2.407 | 13.255 | 40.795 | 78.580 | 107 | 1.18 | 0.30 |
| As | 1 | 2.377 | 16.164 | 41.506 | 78.944 | 166 | 1.39 | 0.35 |
| As | 1 | 2.405 | 16.264 | 41.465 | 78.921 | 163 | 1.37 | 0.35 |
| As | 1 | 2.399 | 16.279 | 41.484 | 78.931 | 164 | 1.38 | 0.35 |
| As | 1 | 2.404 | 16.143 | 41.437 | 78.907 | 161 | 1.35 | 0.34 |
| As | 1 | 2.396 | 16.329 | 41.506 | 78.942 | 166 | 1.39 | 0.35 |
| As | 1 | 2.407 | 16.257 | 41.460 | 78.918 | 163 | 1.37 | 0.35 |
| Se | 1 | 2.548 | 12.131 | 40.180 | 78.262 | 89 | 0.68 | 0.17 |
| Se | 1 | 2.559 | 11.948 | 40.141 | 78.242 | 86 | 0.66 | 0.17 |
| Se | 1 | 2.564 | 11.903 | 40.129 | 78.236 | 85 | 0.65 | 0.16 |
| Se | 1 | 2.562 | 11.916 | 40.132 | 78.238 | 86 | 0.65 | 0.16 |
| Se | 1 | 2.564 | 11.957 | 40.139 | 78.241 | 86 | 0.66 | 0.17 |
| Se | 1 | 2.559 | 11.933 | 40.139 | 78.242 | 86 | 0.66 | 0.17 |

### Limits

As a test, six supercells were drawn from the harmonic phonons' own distribution of displacements, with zero-point motion. This is the rms force that the harmonic constants miss in them, as a share of the whole, at the first of 100, 300 and 600 K where it passes 40%. A large share need not shift an element's mean frequency much.

| T (K) | All atoms of F2-1 | Na | Zn | As | Se |
| --- | --- | --- | --- | --- | --- |
| 600 | 46% | 45% | 48% | 33% | 55% |

The motion is harmonic, so the peaks are symmetric. These values have no error bar of their own. In F2-1 46% of the rms force at 600 K isn't harmonic, so its values at that temperature and above are rough. No separate long-range electric term is added to the phonons, so the splitting of longitudinal from transverse optical modes is missing at Γ and rough near it.

## Optical properties of NaZn2AsSe in polymorph F2-1

It is one ordered structure, in space group Cm.

#### Set-up

The cell has 30 atoms, and these vectors in Å, which fix the axes x, y and z and all fractional coordinates: a₁ = (4.0960, 0.0001, 0.0000); a₂ = (2.0480, 3.5471, -0.0001); a₃ = (0.0010, 2.3420, 43.6126). The ground state is that of r²SCAN+rVV10 in VASP, at 600 eV on a 7×7×1 mesh, with 312 valence electrons.

```
       N       E                     dE             d eps       ncg     rms          rms(c)
DAV:   1    -0.313023302964E+03   -0.31302E+03   -0.83133E+00 14265   0.231E+01    0.322E+00
DAV:   2    -0.312754720707E+03    0.26858E+00   -0.17793E+00 13590   0.195E+01    0.953E-01
DAV:   3    -0.312753882858E+03    0.83785E-03   -0.14609E-01 14775   0.642E+00    0.481E-01
DAV:   4    -0.312751172534E+03    0.27103E-02   -0.39724E-02 13590   0.330E+00    0.180E-01
DAV:   5    -0.312751164990E+03    0.75439E-05   -0.68894E-03 15465   0.105E+00    0.106E-01
DAV:   6    -0.312750464860E+03    0.70013E-03   -0.12310E-03 15345   0.506E-01    0.323E-02
DAV:   7    -0.312750206324E+03    0.25854E-03   -0.41217E-04 12240   0.345E-01    0.138E-02
DAV:   8    -0.312750147066E+03    0.59258E-04   -0.61815E-05 10110   0.111E-01    0.755E-03
DAV:   9    -0.312750110988E+03    0.36078E-04   -0.18561E-05  8760   0.685E-02    0.344E-03
DAV:  10    -0.312750093540E+03    0.17448E-04   -0.66815E-06  6885   0.378E-02    0.127E-03
DAV:  11    -0.312750090733E+03    0.28071E-05   -0.28805E-06  6330   0.189E-02
   1 F= -.31275009E+03 E0= -.31275009E+03  d E =-.200868E-14
```

Its density was then held while many empty bands were found on other meshes. ε₂ is the sum of the squared dipoles of all the vertical transitions at each energy, broadened by Gaussians of 0.1 eV, since tetrahedra need too much memory in so large a cell. This treats electrons and holes as independent, so it has no excitons, no local fields and no transitions that need a phonon. These are the optical run's main settings.

```
ENCUT = 600
NBANDS = 341
ISMEAR = 0
SIGMA = 0.1
METAGGA = R2SCAN
LUSE_VDW = True
BPARAM = 11.95
CPARAM = 0.0093
ICHARG = 11
LOPTICS = True
OMEGAMAX = 120
NEDOS = 12001
CSHIFT = 1e-06
```

#### Convergence

Both meshes are moved off Γ by half a step, along each axis that has more than one point. A point that lies right on a light band's edge gives that edge too much weight, and here the edge is at Γ.

On the 4×4×1 mesh VASP's real part begins with the static tensor:

```
  frequency dependent      REAL DIELECTRIC FUNCTION (independent particle, no local field effects) density-density
     E(ev)        X           Y           Z
    0.000000    6.560593    8.216460    6.907210
```

On the 7×7×1 mesh VASP's real part begins with the static tensor:

```
  frequency dependent      REAL DIELECTRIC FUNCTION (independent particle, no local field effects) density-density
     E(ev)        X           Y           Z
    0.000000    7.807127    8.305356    6.938229
```

| Mesh | Distinct points | Bands | Complete to (eV) | Least direct gap (eV) | ε₁(0) along x | Along y | Along z | Mean |
| --- | --- | --- | --- | --- | --- | --- | --- | --- |
| 4×4×1 | 8 | 360 | 23.45 | 1.799 | 6.559 | 8.215 | 6.906 | 7.227 |
| 7×7×1 | 25 | 360 | 23.1 | 1.163 | 7.805 | 8.303 | 6.937 | 7.682 |

A run is complete up to its top band's lowest level, measured from the valence top. VASP rounds the number of bands up to suit its processors, so two meshes can have unlike numbers. The finer mesh is the one used from here on. As a check, the static limit was also summed directly from the dipoles at the mesh's points, as ε = 1 + (8π e²/V) Σ w r²/ΔE, where r² is the squared dipole as a mean over x, y and z, with e² = 14.400 eV Å, V = 633.65 Å³ and w each point's weight with its spins. That gives 7.682, against 7.684 from VASP. Up to 21 eV, where both runs are complete, this sum is 7.182 on the coarser mesh and 7.638 on the finer. The table shows how this sum and the oscillator strengths build up with the transitions' energy.

| Up to (eV) | ε₁(0) so far | Electrons' worth of strength |
| --- | --- | --- |
| 2 | 1.070 | 0.10 |
| 3 | 1.608 | 1.74 |
| 4 | 2.714 | 8.27 |
| 5 | 4.666 | 26.40 |
| 6 | 5.839 | 42.46 |
| 7 | 6.544 | 56.00 |
| 8 | 7.009 | 67.86 |
| 9 | 7.212 | 74.48 |
| 10 | 7.334 | 79.50 |
| 12 | 7.477 | 87.26 |
| 14 | 7.544 | 92.36 |
| 16 | 7.583 | 96.36 |
| 18 | 7.611 | 100.06 |
| 20 | 7.630 | 103.22 |
| 22 | 7.644 | 106.16 |
| 24 | 7.654 | 108.43 |
| 26 | 7.661 | 110.43 |
| 28 | 7.666 | 112.15 |
| 30 | 7.670 | 113.85 |
| all | 7.682 | 122.23 |

A complete set of bands would give about the cell's 312 electrons, so 190 are missing, all in transitions above 23.1 eV. One electron's strength at the energy ΔE adds (4π e² ħ²/mV)/ΔE² = 2.18 eV²/ΔE² to the static permittivity. So the permittivity here is too low, by at most 190 × 2.18/23.1² = 0.77, and by less as far as those transitions lie higher.

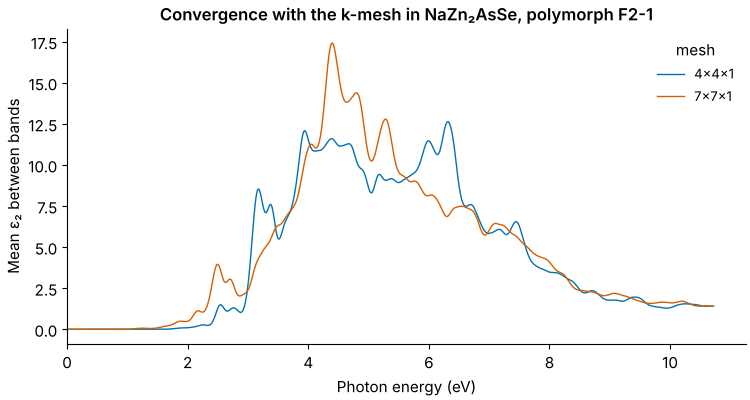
The mean ε₂ of transitions between bands on each k-mesh, as calculated, with no shift and no further smoothing.

#### The gap

The band edges were sought on the finer mesh and in a further run at the held density, at Γ and at the band edges' own points. These are VASP's levels in eV round the gap, where the edges and the least direct gap lie.

```
 k-point     2 :       0.0000    0.0000    0.0000
  band No.  band energies     occupation
    155       3.1293      2.00000
    156       3.1303      2.00000
    157       3.8525      0.00000
    158       4.1004      0.00000
```

So r²SCAN+rVV10 has the valence top at Γ and the conduction bottom at Γ, and its gap is 3.8525 − 3.1303 = 0.722 eV. The least direct gap is 0.722 eV, at Γ.

A semilocal functional tends to make gaps too narrow, so the levels were calculated again in the hybrid HSE06. A gap needs fewer k-points than a spectrum does. It was run at 500 eV on a 4×4×1 mesh, with the band edges' own points added at no weight where the mesh lacks them. r²SCAN was run first with the same settings and no rVV10, to give the starting orbitals and a gap to compare with.

```
 k-point     1 :       0.0000    0.0000    0.0000
  band No.  band energies     occupation
    155       3.1597      2.00000
    156       3.1606      2.00000
    157       3.9128      0.00000
    158       4.1509      0.00000
```

Its gap is 3.9128 − 3.1606 = 0.752 eV, and its least direct gap among these few points 0.752 eV. The hybrid then took these settings and cycles.

```
ENCUT = 500
NBANDS = 180
GGA = PE
LHFCALC = True
HFSCREEN = 0.20787
PRECFOCK = Fast
```

```
       N       E                     dE             d eps       ncg     rms          rms(c)
DAV:   1    -0.103222659787E+03   -0.10322E+03   -0.94844E+00  5460   0.326E+01    0.465E+00
DAV:   2    -0.103346528681E+03   -0.12387E+00   -0.14462E+00  5628   0.605E+00    0.379E+00
DAV:   3    -0.103324130469E+03    0.22398E-01   -0.66459E-02  4968   0.280E+00    0.280E+00
DAV:   4    -0.103315109963E+03    0.90205E-02   -0.18660E-02  4632   0.129E+00    0.199E+00
DAV:   5    -0.103310997199E+03    0.41128E-02   -0.36244E-03  3312   0.451E-01    0.142E+00
DAV:   6    -0.103308696263E+03    0.23009E-02   -0.13054E-03  2520   0.228E-01    0.105E+00
DAV:   7    -0.103307412482E+03    0.12838E-02   -0.98119E-04  2292   0.215E-01    0.733E-01
DAV:   8    -0.103306704267E+03    0.70821E-03   -0.48545E-04  2124   0.222E-01    0.541E-01
DAV:   9    -0.103306330317E+03    0.37395E-03   -0.53926E-04  2124   0.155E-01    0.393E-01
DAV:  10    -0.103306133233E+03    0.19708E-03   -0.39478E-04  2052   0.186E-01
   1 F= -.10330613E+03 E0= -.10330613E+03  d E =-.459063E-35
```

These are its levels at every point that was run.

```
 k-point     1 :       0.0000    0.0000    0.0000
  band No.  band energies     occupation
    155       2.9068      2.00000
    156       2.9080      2.00000
    157       4.0292      0.00000
    158       4.3345      0.00000
 k-point     2 :       0.2500    0.0000    0.0000
  band No.  band energies     occupation
    155       1.9214      2.00000
    156       2.0369      2.00000
    157       5.3709      0.00000
    158       5.5073      0.00000
 k-point     3 :       0.5000    0.0000    0.0000
  band No.  band energies     occupation
    155       1.2939      2.00000
    156       1.3973      2.00000
    157       4.5322      0.00000
    158       5.0357      0.00000
 k-point     4 :       0.0000    0.2500    0.0000
  band No.  band energies     occupation
    155       1.9203      2.00000
    156       2.0361      2.00000
    157       5.3739      0.00000
    158       5.5068      0.00000
 k-point     5 :       0.2500    0.2500    0.0000
  band No.  band energies     occupation
    155       1.9213      2.00000
    156       2.0369      2.00000
    157       5.3711      0.00000
    158       5.5073      0.00000
 k-point     6 :       0.5000    0.2500    0.0000
  band No.  band energies     occupation
    155       1.3139      2.00000
    156       1.4396      2.00000
    157       5.0689      0.00000
    158       5.7993      0.00000
 k-point     7 :      -0.2500    0.2500    0.0000
  band No.  band energies     occupation
    155       1.3073      2.00000
    156       1.4395      2.00000
    157       5.0711      0.00000
    158       5.7914      0.00000
 k-point     8 :       0.0000    0.5000    0.0000
  band No.  band energies     occupation
    155       1.2918      2.00000
    156       1.3966      2.00000
    157       4.5336      0.00000
    158       5.0394      0.00000
 k-point     9 :       0.2500    0.5000    0.0000
  band No.  band energies     occupation
    155       1.3075      2.00000
    156       1.4394      2.00000
    157       5.0712      0.00000
    158       5.7911      0.00000
 k-point    10 :       0.5000    0.5000    0.0000
  band No.  band energies     occupation
    155       1.2936      2.00000
    156       1.3973      2.00000
    157       4.5323      0.00000
    158       5.0357      0.00000
```

The valence top lies at Γ and the conduction bottom at Γ, so the gap is 4.0292 − 2.9080 = 1.121 eV. Among these points the least direct gap is 1.121 eV, at Γ. At the same settings the hybrid thus changes the gap by +0.369 eV. Those settings, with no rVV10, a lower cutoff and fewer points, take the gap from r²SCAN+rVV10's 0.722 to 0.752 eV, which no error bar here covers. Against the gap of the spectrum's own bands, HSE06's lies 1.1212 − 0.7222 = 0.3990 eV higher. Moving all their empty levels up by that puts their least direct gap at 0.722 + 0.399 = 1.12 eV.

For an error bar both were run again on a 3×3×1 mesh. First r²SCAN, then HSE06:

```
 k-point     1 :       0.0000    0.0000    0.0000
  band No.  band energies     occupation
    155       3.1858      2.00000
    156       3.1868      2.00000
    157       3.9344      0.00000
    158       4.1715      0.00000
```

```
 k-point     1 :       0.0000    0.0000    0.0000
  band No.  band energies     occupation
    155       2.9005      2.00000
    156       2.9016      2.00000
    157       4.0706      0.00000
    158       4.3772      0.00000
```

Here the gaps are 3.9344 − 3.1868 = 0.748 eV and 4.0706 − 2.9016 = 1.169 eV, so the hybrid's change is +0.421 eV. HSE06's gaps on the two meshes differ by |1.1212 − 1.1690| = 0.0478 eV.

Heavy atoms' orbitals make up part of the band edges, so r²SCAN was also run with spinors and spin–orbit coupling, self-consistently on a 4×4×1 mesh with the band edges' own points added. Without the coupling it gave edges that are already printed above. These are the edges with it, where each level holds one electron.

```
 k-point     1 :       0.0000    0.0000    0.0000
  band No.  band energies     occupation
    309       3.1352      1.00000
    310       3.1352      1.00000
    311       3.2491      1.00000
    312       3.2491      1.00000
    313       3.9135      0.00000
    314       3.9135      0.00000
    315       4.1516      0.00000
    316       4.1516      0.00000
```

The gap goes from 3.9128 − 3.1606 = 0.752 eV to 3.9135 − 3.2491 = 0.664 eV, a change of -0.088 eV. Added to HSE06's gap, that gives 1.03 eV. The spectrum below leaves the coupling out.

#### Which transitions are allowed

A transition's oscillator strength along an axis is f = ΔE |r|² / (ħ²/2m), with r the dipole between its two states, read from VASP's file WAVEDER. It is added up over degenerate levels, for one spin. ħ²/2m is 3.810 eV Å². Here and below, physical constants are CODATA's. V1 is the highest filled band and C1 the lowest empty one. Here a transition counts as allowed if f reaches 0.05 along some axis, as forbidden if it stays under 0.001, and as weak in between. These are the lowest at the points of the further run, among those from at most the 11 highest filled bands to at most the 7 lowest empty ones, with r²SCAN+rVV10's own energies.

At (0.071, 0.071, 0):

| ΔE (eV) | From | To | r² along x, y, z (Å²) | f along x | f along y | f along z | Kind |
| --- | --- | --- | --- | --- | --- | --- | --- |
| 1.163 | V1 (As p 67%, Zn p 15% and Zn d 13%) | C1 (Zn s 44%, Se s 25% and Se p 12%) | 0.0658, 0.1973, 0.0000 | 0.0201 | 0.0602 | 0.0000 | allowed |
| 1.279 | V2 (As p 67%, Zn p 15% and Zn d 13%) | C1 (Zn s 44%, Se s 25% and Se p 12%) | 0.0892, 0.2695, 0.0000 | 0.0299 | 0.0905 | 0.0000 | allowed |
| 1.329 | V3 (As p 66%, Zn p 15% and Zn d 13%) | C1 (Zn s 44%, Se s 25% and Se p 12%) | 0.0015, 0.0050, 0.0000 | 0.0005 | 0.0017 | 0.0000 | weak |
| 1.383 | V1 (As p 67%, Zn p 15% and Zn d 13%) | C2 (Zn s 49%, Se s 21% and Se p 13%) | 0.0153, 0.0465, 0.0000 | 0.0056 | 0.0169 | 0.0000 | weak |
| 1.443 | V4 (As p 66%, Zn p 15% and Zn d 13%) | C1 (Zn s 44%, Se s 25% and Se p 12%) | 0.0100, 0.0304, 0.0000 | 0.0038 | 0.0115 | 0.0000 | weak |
| 1.454 | V1 (As p 67%, Zn p 15% and Zn d 13%) | C3 (Zn s 47%, Se s 23% and Se p 12%) | 0.0294, 0.0882, 0.0000 | 0.0112 | 0.0337 | 0.0000 | weak |
| 1.455 | V5 (As p 67%, Zn p 15% and Zn d 13%) | C1 (Zn s 44%, Se s 25% and Se p 12%) | 0.0213, 0.0550, 0.0000 | 0.0081 | 0.0210 | 0.0000 | weak |
| 1.499 | V2 (As p 67%, Zn p 15% and Zn d 13%) | C2 (Zn s 49%, Se s 21% and Se p 13%) | 0.0075, 0.0250, 0.0000 | 0.0030 | 0.0098 | 0.0000 | weak |
| 1.549 | V3 (As p 66%, Zn p 15% and Zn d 13%) | C2 (Zn s 49%, Se s 21% and Se p 13%) | 0.0093, 0.0281, 0.0000 | 0.0038 | 0.0114 | 0.0000 | weak |
| 1.559 | V1 (As p 67%, Zn p 15% and Zn d 13%) | C4 (Zn s 50% and Se s 17%) | 0.0019, 0.0056, 0.0000 | 0.0008 | 0.0023 | 0.0000 | weak |
| 1.563 | V6 (As p 55%, Zn d 12% and Zn p 11%) | C1 (Zn s 44%, Se s 25% and Se p 12%) | 0.0002, 0.0001, 0.0168 | 0.0001 | 0.0001 | 0.0069 | weak |
| 1.570 | V2 (As p 67%, Zn p 15% and Zn d 13%) | C3 (Zn s 47%, Se s 23% and Se p 12%) | 0.0027, 0.0073, 0.0000 | 0.0011 | 0.0030 | 0.0000 | weak |

At Γ:

| ΔE (eV) | From | To | r² along x, y, z (Å²) | f along x | f along y | f along z | Kind |
| --- | --- | --- | --- | --- | --- | --- | --- |
| 0.723 | V1+2 (As p 68%, Zn p 14% and Zn d 14%) | C1 (Zn s 47% and Se s 30%) | 1.5187, 1.5196, 0.0000 | 0.2881 | 0.2883 | 0.0000 | allowed |
| 0.838 | V3+4 (As p 68%, Zn p 14% and Zn d 14%) | C1 (Zn s 47% and Se s 30%) | 1.4367, 1.4511, 0.0001 | 0.3162 | 0.3194 | 0.0000 | allowed |
| 0.888 | V5+6 (As p 67%, Zn p 15% and Zn d 14%) | C1 (Zn s 47% and Se s 30%) | 0.0040, 0.0052, 0.0000 | 0.0009 | 0.0012 | 0.0000 | weak |
| 0.971 | V1+2 (As p 68%, Zn p 14% and Zn d 14%) | C2 (Zn s 57% and Se s 22%) | 0.1724, 0.1719, 0.0000 | 0.0439 | 0.0438 | 0.0000 | weak |
| 1.002 | V7+8 (As p 67%, Zn p 14% and Zn d 14%) | C1 (Zn s 47% and Se s 30%) | 0.0931, 0.0832, 0.0000 | 0.0245 | 0.0219 | 0.0000 | weak |
| 1.014 | V9+10 (As p 67%, Zn p 15% and Zn d 14%) | C1 (Zn s 47% and Se s 30%) | 0.1063, 0.1163, 0.0000 | 0.0283 | 0.0309 | 0.0000 | weak |
| 1.035 | V1+2 (As p 68%, Zn p 14% and Zn d 14%) | C3 (Zn s 51% and Se s 24%) | 0.1369, 0.1367, 0.0000 | 0.0372 | 0.0372 | 0.0000 | weak |
| 1.084 | V1+2 (As p 68%, Zn p 14% and Zn d 14%) | C4 (Zn s 58%, Se s 15% and As s 10%) | 0.0072, 0.0073, 0.0000 | 0.0021 | 0.0021 | 0.0000 | weak |
| 1.086 | V3+4 (As p 68%, Zn p 14% and Zn d 14%) | C2 (Zn s 57% and Se s 22%) | 0.0000, 0.0001, 0.0000 | 0.0000 | 0.0000 | 0.0000 | forbidden |
| 1.136 | V5+6 (As p 67%, Zn p 15% and Zn d 14%) | C2 (Zn s 57% and Se s 22%) | 0.0512, 0.0528, 0.0000 | 0.0153 | 0.0158 | 0.0000 | weak |
| 1.151 | V3+4 (As p 68%, Zn p 14% and Zn d 14%) | C3 (Zn s 51% and Se s 24%) | 0.0574, 0.0576, 0.0000 | 0.0173 | 0.0174 | 0.0000 | weak |
| 1.176 | V1+2 (As p 68%, Zn p 14% and Zn d 14%) | C5 (Zn s 59% and Se s 14%) | 0.1013, 0.0934, 0.0000 | 0.0313 | 0.0288 | 0.0000 | weak |

The lowest transition, at Γ, goes from As p 68%, Zn p 14% and Zn d 14% to Zn s 47% and Se s 30%. It is allowed, with f = 0.288 along y.

#### The spectrum

These are rows of VASP's imaginary part, every 0.1 eV and then every 0.5, on the 7×7×1 mesh, from just under the gap, before any shift.

```
  frequency dependent IMAGINARY DIELECTRIC FUNCTION (independent particle, no local field effects) density-density
     E(ev)      X         Y         Z
    0.500000    0.000000    0.000000    0.000000
    0.600000    0.000000    0.000000    0.000000
    0.700000    0.000000    0.000000    0.000000
    0.800000    0.000000    0.000000    0.000000
    0.900000    0.000027    0.000081    0.000000
    1.000000    0.001923    0.005766    0.000000
    1.100000    0.019758    0.059271    0.000001
    1.200000    0.043845    0.131956    0.000010
    1.300000    0.045674    0.137750    0.000026
    1.400000    0.037151    0.109700    0.000498
    1.500000    0.059874    0.177325    0.004901
    1.600000    0.122275    0.362669    0.017079
    1.700000    0.154137    0.435471    0.106522
    1.800000    0.277595    0.702183    0.251642
    1.900000    0.368501    0.872798    0.217774
    2.000000    0.345603    0.763218    0.271761
    2.100000    0.388148    0.849867    1.208750
    2.200000    0.526472    1.200458    1.613472
    2.300000    0.910947    2.226248    0.532858
    2.400000    2.001435    5.543569    0.543793
    2.500000    2.892458    7.919374    1.172924
    2.600000    2.182096    5.450708    1.237216
    2.700000    2.427679    5.699707    0.948525
    2.800000    2.360808    3.416984    1.081777
    2.900000    3.051493    2.406881    0.792908
    3.000000    3.201049    3.021671    1.015887
    3.100000    4.801622    3.810810    1.977640
    3.200000    6.410068    4.393389    2.617783
    3.300000    5.998467    4.910463    4.193775
    3.400000    6.034127    5.752188    5.560955
    3.500000    6.981276    5.954956    5.948734
    3.600000    6.418925    5.672420    7.654982
    3.700000    6.427155    7.417944    7.648107
    3.800000    6.686873    9.751624    6.818670
    3.900000    8.715559   12.420357    7.207398
    4.000000   11.152832   13.653107    8.499604
    4.100000   11.039852   12.185371   10.183647
    4.200000   11.371429   12.317515   11.325696
    4.300000   16.566969   15.685998   13.084866
    4.400000   19.467584   18.070821   14.601939
    4.500000   16.172163   16.298642   14.305414
    4.600000   13.670260   14.927612   13.275459
    4.700000   15.213487   16.379117   10.437564
    4.800000   17.700388   16.744431    8.721612
    4.900000   16.070615   15.400360    7.405549
    5.000000   12.908145   11.769743    7.161945
    5.100000   13.218047   10.457947    7.974182
    5.200000   14.858228   11.872669    9.552714
    5.300000   15.738690   12.535332    9.931715
    5.400000   12.776159   10.993583    9.346964
    5.500000   10.431734    9.546798    8.743011
    5.600000   10.032016    9.157641    8.540365
    5.700000    9.727231    8.508770    8.625923
    5.800000    9.629889    8.189278    9.141482
    5.900000    7.884928    7.692040    9.576740
    6.000000    6.731081    7.471779   10.119711
    6.100000    6.088192    7.498480   10.487795
    6.200000    5.619488    7.305673    9.448936
    6.300000    5.632533    6.570853    8.552536
    6.400000    6.317278    6.964917    8.657700
    6.500000    6.258511    7.385714    8.636165
    6.600000    6.106978    7.745542    8.489421
    6.700000    5.977561    7.246668    8.535255
    6.800000    5.523935    6.416334    8.216818
    6.900000    5.070347    5.378351    7.020667
    7.000000    5.854663    5.499083    6.642545
    7.100000    6.367410    5.806270    7.189506
    7.200000    5.430286    5.723894    7.961121
    7.300000    5.096993    5.892189    7.303235
    7.400000    5.344813    5.598294    6.394022
    7.500000    5.368894    5.063819    5.923747
    7.600000    4.935871    4.833348    5.585314
    7.700000    4.690961    4.764370    4.838826
    7.800000    4.609832    4.531569    4.256436
    7.900000    4.409266    4.519480    4.039568
    8.000000    4.134799    4.379535    3.732743
    8.100000    3.863413    3.701441    3.360217
    8.200000    3.715303    3.210817    3.360603
    8.300000    3.328998    2.896937    2.873485
    8.400000    2.662444    2.475493    2.517011
    8.500000    2.383304    2.187503    2.530816
    8.600000    2.325712    2.159751    2.490962
    8.700000    2.310540    2.090619    2.391657
    8.800000    2.233959    2.078393    2.171216
    8.900000    2.153372    2.007544    1.999229
    9.000000    2.203888    2.017165    2.145256
    9.100000    2.258419    1.999520    2.276177
    9.200000    2.134471    1.914914    2.183173
    9.300000    1.964898    1.856341    2.074627
    9.400000    1.787591    1.783569    1.900182
    9.500000    1.611717    1.719219    1.783978
    9.600000    1.483617    1.641833    1.675994
    9.700000    1.503230    1.619493    1.607900
    9.800000    1.631790    1.635675    1.623567
    9.900000    1.650114    1.654929    1.629683
   10.000000    1.589107    1.653171    1.581461
   10.100000    1.576936    1.627802    1.718552
   10.200000    1.583980    1.607057    1.947815
   10.300000    1.415880    1.420632    1.934994
   10.400000    1.283838    1.304811    1.744575
   10.500000    1.260215    1.301336    1.678809
   10.600000    1.263355    1.273580    1.735496
   10.700000    1.272761    1.225969    1.713282
   11.000000    1.095437    1.076592    1.423803
   11.500000    0.864066    0.969964    1.034410
   12.000000    0.815221    0.815469    0.903326
   12.500000    0.688569    0.655710    0.847970
   13.000000    0.646297    0.674779    0.751001
   13.500000    0.586655    0.557455    0.653686
   14.000000    0.537764    0.493963    0.601082
   14.500000    0.473429    0.483583    0.517193
   15.000000    0.423492    0.416642    0.473262
   15.500000    0.386955    0.393722    0.441053
   16.000000    0.405352    0.415162    0.443440
   16.500000    0.386119    0.405382    0.471135
   17.000000    0.359917    0.363225    0.397216
   17.500000    0.320619    0.310225    0.343223
   18.000000    0.304338    0.305472    0.347215
   18.500000    0.344985    0.340811    0.326973
   19.000000    0.278660    0.288922    0.351842
   19.500000    0.215611    0.224273    0.265703
   20.000000    0.197819    0.213495    0.245539
   20.500000    0.243543    0.246367    0.291505
   21.000000    0.247653    0.236862    0.278918
   21.500000    0.226168    0.216129    0.251157
   22.000000    0.208849    0.204595    0.221278
   22.500000    0.176884    0.176491    0.175531
   23.000000    0.158335    0.163532    0.162501
```

Every transition under 30 eV was moved up by the 0.399 eV that brings the gap to HSE06's, with its dipole kept, and ε₁ was found again. That takes the mean static permittivity from 7.68 to 7.16, with principal values from 6.50 to 7.91.

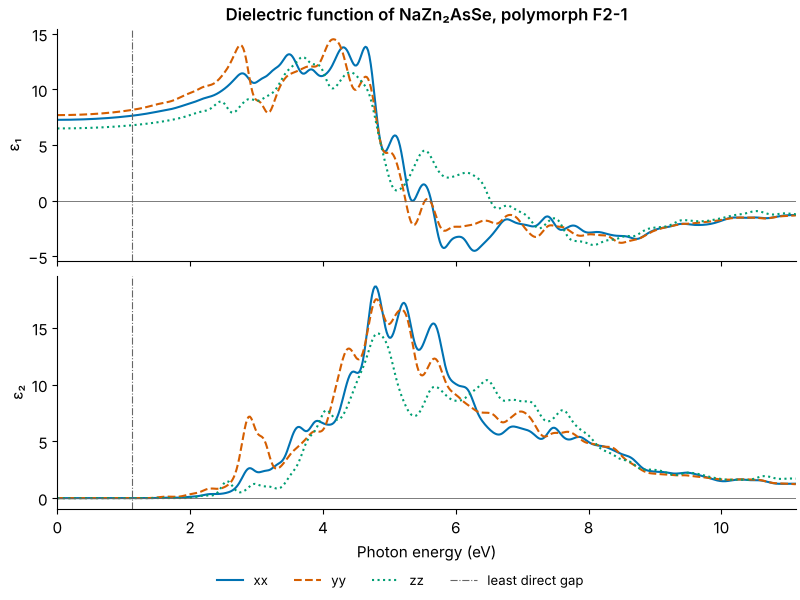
The real (top) and imaginary (bottom) diagonal parts of the dielectric tensor from independent transitions in r²SCAN+rVV10, moved up by 0.40 eV to HSE06's gap, smoothed by 0.05 eV.

The table gives the tensor that results, in the axes above, each value as a mean over 0.02 eV. The complex index is n + ik = √ε, the absorption coefficient is α = 4πk/λ, and the reflectance face on is |(√ε − 1)/(√ε + 1)|². In the table n, k and α are those of the mean of the tensor's diagonal, and R is the mean over its three principal polarisations.

| Energy (eV) | ε₁ xx | ε₁ yy | ε₁ zz | ε₁ xy | ε₁ xz | ε₁ yz | ε₂ xx | ε₂ yy | ε₂ zz | ε₂ xy | ε₂ xz | ε₂ yz | n | k | α (1/µm) | R (%) |
| --- | --- | --- | --- | --- | --- | --- | --- | --- | --- | --- | --- | --- | --- | --- | --- | --- |
| 0.0 | 7.27 | 7.70 | 6.50 | -0.37 | 0.00 | 0.00 | 0.00 | 0.00 | 0.00 | 0.00 | 0.00 | 0.00 | 2.675 | 0.000 | 0.00 | 20.7 |
| 0.2 | 7.28 | 7.71 | 6.51 | -0.37 | 0.00 | 0.00 | 0.00 | 0.00 | 0.00 | 0.00 | 0.00 | 0.00 | 2.677 | 0.000 | 0.00 | 20.8 |
| 0.3 | 7.30 | 7.73 | 6.52 | -0.37 | 0.00 | 0.00 | 0.00 | 0.00 | 0.00 | 0.00 | 0.00 | 0.00 | 2.680 | 0.000 | 0.00 | 20.8 |
| 0.4 | 7.32 | 7.75 | 6.53 | -0.38 | 0.00 | 0.00 | 0.00 | 0.00 | 0.00 | 0.00 | 0.00 | 0.00 | 2.683 | 0.000 | 0.00 | 20.8 |
| 0.5 | 7.34 | 7.78 | 6.55 | -0.38 | 0.00 | 0.00 | 0.00 | 0.00 | 0.00 | 0.00 | 0.00 | 0.00 | 2.688 | 0.000 | 0.00 | 20.9 |
| 0.6 | 7.37 | 7.82 | 6.58 | -0.39 | 0.00 | 0.00 | 0.00 | 0.00 | 0.00 | 0.00 | 0.00 | 0.00 | 2.693 | 0.000 | 0.00 | 21.0 |
| 0.7 | 7.41 | 7.86 | 6.60 | -0.39 | 0.00 | 0.00 | 0.00 | 0.00 | 0.00 | 0.00 | 0.00 | 0.00 | 2.700 | 0.000 | 0.00 | 21.1 |
| 0.8 | 7.45 | 7.92 | 6.64 | -0.40 | 0.00 | 0.00 | 0.00 | 0.00 | 0.00 | 0.00 | 0.00 | 0.00 | 2.708 | 0.000 | 0.00 | 21.2 |
| 0.9 | 7.50 | 7.98 | 6.68 | -0.42 | 0.00 | 0.00 | 0.00 | 0.00 | 0.00 | 0.00 | 0.00 | 0.00 | 2.718 | 0.000 | 0.00 | 21.3 |
| 1.0 | 7.56 | 8.05 | 6.72 | -0.43 | 0.00 | 0.00 | 0.00 | 0.00 | 0.00 | 0.00 | 0.00 | 0.00 | 2.728 | 0.000 | 0.00 | 21.4 |
| 1.1 | 7.62 | 8.14 | 6.77 | -0.45 | 0.00 | 0.00 | 0.00 | 0.00 | 0.00 | 0.00 | 0.00 | 0.00 | 2.741 | 0.000 | 0.00 | 21.6 |
| 1.2 | 7.70 | 8.24 | 6.83 | -0.47 | 0.00 | 0.00 | 0.00 | 0.00 | 0.00 | 0.00 | 0.00 | 0.00 | 2.755 | 0.000 | 0.00 | 21.8 |
| 1.3 | 7.78 | 8.36 | 6.89 | -0.50 | 0.00 | 0.00 | 0.00 | 0.00 | 0.00 | 0.00 | 0.00 | 0.00 | 2.771 | 0.000 | 0.00 | 22.0 |
| 1.4 | 7.88 | 8.50 | 6.96 | -0.54 | 0.00 | 0.00 | 0.00 | 0.01 | 0.00 | 0.00 | 0.00 | 0.00 | 2.790 | 0.001 | 0.01 | 22.2 |
| 1.5 | 8.00 | 8.67 | 7.04 | -0.58 | 0.00 | 0.00 | 0.02 | 0.06 | 0.00 | -0.04 | 0.00 | 0.00 | 2.812 | 0.005 | 0.07 | 22.5 |
| 1.6 | 8.10 | 8.79 | 7.14 | -0.60 | 0.00 | 0.00 | 0.04 | 0.13 | 0.00 | -0.07 | 0.00 | 0.00 | 2.830 | 0.010 | 0.17 | 22.8 |
| 1.7 | 8.21 | 8.91 | 7.24 | -0.60 | 0.00 | 0.00 | 0.05 | 0.14 | 0.00 | -0.08 | 0.00 | 0.00 | 2.850 | 0.011 | 0.18 | 23.0 |
| 1.8 | 8.37 | 9.14 | 7.36 | -0.67 | 0.00 | 0.00 | 0.04 | 0.11 | 0.00 | -0.06 | 0.00 | 0.00 | 2.880 | 0.008 | 0.15 | 23.4 |
| 1.9 | 8.56 | 9.45 | 7.51 | -0.76 | 0.00 | 0.00 | 0.06 | 0.19 | 0.01 | -0.11 | 0.00 | 0.00 | 2.917 | 0.015 | 0.28 | 23.8 |
| 2.0 | 8.74 | 9.67 | 7.70 | -0.80 | -0.01 | 0.00 | 0.12 | 0.36 | 0.02 | -0.21 | 0.00 | 0.00 | 2.951 | 0.029 | 0.58 | 24.3 |
| 2.1 | 8.95 | 9.93 | 7.92 | -0.84 | -0.01 | -0.01 | 0.15 | 0.43 | 0.12 | -0.24 | 0.00 | 0.00 | 2.989 | 0.039 | 0.82 | 24.8 |
| 2.2 | 9.20 | 10.27 | 8.04 | -0.92 | -0.01 | 0.00 | 0.27 | 0.68 | 0.25 | -0.35 | -0.02 | -0.01 | 3.029 | 0.066 | 1.47 | 25.3 |
| 2.3 | 9.35 | 10.36 | 8.21 | -0.88 | 0.02 | 0.01 | 0.38 | 0.89 | 0.21 | -0.44 | -0.02 | -0.01 | 3.052 | 0.080 | 1.87 | 25.6 |
| 2.4 | 9.58 | 10.67 | 8.75 | -0.94 | 0.03 | 0.02 | 0.35 | 0.80 | 0.31 | -0.38 | 0.01 | 0.01 | 3.110 | 0.078 | 1.90 | 26.3 |
| 2.5 | 9.98 | 11.37 | 9.05 | -1.20 | 0.00 | 0.00 | 0.40 | 0.90 | 1.34 | -0.43 | 0.03 | 0.02 | 3.186 | 0.138 | 3.50 | 27.2 |
| 2.6 | 10.47 | 12.23 | 7.81 | -1.52 | -0.03 | -0.02 | 0.54 | 1.24 | 1.51 | -0.61 | 0.00 | 0.00 | 3.194 | 0.172 | 4.53 | 27.2 |
| 2.7 | 11.14 | 13.66 | 8.08 | -2.18 | 0.01 | 0.01 | 0.93 | 2.27 | 0.48 | -1.17 | -0.04 | -0.02 | 3.316 | 0.185 | 5.06 | 28.3 |
| 2.8 | 11.63 | 14.30 | 8.84 | -2.31 | 0.04 | 0.03 | 2.00 | 5.53 | 0.52 | -3.05 | 0.00 | 0.00 | 3.427 | 0.391 | 11.11 | 30.2 |
| 2.9 | 10.73 | 10.51 | 9.26 | 0.19 | 0.03 | 0.03 | 2.87 | 7.88 | 1.11 | -4.34 | 0.03 | 0.04 | 3.246 | 0.609 | 17.90 | 30.7 |
| 3.0 | 10.57 | 8.86 | 8.89 | 1.48 | 0.01 | -0.02 | 2.15 | 5.37 | 1.30 | -2.79 | 0.04 | 0.05 | 3.109 | 0.473 | 14.38 | 28.6 |
| 3.1 | 11.06 | 8.58 | 9.19 | 2.15 | -0.01 | -0.04 | 2.45 | 5.72 | 0.99 | -2.84 | 0.03 | 0.00 | 3.138 | 0.487 | 15.29 | 29.3 |
| 3.2 | 11.44 | 7.59 | 9.51 | 3.34 | -0.01 | -0.01 | 2.37 | 3.39 | 1.07 | -0.89 | 0.03 | 0.00 | 3.106 | 0.367 | 11.89 | 27.1 |
| 3.3 | 11.95 | 9.62 | 10.01 | 2.03 | -0.02 | -0.01 | 3.02 | 2.41 | 0.78 | 0.53 | 0.03 | -0.01 | 3.260 | 0.318 | 10.62 | 28.3 |
| 3.4 | 12.57 | 10.82 | 11.18 | 1.52 | -0.03 | 0.02 | 3.17 | 2.98 | 1.01 | 0.17 | 0.06 | 0.03 | 3.412 | 0.349 | 12.04 | 30.3 |
| 3.5 | 13.41 | 11.43 | 11.90 | 1.73 | -0.14 | -0.07 | 4.86 | 3.86 | 2.02 | 0.87 | 0.04 | 0.06 | 3.536 | 0.506 | 17.95 | 32.0 |
| 3.6 | 12.32 | 11.60 | 12.40 | 0.65 | -0.07 | -0.09 | 6.42 | 4.39 | 2.63 | 1.78 | -0.07 | -0.03 | 3.537 | 0.633 | 23.11 | 32.7 |
| 3.7 | 11.11 | 11.91 | 13.12 | -0.70 | -0.08 | -0.06 | 6.01 | 4.94 | 4.20 | 0.98 | 0.05 | -0.08 | 3.543 | 0.713 | 26.73 | 33.2 |
| 3.8 | 12.02 | 12.16 | 12.32 | -0.25 | -0.33 | 0.00 | 5.94 | 5.62 | 5.53 | 0.30 | -0.10 | -0.09 | 3.578 | 0.796 | 30.65 | 33.7 |
| 3.9 | 11.38 | 11.90 | 12.30 | -0.50 | -0.09 | -0.05 | 7.02 | 5.99 | 5.94 | 0.72 | -0.51 | -0.06 | 3.556 | 0.888 | 35.11 | 34.1 |
| 4.0 | 11.15 | 12.94 | 11.85 | -1.39 | 0.29 | 0.01 | 6.54 | 5.76 | 7.71 | 0.61 | -0.36 | -0.23 | 3.584 | 0.930 | 37.72 | 34.6 |
| 4.1 | 11.66 | 14.53 | 10.00 | -2.42 | 0.35 | 0.21 | 6.42 | 7.46 | 7.66 | -0.77 | -0.22 | -0.20 | 3.613 | 0.994 | 41.32 | 35.0 |
| 4.2 | 12.93 | 14.50 | 10.20 | -1.45 | 0.56 | 0.38 | 6.72 | 9.90 | 6.75 | -2.74 | -0.09 | -0.02 | 3.695 | 1.054 | 44.89 | 35.8 |
| 4.3 | 14.02 | 13.49 | 11.16 | 0.53 | 0.65 | 0.34 | 8.74 | 12.48 | 7.19 | -3.26 | 0.31 | 0.24 | 3.801 | 1.246 | 54.31 | 38.2 |
| 4.4 | 13.18 | 10.79 | 11.63 | 2.02 | 0.34 | 0.11 | 11.10 | 13.46 | 8.51 | -1.94 | 0.82 | 0.49 | 3.746 | 1.471 | 65.62 | 39.6 |
| 4.5 | 11.63 | 9.61 | 11.32 | 1.70 | -0.29 | -0.26 | 11.00 | 12.16 | 10.14 | -1.07 | 0.77 | 0.33 | 3.631 | 1.528 | 69.69 | 39.2 |
| 4.6 | 13.73 | 11.09 | 10.56 | 2.34 | -0.67 | -0.24 | 11.43 | 12.40 | 11.39 | -0.80 | 0.59 | 0.18 | 3.771 | 1.557 | 72.59 | 40.4 |
| 4.7 | 13.80 | 11.16 | 9.79 | 2.16 | -0.98 | -0.40 | 16.69 | 15.69 | 13.20 | 0.88 | -0.20 | 0.06 | 3.917 | 1.939 | 92.38 | 43.9 |
| 4.8 | 7.85 | 7.41 | 6.97 | 0.36 | -0.24 | -0.30 | 19.43 | 18.08 | 14.73 | 1.09 | -0.67 | -0.24 | 3.629 | 2.400 | 116.75 | 46.4 |
| 4.9 | 3.94 | 4.12 | 4.34 | -0.06 | 0.07 | -0.05 | 16.12 | 16.24 | 14.25 | -0.24 | -0.25 | -0.25 | 3.179 | 2.444 | 121.37 | 45.7 |
| 5.0 | 5.06 | 4.53 | 1.83 | 0.60 | -0.05 | 0.00 | 13.59 | 14.96 | 13.18 | -0.97 | -0.24 | -0.12 | 3.019 | 2.304 | 116.74 | 43.9 |
| 5.1 | 6.29 | 3.74 | 0.75 | 1.83 | 0.07 | -0.12 | 15.18 | 16.35 | 10.44 | -0.90 | -0.32 | -0.22 | 3.003 | 2.329 | 120.40 | 44.4 |
| 5.2 | 3.94 | 1.43 | 1.19 | 2.09 | 0.33 | 0.23 | 17.69 | 16.78 | 8.71 | 0.22 | -0.20 | -0.33 | 2.894 | 2.487 | 131.07 | 45.2 |
| 5.3 | -0.13 | -1.79 | 2.09 | 2.17 | 0.20 | 0.27 | 16.10 | 15.43 | 7.43 | 0.56 | 0.14 | 0.04 | 2.553 | 2.543 | 136.59 | 45.2 |
| 5.4 | 0.21 | -2.37 | 3.47 | 2.14 | -0.02 | 0.12 | 12.85 | 11.75 | 7.12 | 1.73 | -0.04 | -0.01 | 2.347 | 2.252 | 123.28 | 42.6 |
| 5.5 | 1.74 | -0.24 | 4.60 | 1.18 | 0.25 | 0.25 | 13.27 | 10.46 | 7.97 | 2.26 | -0.17 | 0.07 | 2.529 | 2.088 | 116.42 | 40.2 |
| 5.6 | 0.97 | 0.39 | 4.35 | 0.59 | 0.36 | 0.08 | 15.04 | 11.84 | 9.51 | 2.44 | 0.30 | 0.33 | 2.663 | 2.277 | 129.26 | 42.5 |
| 5.7 | -2.14 | -1.32 | 2.99 | -0.50 | -0.16 | -0.24 | 15.69 | 12.58 | 9.93 | 2.83 | 0.35 | 0.12 | 2.508 | 2.538 | 146.65 | 45.8 |
| 5.8 | -4.66 | -2.87 | 2.20 | -1.76 | -0.25 | -0.06 | 12.67 | 10.93 | 9.37 | 1.55 | 0.03 | -0.07 | 2.163 | 2.540 | 149.34 | 47.0 |
| 5.9 | -3.64 | -2.48 | 2.03 | -1.00 | -0.17 | -0.08 | 10.40 | 9.51 | 8.77 | 0.52 | -0.26 | -0.03 | 2.036 | 2.347 | 140.35 | 45.0 |
| 6.0 | -3.26 | -2.30 | 2.25 | -0.56 | 0.31 | 0.06 | 10.06 | 9.17 | 8.55 | 0.83 | -0.29 | -0.18 | 2.028 | 2.283 | 138.86 | 44.0 |
| 6.1 | -3.15 | -2.33 | 2.48 | -0.82 | 0.51 | 0.30 | 9.80 | 8.55 | 8.59 | 1.29 | 0.21 | 0.02 | 2.005 | 2.240 | 138.51 | 43.6 |
| 6.2 | -4.17 | -2.19 | 2.55 | -1.79 | 0.03 | 0.09 | 9.61 | 8.16 | 9.12 | 1.16 | 0.65 | 0.37 | 1.972 | 2.272 | 142.76 | 44.3 |
| 6.3 | -4.62 | -2.08 | 2.15 | -2.18 | -0.42 | -0.23 | 7.82 | 7.67 | 9.59 | 0.12 | 0.26 | 0.22 | 1.868 | 2.237 | 142.86 | 45.5 |
| 6.4 | -3.93 | -1.76 | 1.75 | -1.83 | -0.26 | -0.23 | 6.74 | 7.52 | 10.17 | -0.70 | 0.03 | 0.01 | 1.862 | 2.186 | 141.82 | 45.6 |
| 6.5 | -3.38 | -1.79 | 0.22 | -1.37 | -0.26 | -0.12 | 6.08 | 7.53 | 10.52 | -1.16 | 0.02 | -0.07 | 1.811 | 2.220 | 146.25 | 46.2 |
| 6.6 | -2.68 | -2.16 | -0.80 | -0.60 | -0.33 | -0.12 | 5.61 | 7.27 | 9.41 | -1.43 | -0.07 | -0.01 | 1.700 | 2.185 | 146.15 | 45.4 |
| 6.7 | -1.80 | -1.70 | -0.55 | -0.08 | -0.31 | -0.17 | 5.60 | 6.49 | 8.49 | -0.96 | -0.30 | -0.09 | 1.680 | 2.042 | 138.70 | 41.5 |
| 6.8 | -1.62 | -1.20 | -0.38 | -0.24 | -0.07 | -0.15 | 6.30 | 6.97 | 8.66 | -0.58 | -0.48 | -0.24 | 1.777 | 2.056 | 141.68 | 40.9 |
| 6.9 | -2.00 | -1.34 | -0.79 | -0.53 | 0.32 | 0.14 | 6.31 | 7.43 | 8.67 | -0.98 | -0.37 | -0.37 | 1.763 | 2.118 | 148.10 | 42.4 |
| 7.0 | -2.10 | -2.15 | -1.06 | 0.11 | 0.31 | 0.31 | 6.11 | 7.72 | 8.49 | -1.33 | 0.03 | -0.01 | 1.714 | 2.170 | 153.96 | 43.6 |
| 7.1 | -2.22 | -2.87 | -1.45 | 0.54 | 0.09 | 0.07 | 5.98 | 7.27 | 8.58 | -1.02 | 0.04 | 0.09 | 1.646 | 2.211 | 159.13 | 44.8 |
| 7.2 | -2.36 | -3.38 | -2.41 | 0.79 | 0.10 | 0.05 | 5.50 | 6.39 | 8.19 | -0.73 | -0.06 | 0.00 | 1.501 | 2.230 | 162.70 | 46.5 |
| 7.3 | -1.73 | -2.87 | -2.47 | 0.90 | 0.25 | 0.10 | 5.06 | 5.35 | 6.98 | -0.29 | 0.04 | 0.02 | 1.396 | 2.075 | 153.53 | 44.3 |
| 7.4 | -1.21 | -2.10 | -1.78 | 0.74 | 0.08 | 0.09 | 5.89 | 5.54 | 6.67 | 0.20 | 0.26 | 0.13 | 1.512 | 1.995 | 149.63 | 41.5 |
| 7.5 | -2.30 | -2.32 | -1.45 | 0.11 | -0.16 | -0.13 | 6.35 | 5.80 | 7.17 | 0.31 | 0.12 | 0.12 | 1.538 | 2.094 | 159.21 | 43.4 |
| 7.6 | -2.70 | -2.29 | -2.20 | -0.08 | -0.06 | -0.08 | 5.43 | 5.71 | 7.93 | -0.17 | -0.08 | -0.11 | 1.483 | 2.144 | 165.13 | 45.2 |
| 7.7 | -2.31 | -2.63 | -3.46 | 0.21 | 0.02 | 0.08 | 5.09 | 5.91 | 7.31 | -0.39 | 0.00 | -0.03 | 1.399 | 2.181 | 170.23 | 46.5 |
| 7.8 | -2.16 | -3.05 | -3.62 | 0.51 | -0.06 | -0.03 | 5.35 | 5.59 | 6.40 | -0.24 | -0.07 | 0.02 | 1.331 | 2.171 | 171.62 | 47.3 |
| 7.9 | -2.68 | -3.19 | -3.64 | 0.43 | 0.14 | 0.07 | 5.41 | 5.06 | 5.93 | 0.13 | -0.17 | -0.11 | 1.255 | 2.179 | 174.44 | 48.9 |
| 8.0 | -2.89 | -2.97 | -3.86 | 0.18 | 0.29 | 0.17 | 4.91 | 4.82 | 5.58 | 0.07 | 0.07 | 0.06 | 1.185 | 2.155 | 174.70 | 49.6 |
| 8.1 | -2.79 | -3.05 | -4.02 | 0.16 | 0.08 | 0.04 | 4.65 | 4.75 | 4.82 | 0.01 | 0.29 | 0.15 | 1.114 | 2.128 | 174.67 | 50.4 |
| 8.2 | -2.83 | -3.10 | -3.69 | 0.18 | -0.12 | -0.02 | 4.61 | 4.54 | 4.27 | -0.09 | 0.17 | 0.09 | 1.072 | 2.087 | 173.42 | 50.4 |
| 8.3 | -3.02 | -3.13 | -3.51 | 0.23 | -0.12 | -0.05 | 4.42 | 4.54 | 4.04 | -0.13 | 0.07 | 0.09 | 1.044 | 2.076 | 174.63 | 50.8 |
| 8.4 | -3.13 | -3.61 | -3.49 | 0.45 | -0.09 | -0.09 | 4.15 | 4.38 | 3.73 | -0.15 | -0.02 | 0.02 | 0.978 | 2.090 | 177.92 | 52.7 |
| 8.5 | -3.15 | -3.83 | -3.22 | 0.59 | 0.01 | -0.03 | 3.85 | 3.69 | 3.35 | 0.18 | -0.01 | -0.01 | 0.886 | 2.046 | 176.30 | 54.2 |
| 8.6 | -3.21 | -3.61 | -3.14 | 0.34 | 0.00 | -0.01 | 3.71 | 3.21 | 3.34 | 0.48 | 0.07 | 0.02 | 0.851 | 2.010 | 175.23 | 54.8 |
| 8.7 | -3.48 | -3.51 | -3.21 | 0.00 | -0.09 | -0.04 | 3.31 | 2.88 | 2.88 | 0.41 | 0.10 | 0.05 | 0.758 | 1.994 | 175.83 | 57.3 |
| 8.8 | -3.31 | -3.31 | -2.78 | -0.04 | -0.15 | -0.10 | 2.66 | 2.46 | 2.50 | 0.18 | 0.00 | 0.01 | 0.670 | 1.893 | 168.88 | 57.9 |
| 8.9 | -2.86 | -2.93 | -2.49 | 0.00 | -0.07 | -0.07 | 2.39 | 2.19 | 2.53 | 0.15 | -0.08 | -0.06 | 0.663 | 1.788 | 161.33 | 55.6 |
| 9.0 | -2.61 | -2.66 | -2.40 | 0.03 | -0.02 | 0.00 | 2.33 | 2.16 | 2.50 | 0.09 | -0.04 | -0.04 | 0.671 | 1.733 | 158.10 | 53.8 |
| 9.1 | -2.42 | -2.46 | -2.35 | 0.08 | -0.03 | -0.02 | 2.32 | 2.10 | 2.41 | 0.12 | -0.02 | 0.00 | 0.672 | 1.692 | 156.07 | 52.6 |
| 9.2 | -2.36 | -2.33 | -2.28 | 0.04 | -0.05 | -0.06 | 2.23 | 2.08 | 2.18 | 0.16 | 0.00 | -0.02 | 0.652 | 1.658 | 154.60 | 52.5 |
| 9.3 | -2.17 | -2.21 | -1.96 | 0.02 | -0.11 | -0.03 | 2.14 | 2.01 | 1.99 | 0.16 | -0.06 | -0.07 | 0.644 | 1.590 | 149.88 | 50.8 |
| 9.4 | -2.04 | -2.07 | -1.70 | 0.01 | -0.03 | 0.00 | 2.21 | 2.02 | 2.15 | 0.17 | -0.14 | -0.06 | 0.686 | 1.551 | 147.77 | 47.9 |
| 9.5 | -2.10 | -2.06 | -1.77 | -0.03 | 0.06 | 0.02 | 2.26 | 2.00 | 2.27 | 0.20 | -0.11 | -0.06 | 0.695 | 1.569 | 151.06 | 48.0 |
| 9.6 | -2.17 | -2.00 | -1.83 | -0.14 | 0.07 | 0.05 | 2.13 | 1.91 | 2.19 | 0.21 | -0.03 | -0.03 | 0.664 | 1.562 | 152.03 | 49.1 |
| 9.7 | -2.17 | -1.93 | -1.85 | -0.22 | 0.03 | 0.03 | 1.97 | 1.86 | 2.08 | 0.09 | -0.02 | -0.01 | 0.637 | 1.546 | 151.95 | 49.6 |
| 9.8 | -2.12 | -1.88 | -1.80 | -0.19 | 0.03 | 0.03 | 1.79 | 1.79 | 1.90 | -0.02 | -0.01 | -0.01 | 0.603 | 1.515 | 150.52 | 50.4 |
| 9.9 | -2.00 | -1.81 | -1.69 | -0.12 | 0.02 | 0.03 | 1.61 | 1.71 | 1.78 | -0.08 | -0.02 | -0.01 | 0.577 | 1.472 | 147.66 | 50.4 |
| 10.0 | -1.79 | -1.71 | -1.56 | -0.06 | 0.04 | 0.04 | 1.48 | 1.64 | 1.68 | -0.10 | -0.03 | 0.00 | 0.565 | 1.417 | 143.57 | 49.4 |
| 10.1 | -1.56 | -1.60 | -1.42 | 0.01 | 0.06 | 0.03 | 1.50 | 1.62 | 1.61 | -0.07 | 0.00 | 0.03 | 0.578 | 1.364 | 139.66 | 46.9 |
| 10.2 | -1.48 | -1.53 | -1.26 | 0.01 | 0.04 | 0.01 | 1.63 | 1.63 | 1.62 | -0.02 | 0.03 | 0.03 | 0.608 | 1.339 | 138.48 | 44.4 |
| 10.3 | -1.53 | -1.49 | -1.21 | -0.03 | 0.00 | 0.00 | 1.65 | 1.66 | 1.63 | -0.02 | 0.03 | 0.02 | 0.616 | 1.338 | 139.67 | 44.0 |
| 10.4 | -1.52 | -1.51 | -1.08 | -0.01 | 0.00 | -0.01 | 1.59 | 1.65 | 1.58 | -0.04 | 0.00 | 0.02 | 0.610 | 1.320 | 139.17 | 43.6 |
| 10.5 | -1.48 | -1.50 | -0.89 | 0.00 | 0.00 | -0.02 | 1.57 | 1.63 | 1.72 | -0.04 | -0.02 | 0.00 | 0.630 | 1.300 | 138.34 | 42.0 |
| 10.6 | -1.54 | -1.57 | -0.98 | 0.02 | 0.04 | 0.00 | 1.58 | 1.60 | 1.94 | -0.03 | -0.01 | -0.02 | 0.641 | 1.331 | 143.01 | 42.9 |
| 10.7 | -1.57 | -1.59 | -1.18 | 0.01 | 0.02 | 0.02 | 1.42 | 1.42 | 1.94 | -0.02 | 0.03 | 0.00 | 0.593 | 1.342 | 145.56 | 45.9 |
| 10.8 | -1.47 | -1.47 | -1.26 | 0.02 | -0.01 | 0.00 | 1.28 | 1.31 | 1.74 | -0.03 | 0.02 | 0.01 | 0.553 | 1.306 | 142.95 | 46.7 |
| 10.9 | -1.35 | -1.38 | -1.12 | 0.04 | 0.01 | 0.00 | 1.26 | 1.29 | 1.68 | -0.02 | 0.00 | 0.00 | 0.558 | 1.263 | 139.56 | 45.0 |
| 11.0 | -1.29 | -1.35 | -1.13 | 0.05 | 0.01 | 0.00 | 1.27 | 1.27 | 1.74 | 0.00 | 0.00 | 0.00 | 0.567 | 1.257 | 140.11 | 44.3 |
| 11.1 | -1.27 | -1.31 | -1.20 | 0.03 | 0.02 | 0.01 | 1.27 | 1.23 | 1.72 | 0.04 | 0.00 | 0.00 | 0.560 | 1.255 | 141.14 | 44.6 |
| 11.5 | -1.24 | -1.17 | -1.23 | -0.05 | -0.02 | 0.01 | 0.98 | 1.01 | 1.34 | -0.03 | 0.02 | 0.00 | 0.463 | 1.195 | 139.28 | 48.4 |
| 12.0 | -0.87 | -0.93 | -1.02 | 0.06 | -0.02 | -0.02 | 0.88 | 0.99 | 0.96 | -0.09 | -0.01 | 0.00 | 0.444 | 1.065 | 129.54 | 44.9 |
| 12.5 | -0.78 | -0.82 | -0.71 | 0.04 | -0.02 | -0.01 | 0.78 | 0.79 | 0.91 | -0.01 | 0.02 | 0.00 | 0.423 | 0.973 | 123.27 | 43.1 |
| 13.0 | -0.60 | -0.61 | -0.58 | 0.01 | 0.02 | 0.02 | 0.66 | 0.63 | 0.87 | 0.03 | -0.02 | 0.00 | 0.412 | 0.876 | 115.37 | 40.7 |
| 13.5 | -0.43 | -0.49 | -0.53 | 0.05 | -0.01 | -0.01 | 0.68 | 0.69 | 0.72 | -0.01 | 0.00 | 0.00 | 0.427 | 0.816 | 111.60 | 36.7 |
| 14.0 | -0.37 | -0.40 | -0.39 | 0.02 | -0.02 | -0.01 | 0.56 | 0.53 | 0.63 | 0.03 | 0.00 | 0.00 | 0.392 | 0.734 | 104.17 | 36.8 |
| 14.5 | -0.26 | -0.25 | -0.28 | 0.00 | 0.02 | 0.01 | 0.54 | 0.49 | 0.60 | 0.04 | -0.01 | 0.00 | 0.415 | 0.658 | 96.74 | 32.0 |
| 15.0 | -0.18 | -0.18 | -0.21 | -0.02 | 0.01 | 0.00 | 0.46 | 0.47 | 0.49 | -0.02 | 0.02 | 0.01 | 0.400 | 0.591 | 89.92 | 30.8 |
| 15.5 | -0.09 | -0.09 | -0.11 | 0.00 | 0.00 | 0.00 | 0.41 | 0.41 | 0.45 | 0.00 | 0.01 | 0.01 | 0.410 | 0.516 | 81.03 | 27.2 |
| 16.0 | 0.00 | 0.00 | 0.01 | -0.01 | -0.01 | 0.00 | 0.39 | 0.39 | 0.44 | 0.00 | 0.00 | 0.00 | 0.454 | 0.450 | 72.93 | 21.7 |
| 16.5 | 0.06 | 0.06 | 0.07 | 0.00 | -0.01 | -0.01 | 0.41 | 0.43 | 0.45 | -0.01 | 0.00 | 0.00 | 0.497 | 0.431 | 72.05 | 18.1 |
| 17.0 | 0.09 | 0.06 | 0.08 | 0.02 | -0.01 | 0.00 | 0.38 | 0.39 | 0.46 | -0.01 | -0.01 | 0.00 | 0.496 | 0.412 | 71.05 | 17.7 |
| 17.5 | 0.14 | 0.10 | 0.11 | 0.02 | 0.00 | 0.00 | 0.35 | 0.35 | 0.40 | 0.00 | 0.01 | 0.00 | 0.501 | 0.367 | 65.07 | 16.1 |
| 18.0 | 0.18 | 0.16 | 0.20 | 0.01 | 0.00 | 0.00 | 0.31 | 0.31 | 0.36 | 0.01 | 0.00 | 0.00 | 0.526 | 0.310 | 56.64 | 13.3 |
| 18.5 | 0.24 | 0.22 | 0.21 | 0.02 | 0.00 | 0.00 | 0.31 | 0.30 | 0.35 | 0.00 | 0.01 | 0.01 | 0.551 | 0.288 | 54.06 | 11.5 |
| 19.0 | 0.26 | 0.25 | 0.26 | 0.01 | -0.02 | -0.01 | 0.38 | 0.36 | 0.33 | 0.02 | 0.00 | 0.00 | 0.590 | 0.302 | 58.25 | 9.9 |
| 19.5 | 0.22 | 0.23 | 0.25 | -0.01 | 0.00 | 0.00 | 0.26 | 0.28 | 0.34 | -0.02 | 0.00 | 0.00 | 0.549 | 0.267 | 52.77 | 11.2 |
| 20.0 | 0.29 | 0.29 | 0.30 | 0.00 | 0.00 | 0.00 | 0.21 | 0.22 | 0.25 | -0.01 | 0.00 | 0.00 | 0.575 | 0.197 | 39.90 | 8.7 |
| 20.5 | 0.38 | 0.36 | 0.36 | 0.01 | 0.00 | 0.00 | 0.21 | 0.22 | 0.25 | -0.01 | -0.01 | 0.00 | 0.633 | 0.178 | 37.07 | 6.2 |
| 21.0 | 0.40 | 0.38 | 0.39 | 0.02 | 0.00 | 0.00 | 0.25 | 0.25 | 0.31 | 0.00 | 0.00 | 0.00 | 0.656 | 0.203 | 43.21 | 5.7 |
| 21.5 | 0.38 | 0.37 | 0.35 | 0.01 | 0.00 | 0.00 | 0.23 | 0.22 | 0.26 | 0.01 | 0.01 | 0.00 | 0.631 | 0.187 | 40.86 | 6.3 |
| 22.0 | 0.40 | 0.40 | 0.38 | 0.00 | 0.00 | 0.00 | 0.22 | 0.21 | 0.25 | 0.01 | 0.00 | 0.00 | 0.651 | 0.174 | 38.86 | 5.5 |
| 22.5 | 0.41 | 0.42 | 0.37 | 0.00 | 0.00 | 0.00 | 0.20 | 0.20 | 0.21 | 0.00 | 0.01 | 0.00 | 0.653 | 0.156 | 35.62 | 5.3 |
| 23.0 | 0.43 | 0.44 | 0.41 | 0.00 | -0.01 | 0.00 | 0.17 | 0.17 | 0.17 | 0.00 | 0.00 | 0.00 | 0.666 | 0.128 | 29.81 | 4.6 |

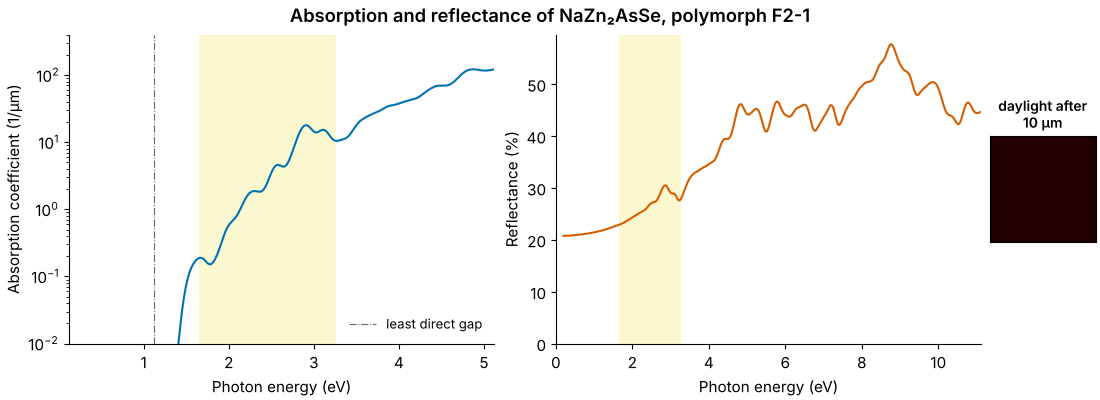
The absorption coefficient of the mean permittivity (left), and the reflectance face on as a mean over polarisations, smoothed by 0.05 eV (middle), moved up by 0.40 eV to HSE06's gap. Yellow marks the visible range. The square is the colour of daylight after 10 µm of the crystal, with no loss to reflection.

Daylight that has passed 10 µm of the crystal has the CIELAB coordinates L* 2, a* 16, b* 4, which is black. With no shift it has L* 0, a* 0, b* 0, which is black. Daylight and the eye are the CIE's standards, D65 and the observer of 1931.

These are the most prominent peaks of the mean ε₂ between bands below 11 eV, after smoothing by 0.1 eV. The shares are those of the transitions within 0.25 eV of each, by the shells on which they start and end.

| Energy (eV) | ε₂ | Largest shares |
| --- | --- | --- |
| 2.94 | 3.24 | As p → Zn s 21%, Se p → Zn s 10% and As p → Se s 9% |
| 4.82 | 15.92 | As p → Zn s 12%, Se p → Zn s 9% and As p → Zn p 9% |

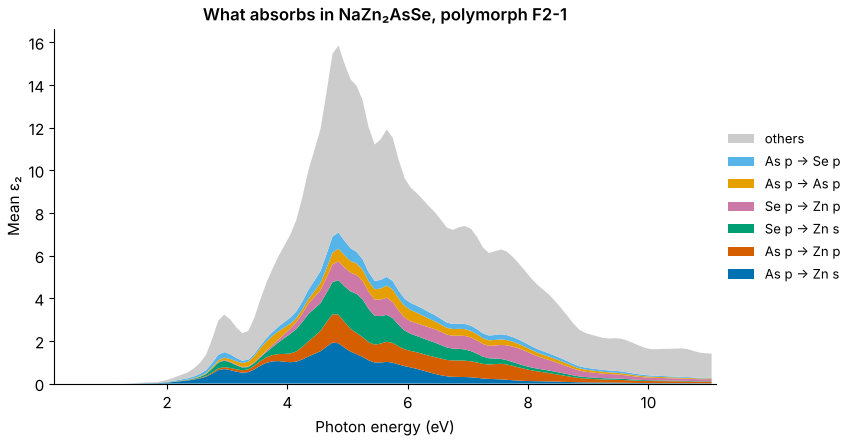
The mean ε₂, moved up by 0.40 eV to HSE06's gap, smoothed by 0.1 eV and split by the shells on which its transitions start and end. The shares are those at the coarser mesh's points, by the states' weights in the atoms' spheres.

#### Energy loss and films

A fast electron loses energy in proportion to −Im(1/ε), which peaks at a plasmon, where ε₁ passes through zero. A peak at which ε₁ stays far from zero comes from transitions between bands, and the main plasmon can lie above the range shown. Local fields, which are left out, move such peaks, and transitions above 30 eV count here only by their static part.

A free-standing film of thickness d passes the share |(1 − r²) e^(iδ) / (1 − r² e^(2iδ))|² of the light, with r = (√ε − 1)/(√ε + 1) and δ = 2π √ε d/λ. The table gives it in %, for the mean permittivity.

| Wavelength (nm) | 50 nm | 200 nm | 1000 nm |
| --- | --- | --- | --- |
| 193 | 0.1 | 0.0 | 0.0 |
| 248 | 0.1 | 0.0 | 0.0 |
| 355 | 26.2 | 1.5 | 0.0 |
| 405 | 28.2 | 3.0 | 0.0 |
| 486 | 33.4 | 18.7 | 0.6 |
| 589 | 35.3 | 75.2 | 26.9 |
| 656 | 38.1 | 56.5 | 58.6 |
| 1064 | 57.2 | 98.4 | 73.4 |
| 1550 | 72.9 | 52.6 | 42.2 |
| 2500 | 87.2 | 43.9 | 78.3 |

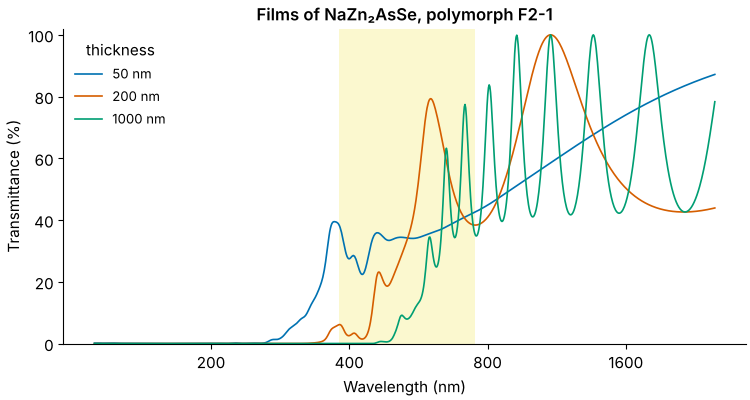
The transmittance of free-standing films of fine grains, with their interference fringes, moved up by 0.40 eV to HSE06's gap. Yellow marks the visible range.

#### Refractive index

Under the gap the principal indices are the roots of the tensor's eigenvalues, and the birefringence is the greatest less the least. The lattice's part, which lowers the index in the infrared, is left out.

| Wavelength (nm) | Least | Middle | Greatest | Mean | Birefringence |
| --- | --- | --- | --- | --- | --- |
| 1550 | 2.576 | 2.686 | 2.855 | 2.706 | 0.279 |
| 2500 | 2.560 | 2.668 | 2.828 | 2.685 | 0.268 |
| 5000 | 2.552 | 2.660 | 2.816 | 2.676 | 0.264 |

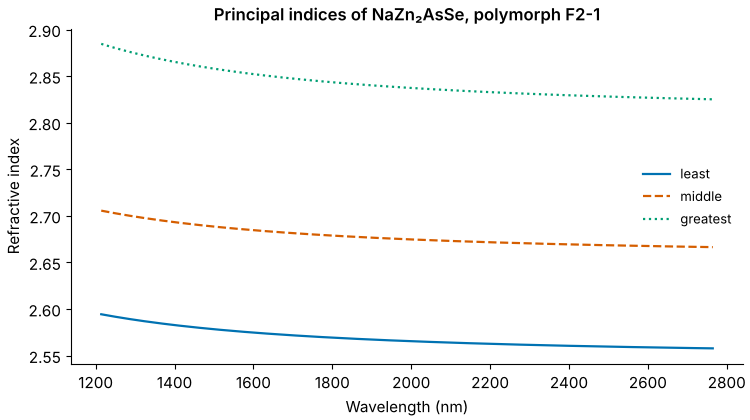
The three principal refractive indices where the crystal doesn't absorb by direct transitions, moved up by 0.40 eV to HSE06's gap. The lattice's part is left out.

Up to 0.84 eV the mean permittivity fits Sellmeier's form n² = 3.5438 + 3.6129 λ²/(λ² − 0.11304), with λ in µm, and misses by 1.2e-05 as a root mean square. From it come the group index, n − λ dn/dλ, and the dispersion of the group velocity, λ³/(2πc²) d²n/dλ². The lattice's part, which turns the dispersion negative in the infrared, is left out.

| Wavelength (nm) | Index | Group index | Dispersion (fs²/mm) |
| --- | --- | --- | --- |
| 1550 | 2.708 | 2.777 | 602 |
| 2500 | 2.688 | 2.713 | 342 |

#### Excitons

The band structure's run gave the edges' curvatures along x, y and z, as inverse masses in units of the free electron's: 6.100, 6.105, 0.000 for holes and 6.656, 6.656, 3.139 for electrons. Their means are 4.068 and 5.484, so the reduced mass is μ = 1/(4.068 + 5.484) = 0.105. With the electronic permittivity ε = 7.16, the hydrogen model binds an exciton by 13.606 eV × μ/ε² = 28 meV, at a radius of 0.529 Å × ε/μ = 36.2 Å. The model leaves out the masses' anisotropy, and the lattice's own screening, which would lower the binding. kT at 300 K is 25.9 meV.

#### As a solar absorber

A film of thickness d with a mirror behind it absorbs the share 1 − exp(−2αd) of each energy in the standard spectrum AM1.5G (ASTM G173, 1000 W/m²), which gives its short-circuit current J. Its dark current is taken as the emission of a perfect absorber with its gap of 1.1212 eV, without spin–orbit coupling, at 300 K: J₀ = 2πq (kT)³ (x² + 2x + 2) exp(−x)/(h³c²) = 7.87e-14 mA/cm², with q the electron's charge and x the gap over kT. So a weak edge lowers the current, and isn't allowed to raise the open-circuit voltage, V = kT ln(J/J₀ + 1)/q. The efficiency is the greatest power on the diode's curve, J × V × the fill factor, over the sunlight's. All the sunlight above the gap would give 43.8 mA/cm² and 33.4%, which is Shockley and Queisser's limit. Defects, reflection and transport are left out.

| Thickness (nm) | J (mA/cm²) | Share of the light above the gap (%) | V (V) | Fill factor | Efficiency (%) |
| --- | --- | --- | --- | --- | --- |
| 50 | 5.11 | 12 | 0.822 | 0.863 | 3.6 |
| 100 | 7.60 | 17 | 0.832 | 0.865 | 5.5 |
| 200 | 10.52 | 24 | 0.841 | 0.866 | 7.7 |
| 500 | 15.00 | 34 | 0.850 | 0.867 | 11.0 |
| 1000 | 18.69 | 43 | 0.856 | 0.867 | 13.9 |
| 2000 | 22.57 | 52 | 0.861 | 0.868 | 16.9 |
| 5000 | 27.57 | 63 | 0.866 | 0.869 | 20.7 |

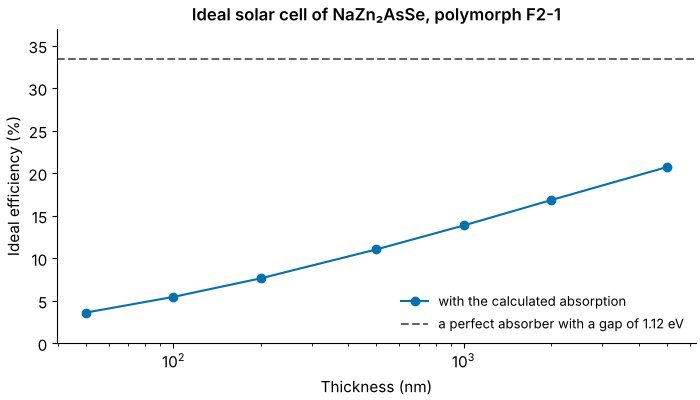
An ideal solar cell's efficiency against the film's thickness, with two passes of the light and a perfect absorber's dark current.

#### Error bars

Each value was found again from the coarser mesh's spectrum, and with the gap raised by its own error bar. Its error bar is the root of the sum of the two changes' squares. That covers the sampling of the Brillouin zone alone, and not along a₃, where both meshes have the same count. The last column has each value with r²SCAN+rVV10's own gap, and so shows how much it hangs on the functional. Neither covers excitons, local fields or the lattice's motion.

|  | Finer mesh | Coarser mesh | Gap raised by its error bar | ± | With no shift |
| --- | --- | --- | --- | --- | --- |
| Mean electronic permittivity after the shift | 7.157 | 6.759 | 7.100 | 0.401 | 7.682 |
| Least principal permittivity | 6.500 | 5.426 | 6.452 | 1.075 | 6.937 |
| Greatest principal permittivity | 7.908 | 8.377 | 7.839 | 0.474 | 8.552 |
| Mean index at 1550 nm | 2.7059 | 2.6169 | 2.6942 | 0.0898 | – |
| Birefringence at 1550 nm without local fields | 0.2786 | 0.5867 | 0.2749 | 0.3081 | – |
| Energy at which absorption first reaches 1 per µm (eV) | 2.135 | 2.598 | 2.178 | 0.466 | 1.771 |
| Absorption 0.5 eV above the least direct gap (1/µm) | 0.18 | 0.00 | 0.18 | 0.18 | 0.13 |
| Absorption 1 eV above the least direct gap (1/µm) | 0.92 | 0.08 | 0.95 | 0.84 | 0.74 |
| Ideal solar efficiency of a 500 nm film (%) | 11.05 | 4.71 | 10.98 | 6.34 | 9.25 |
| Ideal solar efficiency of a 2 µm film (%) | 16.85 | 7.50 | 16.84 | 9.35 | 13.40 |
| Solar limit of a perfect absorber with the same gap (%) | 33.40 | 33.40 | 33.46 | 0.07 | 24.36 |
| Reflectance at 589 nm (%) | 24.79 | 22.67 | 24.48 | 2.14 | 27.68 |

The error bar of HSE06's gaps is the 0.0478 eV between its two meshes, and covers the mesh alone.

#### Limits

The shift rests on HSE06. Another hybrid can give another gap, which the error bars don't cover.

Local fields differ between the axes, so they can change the birefringence by far more than its error bar here. A self-consistent response to a field includes them, and this spectrum doesn't.

Gaussians at a few k-points give the absorption just above the edge as separate bumps, and what they spill under the least direct gap is cut from ε₂ but kept in ε₁. So the onset and any thin film's efficiency are rough.



Further known sources of error: the limited number of empty bands.

## Carrier masses and polarons of NaZn2AsSe (F2-1)

The bands are VASP's, in r²SCAN, with a Hubbard U where the polymorph has one.

The values are those of state F2-1, which stands for the polymorph.

### The bands

The cell, in Å, is the one relaxed in r²SCAN+rVV10, with 30 atoms. Tensors below are in its Cartesian frame, directions in square brackets are the nearest short multiples of its vectors, within 8°, and k-points are fractions of its reciprocal vectors.

```
    4.0960     0.0001     0.0000
    2.0480     3.5471    -0.0001
    0.0010     2.3420    43.6126
```

The density was found in r²SCAN without spin–orbit coupling, in VASP, with plane waves to 500 eV on a 7×7×2 mesh. rVV10, which serves the forces, is left out.

VASP printed these iterations, with the energy, its change and the residuals:

```
       N       E                     dE             d eps       ncg     rms          rms(c)
DAV:   1    -0.323439891019E+03   -0.32344E+03   -0.68609E+00 28260   0.162E+01    0.283E+00
DAV:   2    -0.323221744829E+03    0.21815E+00   -0.12263E+00 27030   0.141E+01    0.115E+00
DAV:   3    -0.323206327171E+03    0.15418E-01   -0.28490E-01 27435   0.798E+00    0.446E-01
DAV:   4    -0.323207083223E+03   -0.75605E-03   -0.73261E-02 28995   0.449E+00    0.188E-01
DAV:   5    -0.323207644171E+03   -0.56095E-03   -0.12658E-02 25815   0.801E-01    0.112E-01
DAV:   6    -0.323206961854E+03    0.68232E-03   -0.19104E-03 24810   0.591E-01    0.497E-02
DAV:   7    -0.323206671403E+03    0.29045E-03   -0.53082E-04 23760   0.343E-01    0.255E-02
DAV:   8    -0.323206503897E+03    0.16751E-03   -0.79543E-05 14670   0.169E-01    0.917E-03
DAV:   9    -0.323206447919E+03    0.55978E-04   -0.36175E-05 12795   0.756E-02    0.321E-03
DAV:  10    -0.323206442623E+03    0.52961E-05   -0.20902E-05 12405   0.483E-02
   1 F= -.32320644E+03 E0= -.32320644E+03  d E =-.166336E-18
```

Transport needs the bands' slopes within a few kT of each edge, which a uniform mesh smooths over where a valley is narrow. So the levels were found on a 12×12×2 mesh, and its spacing was then halved, up to three times, wherever a band bends sharply near an edge. That gave 161 distinct k-points, 148 of them on the uniform mesh. 13 valence and 10 conduction bands come within 1.2 eV of the edges, and BoltzTraP2 fitted each by a Fourier series that reaches 161 Å in real space.

These are the levels in eV that VASP returned at the 39 k-points that come nearest to either edge, with the nearest first. V1 is the highest valence level and C1 the lowest conduction level.

| k | V3 | V2 | V1 | C1 | C2 | C3 |
| --- | --- | --- | --- | --- | --- | --- |
| (0, 0, 0) | 3.0297 | 3.1456 | 3.1467 | 3.9024 | 4.1406 | 4.2076 |
| (0, 0, 0.5) | 3.0297 | 3.1456 | 3.1467 | 3.9410 | 4.0708 | 4.2064 |
| (0, 0, 0.25) | 3.0297 | 3.1456 | 3.1467 | 3.9189 | 4.1061 | 4.2067 |
| (0.042, 0, 0) | 2.9456 | 2.9934 | 3.1102 | 4.0310 | 4.2588 | 4.3283 |
| (0.042, 0, 0.25) | 2.9456 | 2.9934 | 3.1102 | 4.0458 | 4.2219 | 4.3417 |
| (0.042, 0, 0.5) | 2.9456 | 2.9934 | 3.1102 | 4.0621 | 4.1927 | 4.3468 |
| (0.042, 0, −0.25) | 2.9456 | 2.9934 | 3.1102 | 4.0435 | 4.2268 | 4.3401 |
| (0.042, 0.042, 0) | 2.9457 | 2.9933 | 3.1102 | 4.0310 | 4.2588 | 4.3283 |
| (0.042, 0.042, 0.25) | 2.9457 | 2.9933 | 3.1102 | 4.0435 | 4.2268 | 4.3401 |
| (0.042, 0.042, 0.5) | 2.9457 | 2.9933 | 3.1102 | 4.0621 | 4.1927 | 4.3469 |
| (0.042, 0.042, −0.25) | 2.9457 | 2.9933 | 3.1102 | 4.0458 | 4.2219 | 4.3417 |
| (0, 0.042, 0.5) | 2.9456 | 2.9930 | 3.1095 | 4.0618 | 4.1932 | 4.3470 |
| (0, 0.042, 0) | 2.9456 | 2.9929 | 3.1094 | 4.0312 | 4.2584 | 4.3285 |
| (0, 0.042, 0.25) | 2.9456 | 2.9929 | 3.1094 | 4.0418 | 4.2302 | 4.3395 |
| (0, 0.042, −0.25) | 2.9456 | 2.9929 | 3.1094 | 4.0474 | 4.2186 | 4.3423 |
| (0.083, 0, 0) | 2.8429 | 2.8913 | 3.0081 | 4.3300 | 4.5390 | 4.6143 |
| (0.083, 0, 0.5) | 2.8429 | 2.8913 | 3.0081 | 4.3516 | 4.4831 | 4.6480 |
| (0.083, 0.083, 0) | 2.8430 | 2.8913 | 3.0081 | 4.3300 | 4.5391 | 4.6143 |
| (0.083, 0.083, 0.5) | 2.8430 | 2.8913 | 3.0081 | 4.3516 | 4.4831 | 4.6480 |
| (0, 0.083, 0) | 2.8431 | 2.8908 | 3.0073 | 4.3306 | 4.5362 | 4.6166 |
| (0, 0.083, 0.5) | 2.8431 | 2.8908 | 3.0073 | 4.3502 | 4.4855 | 4.6472 |
| (0.167, 0.083, 0) | 2.5526 | 2.5990 | 2.7157 | 4.8632 | 5.0351 | 5.1314 |
| (0.167, 0.083, 0.5) | 2.5526 | 2.5990 | 2.7157 | 4.8732 | 5.0038 | 5.1575 |
| (0.083, 0.167, 0) | 2.5529 | 2.5992 | 2.7152 | 4.8634 | 5.0332 | 5.1332 |
| (0.083, 0.167, 0.5) | 2.5529 | 2.5992 | 2.7152 | 4.8721 | 5.0060 | 5.1561 |
| (0.083, −0.083, 0) | 2.5528 | 2.5993 | 2.7152 | 4.8634 | 5.0331 | 5.1332 |
| (0.083, −0.083, 0.5) | 2.5528 | 2.5993 | 2.7152 | 4.8721 | 5.0060 | 5.1560 |
| (0.167, 0, 0) | 2.5102 | 2.5581 | 2.6746 | 4.9912 | 5.1309 | 5.2436 |
| (0.167, 0, 0.5) | 2.5102 | 2.5581 | 2.6746 | 4.9955 | 5.1199 | 5.2489 |
| (0.167, 0.167, 0) | 2.5102 | 2.5580 | 2.6746 | 4.9912 | 5.1310 | 5.2436 |
| (0.167, 0.167, 0.5) | 2.5103 | 2.5580 | 2.6746 | 4.9955 | 5.1200 | 5.2490 |
| (0, 0.167, 0) | 2.5101 | 2.5573 | 2.6739 | 4.9927 | 5.1252 | 5.2488 |
| (0, 0.167, 0.5) | 2.5101 | 2.5573 | 2.6739 | 4.9927 | 5.1274 | 5.2435 |
| (0, 0.5, 0.5) | 1.5449 | 1.5573 | 1.6715 | 4.4138 | 4.8666 | 4.8822 |
| (0.5, 0, 0) | 1.5465 | 1.5584 | 1.6722 | 4.4140 | 4.8700 | 4.8812 |
| (0.5, 0.5, 0) | 1.5463 | 1.5584 | 1.6722 | 4.4140 | 4.8698 | 4.8812 |
| (0, 0.5, 0) | 1.5440 | 1.5572 | 1.6715 | 4.4146 | 4.8685 | 4.8797 |
| (0.5, 0, 0.5) | 1.5457 | 1.5584 | 1.6722 | 4.4148 | 4.8742 | 4.8765 |
| (0.5, 0.5, 0.5) | 1.5455 | 1.5584 | 1.6722 | 4.4148 | 4.8741 | 4.8763 |

BoltzTraP2 returned 3.1467 eV for the valence band's top and 3.9024 eV for the conduction band's bottom. Their difference is a gap of 0.756 eV, against 0.722 eV in the run that relaxed the cell, which had rVV10 and other settings. A semilocal gap is too narrow, and a hybrid functional widens it by mixing in exact exchange. In separate runs in our DFT code, the dielectric-dependent hybrid of r²SCAN made this state's gap 0.717 eV wider than r²SCAN did, so for transport the two sides were moved that much further apart. That matters only for carriers that heat excites across it, and leaves the masses as they are.

A series can swing between its points, so 24 further k-points beside the edges were calculated and kept out of the fit:

| k | V1 calculated | V1 fitted | C1 calculated | C1 fitted |
| --- | --- | --- | --- | --- |
| (−0.004, −0.006, −0.022) | 3.1455 | 3.1461 | 3.9046 | 3.9047 |
| (−0.017, −0.004, 0.056) | 3.1414 | 3.1413 | 3.9230 | 3.9231 |
| (0.008, 0.016, −0.141) | 3.1419 | 3.1424 | 3.9239 | 3.9243 |
| (−0.005, 0.029, 0.114) | 3.1241 | 3.1243 | 3.9832 | 3.9829 |
| (−0.004, −0.006, 0.478) | 3.1455 | 3.1461 | 3.9428 | 3.9426 |
| (−0.017, −0.004, −0.444) | 3.1414 | 3.1413 | 3.9580 | 3.9570 |
| (0.008, 0.016, 0.359) | 3.1419 | 3.1425 | 3.9455 | 3.9455 |
| (−0.005, 0.029, −0.387) | 3.1241 | 3.1243 | 4.0111 | 4.0106 |
| (−0.004, 0.077, −0.022) | 3.0198 | 3.0199 | 4.2977 | 4.2975 |
| (−0.017, 0.079, 0.056) | 2.9865 | 2.9874 | 4.3773 | 4.3794 |
| (0.008, 0.099, −0.141) | 2.9664 | 2.9661 | 4.4393 | 4.4373 |
| (−0.005, 0.113, 0.114) | 2.8946 | 2.8932 | 4.5983 | 4.6021 |
| (−0.004, 0.077, 0.478) | 3.0198 | 3.0199 | 4.3169 | 4.3173 |
| (−0.017, 0.079, −0.444) | 2.9865 | 2.9874 | 4.3977 | 4.3941 |
| (0.008, 0.099, 0.359) | 2.9664 | 2.9661 | 4.4424 | 4.4449 |
| (−0.005, 0.113, −0.387) | 2.8946 | 2.8932 | 4.6138 | 4.6080 |
| (0.08, −0.006, −0.022) | 3.0089 | 3.0091 | 4.3269 | 4.3271 |
| (0.066, −0.004, 0.056) | 3.0518 | 3.0522 | 4.2108 | 4.2114 |
| (0.091, 0.016, −0.141) | 3.0029 | 3.0039 | 4.3417 | 4.3432 |
| (0.079, 0.029, 0.114) | 3.0465 | 3.0494 | 4.2179 | 4.2200 |
| (0.08, 0.077, −0.022) | 3.0224 | 3.0226 | 4.2921 | 4.2921 |
| (0.066, 0.079, 0.056) | 3.0365 | 3.0374 | 4.2499 | 4.2512 |
| (0.091, 0.099, −0.141) | 2.9674 | 2.9670 | 4.4352 | 4.4362 |
| (0.079, 0.113, 0.114) | 2.9408 | 2.9435 | 4.4746 | 4.4770 |

Over all the bands, weighted by how near each level is to its edge, the root mean square miss is 8.5 meV. The series doesn't overshoot the calculated edges.

### Valleys and band edges

A valley is a minimum of a band's distance from the gap. Minima with a barrier of under 15 meV between them count as one valley, which is placed at a point of symmetry if it holds one, and its depth is that of its lowest point. These lie within 0.3 eV of their edge. Copies are those that symmetry makes, less any that are joined in that way, and more copies or bands hold more carriers at the same energy.

| Carriers | k | Depth (eV) | Copies | Bands |
| --- | --- | --- | --- | --- |
| holes | (0, 0, 0) | 0.000 | 1 | 1 |
| holes | (0, 0, 0.5) | 0.001 | 1 | 1 |
| holes | (0, 0, 0.5) | 0.117 | 1 | 2 |
| holes | (0, 0, 0.5) | 0.165 | 1 | 2 |
| holes | (0, 0, 0) | 0.280 | 1 | 2 |
| holes | (0, 0, 0.5) | 0.281 | 1 | 2 |
| electrons | (0, 0, 0) | 0.000 | 1 | 1 |
| electrons | (0, 0, 0.5) | 0.168 | 1 | 1 |

The highest valence band is 1.60 eV wide among the calculated points, and the lowest conduction band 1.55 eV.

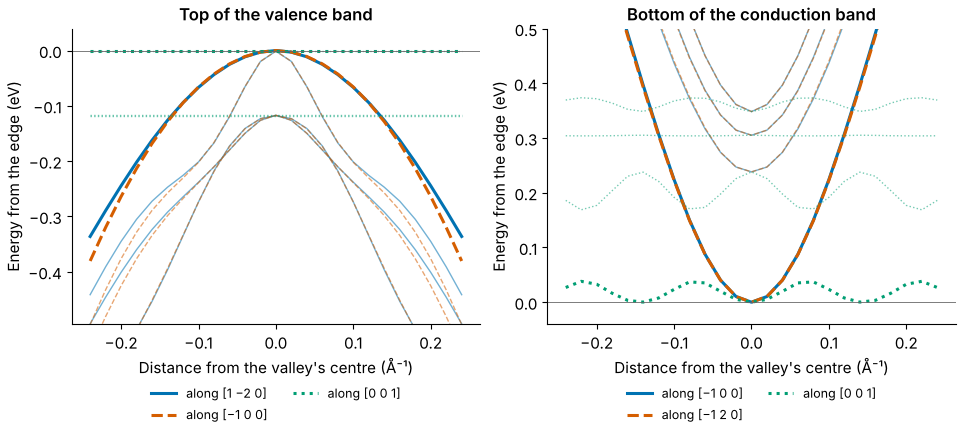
The interpolated bands of NaZn2AsSe (F2-1) near each edge, in r²SCAN, along the three principal axes of that side's conductivity. Thick lines are the band at the edge, and thin ones any of the next three that come into view. The two panels have their own scales.

The band at the holes' edge, in eV from that edge, through k = (0, 0, 0):

| Distance (Å⁻¹) | Along [1 −2 0] | Along [−1 0 0] | Along [0 0 1] |
| --- | --- | --- | --- |
| −0.24 | −0.3362 | −0.3805 | 0.0000 |
| −0.22 | −0.2894 | −0.3198 | 0.0000 |
| −0.20 | −0.2445 | −0.2639 | 0.0000 |
| −0.18 | −0.2019 | −0.2132 | 0.0000 |
| −0.16 | −0.1622 | −0.1680 | 0.0000 |
| −0.14 | −0.1261 | −0.1285 | 0.0000 |
| −0.12 | −0.0942 | −0.0945 | 0.0000 |
| −0.10 | −0.0666 | −0.0659 | 0.0000 |
| −0.08 | −0.0435 | −0.0425 | 0.0000 |
| −0.06 | −0.0250 | −0.0242 | 0.0000 |
| −0.04 | −0.0114 | −0.0109 | 0.0000 |
| −0.02 | −0.0029 | −0.0028 | 0.0000 |
| 0.00 | 0.0000 | 0.0000 | 0.0000 |
| 0.02 | −0.0029 | −0.0028 | 0.0000 |
| 0.04 | −0.0114 | −0.0109 | 0.0000 |
| 0.06 | −0.0250 | −0.0242 | 0.0000 |
| 0.08 | −0.0435 | −0.0425 | 0.0000 |
| 0.10 | −0.0666 | −0.0659 | 0.0000 |
| 0.12 | −0.0942 | −0.0945 | 0.0000 |
| 0.14 | −0.1261 | −0.1285 | 0.0000 |
| 0.16 | −0.1622 | −0.1680 | 0.0000 |
| 0.18 | −0.2019 | −0.2132 | 0.0000 |
| 0.20 | −0.2445 | −0.2639 | 0.0000 |
| 0.22 | −0.2894 | −0.3198 | 0.0000 |
| 0.24 | −0.3362 | −0.3805 | 0.0000 |

Its rise is its mean move away from the gap at ±0.04 Å⁻¹, and a parabola has m/mₑ = 3.81 eV Å² × k² over that rise. These masses are the fitted series' at this one point, and the next section's average over all the warm carriers.

| Along | Rise (meV) | Mass (mₑ) |
| --- | --- | --- |
| [1 −2 0] | 11.40 | 0.53 |
| [−1 0 0] | 10.90 | 0.56 |
| [0 0 1] | 0.00 | flat |

The band at the electrons' edge, in eV from that edge, through k = (0, 0, 0):

| Distance (Å⁻¹) | Along [−1 0 0] | Along [−1 2 0] | Along [0 0 1] |
| --- | --- | --- | --- |
| −0.24 | 0.8838 | 0.8673 | 0.0269 |
| −0.22 | 0.7853 | 0.7754 | 0.0382 |
| −0.20 | 0.6865 | 0.6802 | 0.0328 |
| −0.18 | 0.5881 | 0.5833 | 0.0164 |
| −0.16 | 0.4912 | 0.4868 | 0.0034 |
| −0.14 | 0.3970 | 0.3934 | 0.0002 |
| −0.12 | 0.3074 | 0.3051 | 0.0077 |
| −0.10 | 0.2241 | 0.2228 | 0.0234 |
| −0.08 | 0.1499 | 0.1491 | 0.0371 |
| −0.06 | 0.0877 | 0.0873 | 0.0353 |
| −0.04 | 0.0404 | 0.0403 | 0.0199 |
| −0.02 | 0.0104 | 0.0104 | 0.0053 |
| 0.00 | 0.0000 | 0.0000 | 0.0000 |
| 0.02 | 0.0104 | 0.0104 | 0.0053 |
| 0.04 | 0.0404 | 0.0403 | 0.0199 |
| 0.06 | 0.0877 | 0.0873 | 0.0353 |
| 0.08 | 0.1499 | 0.1491 | 0.0371 |
| 0.10 | 0.2241 | 0.2228 | 0.0234 |
| 0.12 | 0.3074 | 0.3051 | 0.0077 |
| 0.14 | 0.3970 | 0.3934 | 0.0002 |
| 0.16 | 0.4912 | 0.4868 | 0.0034 |
| 0.18 | 0.5881 | 0.5833 | 0.0164 |
| 0.20 | 0.6865 | 0.6802 | 0.0328 |
| 0.22 | 0.7853 | 0.7754 | 0.0382 |
| 0.24 | 0.8838 | 0.8673 | 0.0269 |

Its rises and masses are found in the same way.

| Along | Rise (meV) | Mass (mₑ) |
| --- | --- | --- |
| [−1 0 0] | 40.40 | 0.15 |
| [−1 2 0] | 40.30 | 0.15 |
| [0 0 1] | 19.90 | 0.31 |

### Effective masses

The mass that counts for conduction averages over every valley and band that the carriers occupy. With one time τ between collisions, σ = ne²τ/m, so the calculated σ/τ and n give the tensor 1/m without any knowledge of τ.

For holes at 300 K, BoltzTraP2 returned these densities and conductivities, with σ/τ in 10¹⁶ S/(m s):

| Fermi level into the band (eV) | Holes per cm³ | xx | xy | xz | yy | yz | zz |
| --- | --- | --- | --- | --- | --- | --- | --- |
| −0.190 | 1.05×10¹⁶ | 0.0807 | 0.0000 | 0.0000 | 0.0817 | 0.0000 | 0.0000 |
| −0.170 | 2.28×10¹⁶ | 0.1750 | 0.0000 | 0.0000 | 0.1771 | 0.0000 | 0.0000 |
| −0.150 | 4.94×10¹⁶ | 0.3790 | 0.0001 | 0.0000 | 0.3836 | 0.0000 | 0.0000 |
| −0.130 | 1.07×10¹⁷ | 0.8202 | 0.0002 | 0.0000 | 0.8302 | 0.0000 | 0.0000 |
| −0.110 | 2.31×10¹⁷ | 1.7712 | 0.0004 | 0.0000 | 1.7927 | 0.0000 | 0.0000 |
| −0.090 | 4.96×10¹⁷ | 3.8083 | 0.0008 | 0.0000 | 3.8544 | −0.0001 | 0.0000 |
| −0.070 | 1.06×10¹⁸ | 8.1133 | 0.0017 | 0.0000 | 8.2116 | −0.0002 | 0.0000 |
| −0.050 | 2.22×10¹⁸ | 16.9659 | 0.0035 | −0.0001 | 17.1710 | −0.0004 | 0.0000 |
| −0.030 | 4.49×10¹⁸ | 34.2396 | 0.0068 | −0.0002 | 34.6497 | −0.0008 | 0.0000 |
| −0.010 | 8.58×10¹⁸ | 65.0514 | 0.0120 | −0.0003 | 65.8061 | −0.0016 | 0.0000 |
| +0.010 | 1.51×10¹⁹ | 113.3850 | 0.0185 | −0.0006 | 114.5980 | −0.0027 | 0.0001 |
| +0.030 | 2.43×10¹⁹ | 179.0290 | 0.0264 | −0.0009 | 180.6780 | −0.0043 | 0.0001 |
| +0.050 | 3.57×10¹⁹ | 258.1010 | 0.0401 | −0.0013 | 260.0220 | −0.0062 | 0.0002 |
| +0.070 | 4.92×10¹⁹ | 347.1240 | 0.0622 | −0.0017 | 349.1580 | −0.0084 | 0.0002 |
| +0.090 | 6.47×10¹⁹ | 446.1790 | 0.0834 | −0.0022 | 448.2730 | −0.0107 | 0.0004 |
| +0.110 | 8.27×10¹⁹ | 559.1370 | 0.1058 | −0.0028 | 561.2370 | −0.0134 | 0.0007 |

Between those rows, the 1.0×10¹⁷ holes per cm³ of a net doping of 10¹⁷ have this σ/τ, in the same unit:

```
    0.7678     0.0002     0.0000
    0.0002     0.7771     0.0000
    0.0000     0.0000     0.0000
```

Dividing by ne²/mₑ = 0.2818, also in that unit, gives 1/m in 1/mₑ:

```
    2.725     0.001     0.000
    0.001     2.758     0.000
    0.000     0.000     0.000
```

Its principal masses are 0.36 along [−1 2 0], 0.37 along [1 0 0] and over 30 along [0 0 1]. The conductivity mass of grains side by side is their harmonic mean, 0.547 mₑ. The Fermi level lies 0.132 eV from the edge, inside the gap, where one parabolic band of free electrons would hold 1.53×10¹⁷ per cm³. The density-of-states mass is therefore (1.00×10¹⁷/1.53×10¹⁷)^(2/3) = 0.752 mₑ.

With four different tenths of the k-points left out of the fit, though never the two at the edges, the conductivity mass is 0.5493, 0.5475, 0.6608 and 0.5474. Its largest change, 0.11 mₑ, is taken as the error from the sampling.

For electrons at 300 K, BoltzTraP2 returned these densities and conductivities, with σ/τ in 10¹⁶ S/(m s):

| Fermi level into the band (eV) | Electrons per cm³ | xx | xy | xz | yy | yz | zz |
| --- | --- | --- | --- | --- | --- | --- | --- |
| −0.133 | 1.29×10¹⁶ | 0.2253 | 0.0000 | 0.0000 | 0.2252 | −0.0002 | 0.0509 |
| −0.113 | 2.79×10¹⁶ | 0.4872 | 0.0000 | 0.0000 | 0.4869 | −0.0005 | 0.1099 |
| −0.093 | 6.01×10¹⁶ | 1.0505 | 0.0000 | 0.0000 | 1.0499 | −0.0010 | 0.2363 |
| −0.073 | 1.29×10¹⁷ | 2.2518 | 0.0000 | 0.0000 | 2.2505 | −0.0021 | 0.5028 |
| −0.053 | 2.73×10¹⁷ | 4.7679 | 0.0000 | 0.0000 | 4.7652 | −0.0045 | 1.0487 |
| −0.033 | 5.66×10¹⁷ | 9.8561 | 0.0000 | 0.0000 | 9.8505 | −0.0091 | 2.1025 |
| −0.013 | 1.13×10¹⁸ | 19.5208 | 0.0000 | 0.0000 | 19.5101 | −0.0171 | 3.9271 |
| +0.007 | 2.10×10¹⁸ | 36.1904 | 0.0000 | 0.0000 | 36.1710 | −0.0277 | 6.5757 |
| +0.027 | 3.61×10¹⁸ | 61.6177 | 0.0001 | −0.0001 | 61.5838 | −0.0355 | 9.5892 |
| +0.047 | 5.69×10¹⁸ | 95.7336 | 0.0003 | −0.0002 | 95.6744 | −0.0307 | 12.1821 |
| +0.067 | 8.24×10¹⁸ | 136.6710 | 0.0005 | −0.0003 | 136.5730 | −0.0099 | 13.9191 |
| +0.087 | 1.11×10¹⁹ | 181.9640 | 0.0008 | −0.0005 | 181.8160 | 0.0213 | 14.9965 |
| +0.107 | 1.43×10¹⁹ | 229.7600 | 0.0008 | −0.0006 | 229.5410 | 0.0591 | 15.9785 |
| +0.127 | 1.77×10¹⁹ | 279.3220 | 0.0003 | −0.0006 | 279.0140 | 0.0982 | 17.5992 |
| +0.147 | 2.14×10¹⁹ | 331.0860 | −0.0011 | −0.0005 | 330.7470 | 0.1279 | 20.7703 |
| +0.167 | 2.55×10¹⁹ | 386.5730 | −0.0034 | −0.0002 | 386.3170 | 0.1424 | 26.4224 |

Between those rows, the 1.0×10¹⁷ electrons per cm³ of a net doping of 10¹⁷ have this σ/τ, in the same unit:

```
    1.7469     0.0000     0.0000
    0.0000     1.7459    -0.0017
    0.0000    -0.0017     0.3912
```

Dividing by ne²/mₑ = 0.2818, also in that unit, gives 1/m in 1/mₑ:

```
    6.199     0.000     0.000
    0.000     6.195    -0.006
    0.000    -0.006     1.388
```

Its principal masses are 0.16 along [1 0 0], 0.16 along [−1 2 0] and 0.72 along [0 0 1]. The conductivity mass of grains side by side is their harmonic mean, 0.218 mₑ. The Fermi level lies 0.079 eV from the edge, inside the gap, where one parabolic band of free electrons would hold 1.15×10¹⁸ per cm³. The density-of-states mass is therefore (1.00×10¹⁷/1.15×10¹⁸)^(2/3) = 0.197 mₑ.

With four different tenths of the k-points left out of the fit, though never the two at the edges, the conductivity mass is 0.2165, 0.2177, 0.2155 and 0.2172. Its largest change, 0.0022 mₑ, is taken as the error from the sampling. BoltzTraP2's four fits and sums, for both carriers, took 31 s on 4 CPUs (AMD EPYC).

Hotter carriers reach further from the edge, where a band is no longer a parabola and other valleys begin:

| Carriers | T (K) | Lightest | Middle | Heaviest | Conductivity mass | Density-of-states mass |
| --- | --- | --- | --- | --- | --- | --- |
| holes | 300 | 0.363 | 0.367 | over 30 | 0.547 | 0.752 |
| holes | 600 | 0.397 | 0.399 | over 30 | 0.597 | 0.661 |
| holes | 900 | 0.419 | 0.420 | over 30 | 0.629 | 0.664 |
| electrons | 300 | 0.161 | 0.161 | 0.720 | 0.218 | 0.197 |
| electrons | 600 | 0.173 | 0.173 | 1.37 | 0.244 | 0.194 |
| electrons | 900 | 0.186 | 0.187 | 1.98 | 0.267 | 0.200 |

### Polarons

A carrier in a polar crystal polarises the ions round it, and drags that cloud along. The coupling comes from the gap between the electronic permittivity ε∞ and the static one ε₀, which were calculated with the infrared response:

```
    8.054     0.000    -0.001
    0.000     8.054     0.001
   -0.001     0.001     5.790
```

```
   13.558     0.000    -0.005
    0.000    13.557     0.003
   -0.005     0.003    12.914
```

For long waves along x, y and z the longitudinal modes are the zeros of ε(ω), and each contributes a part of 1/ε∞ − 1/ε₀, here divided by three for the mean over the directions. The strongest are:

| Wave along | Energy (meV) | Frequency (THz) | Part of 1/ε∞ − 1/ε₀ |
| --- | --- | --- | --- |
| x | 22.2 | 5.37 | 0.0098 |
| y | 22.2 | 5.37 | 0.0098 |
| z | 26.0 | 6.28 | 0.0087 |
| z | 29.6 | 7.15 | 0.0073 |
| y | 35.7 | 8.64 | 0.0053 |
| x | 35.7 | 8.64 | 0.0053 |
| z | 8.8 | 2.14 | 0.0039 |
| z | 25.3 | 6.12 | 0.0025 |
| z | 29.0 | 7.01 | 0.0020 |
| z | 27.4 | 6.62 | 0.0016 |
| z | 8.9 | 2.14 | 0.0013 |
| z | 25.8 | 6.25 | 0.0012 |
| x | 34.0 | 8.21 | 0.0012 |
| y | 34.0 | 8.21 | 0.0012 |
| z | 9.3 | 2.24 | 0.0011 |
| z | 24.6 | 5.95 | 0.0010 |

All of them add up to 0.0654. They are replaced by the one phonon that a slow carrier would absorb as often, which is 22.9 meV at 300 K.

For holes, with their conductivity mass at 300 K, Fröhlich's coupling is α = (1/ε∞ − 1/ε₀) √(m Ry/ħω) = 0.0654 × √(0.547 × 13.606/0.0229) = 1.18. Feynman's model ties the carrier by a spring to a second particle that stands for the cloud, and chooses its two frequencies v and w, in units of ω, to make the energy least. At 0 K they are 3.13 and 2.85, which binds the polaron by 27.4 meV. At 300 K the free energy is least for 8.11 and 7.23. The length √(ħ/mω) is 24.7 Å, so the radius is 24.7 × √(3v/(2(v² − w²))) = 23 Å. That spans many atoms, so the continuum applies. The mass rises by a factor of about (v/w)² = 1.26, and Hellwarth and Biaggio's formula gives a mobility of 49 cm²/(V s).

For electrons, with their conductivity mass at 300 K, Fröhlich's coupling is α = (1/ε∞ − 1/ε₀) √(m Ry/ħω) = 0.0654 × √(0.218 × 13.606/0.0229) = 0.74. Feynman's model ties the carrier by a spring to a second particle that stands for the cloud, and chooses its two frequencies v and w, in units of ω, to make the energy least. At 0 K they are 3.08 and 2.91, which binds the polaron by 17.2 meV. At 300 K the free energy is least for 7.91 and 7.36. The length √(ħ/mω) is 39.1 Å, so the radius is 39.1 × √(3v/(2(v² − w²))) = 47 Å. That spans many atoms, so the continuum applies. The mass rises by a factor of about (v/w)² = 1.15, and Hellwarth and Biaggio's formula gives a mobility of 210 cm²/(V s).

| Carriers | T (K) | Phonon (meV) | α | v | w | Radius (Å) | Mobility (cm²/(V s)) |
| --- | --- | --- | --- | --- | --- | --- | --- |
| holes | 300 | 22.9 | 1.18 | 8.11 | 7.23 | 23 | 49 |
| holes | 600 | 22.9 | 1.18 | 15.47 | 14.23 | 20 | 32 |
| holes | 900 | 22.9 | 1.18 | 22.91 | 21.40 | 18 | 26 |
| electrons | 300 | 22.9 | 0.74 | 7.91 | 7.36 | 47 | 210 |
| electrons | 600 | 22.9 | 0.74 | 15.18 | 14.42 | 39 | 130 |
| electrons | 900 | 22.9 | 0.74 | 22.56 | 21.63 | 35 | 110 |

The model takes one round, parabolic band, with its mass at 300 K in every row, and one phonon, and leaves out the short-range pull of the lattice, which can trap a carrier even where the radius is large.

### Deformation potentials

A sound wave scatters a carrier by moving its level. So the cell was stretched and sheared by 1% in each of the six ways, which takes 6 distinct runs, and every level was followed on a 6×6×3 mesh, without spin–orbit coupling. The atoms shift with each strain, as they would in a sound wave, by the linear response of the potential PET-MAD, at most 0.021 Å here. Without rVV10 the cell isn't quite at rest, so a strain can lower the energy. A periodic cell has no vacuum to measure from, so levels are measured from the mean electrostatic potential at the atoms' cores. The table has the highest valence and lowest conduction levels on that mesh.

For the unstrained cell VASP printed:

```
       N       E                     dE             d eps       ncg     rms          rms(c)
DAV:   1    -0.323425709102E+03   -0.32343E+03   -0.80958E+00 29200   0.188E+01    0.305E+00
DAV:   2    -0.323171196013E+03    0.25451E+00   -0.16452E+00 27824   0.170E+01    0.116E+00
DAV:   3    -0.323159764023E+03    0.11432E-01   -0.31313E-01 28416   0.923E+00    0.489E-01
DAV:   4    -0.323158329174E+03    0.14348E-02   -0.72625E-02 28584   0.457E+00    0.186E-01
DAV:   5    -0.323159255888E+03   -0.92671E-03   -0.15062E-02 27440   0.967E-01    0.110E-01
DAV:   6    -0.323158750550E+03    0.50534E-03   -0.20244E-03 24608   0.677E-01    0.535E-02
DAV:   7    -0.323158374579E+03    0.37597E-03   -0.60998E-04 23952   0.373E-01    0.229E-02
DAV:   8    -0.323158237954E+03    0.13662E-03   -0.76327E-05 14184   0.162E-01    0.925E-03
DAV:   9    -0.323158195853E+03    0.42100E-04   -0.49247E-05 12808   0.826E-02    0.362E-03
DAV:  10    -0.323158190156E+03    0.56972E-05   -0.22057E-05 12680   0.616E-02
   1 F= -.32315819E+03 E0= -.32315819E+03  d E =-.155383E-16
```

Its potentials at the cores, in eV, are Na −51.4872, Na −51.3625, Na −51.7489, Na −51.8887, Na −51.6035, Na −51.4855, Zn −71.3164, Zn −71.1676, Zn −71.1718, Zn −70.9456, Zn −71.1166, Zn −71.3316, Zn −71.4408, Zn −71.2536, Zn −70.9983, Zn −71.2085, Zn −71.2851, Zn −71.0607, As −38.0037, As −37.6439, As −37.8215, As −37.9440, As −37.7022, As −37.7606, Se −59.2839, Se −59.3878, Se −59.5497, Se −59.6610, Se −59.4228 and Se −59.5023. A shift in the table is the change in a level less the change in their mean.

| Strain | Energy change (meV) | Core potential (eV) | Valence top (eV) | Conduction bottom (eV) | Top's shift (meV) | Bottom's shift (meV) |
| --- | --- | --- | --- | --- | --- | --- |
| none | 0.0 | −58.2519 | 3.1483 | 3.9033 | 0.0 | 0.0 |
| +xx | −0.8 | −58.3215 | 3.0690 | 3.7843 | −9.6 | −49.3 |
| +yy | −1.2 | −58.3216 | 3.0693 | 3.7841 | −9.3 | −49.5 |
| +zz | −25.1 | −58.3206 | 3.0520 | 3.8338 | −27.5 | −0.7 |
| +yz | 3.4 | −58.2517 | 3.1498 | 3.9033 | +1.3 | −0.2 |
| +xz | 3.4 | −58.2517 | 3.1495 | 3.9035 | +1.1 | +0.1 |
| +xy | 8.0 | −58.2517 | 3.1861 | 3.9029 | +37.6 | −0.6 |

A deformation potential is the size of a level's shift over the strain. AMSET takes each level's own. To sum them up, each level counts by exp(−ΔE/30 meV), where ΔE is its distance from the edge. These levels have 100% of the weight at the holes' edge, with their potentials in eV:

| Level | k | ΔE (meV) | Weight | xx | yy | zz | yz | xz | xy |
| --- | --- | --- | --- | --- | --- | --- | --- | --- | --- |
| V1 | (0, 0, 0) | 0 | 0.165 | 0.96 | 0.93 | 2.75 | 0.13 | 0.11 | 3.76 |
| V1 | (0, 0, 0.333) | 0 | 0.165 | 0.96 | 0.93 | 2.75 | 0.13 | 0.11 | 3.76 |
| V1 | (0, 0, −0.333) | 0 | 0.165 | 0.96 | 0.93 | 2.75 | 0.13 | 0.11 | 3.76 |
| V2 | (0, 0, 0) | 1 | 0.160 | 8.25 | 8.33 | 2.77 | 0.14 | 0.12 | 3.73 |
| V2 | (0, 0, 0.333) | 1 | 0.160 | 8.25 | 8.33 | 2.77 | 0.15 | 0.12 | 3.73 |
| V2 | (0, 0, −0.333) | 1 | 0.160 | 8.25 | 8.33 | 2.77 | 0.15 | 0.12 | 3.73 |
| V3 | (0, 0, 0) | 117 | 0.003 | 0.75 | 0.67 | 0.69 | 0.23 | 0.06 | 3.72 |
| V3 | (0, 0, 0.333) | 117 | 0.003 | 0.75 | 0.67 | 0.69 | 0.23 | 0.06 | 3.72 |
| V3 | (0, 0, −0.333) | 117 | 0.003 | 0.75 | 0.67 | 0.69 | 0.23 | 0.06 | 3.72 |
| V4 | (0, 0, 0) | 117 | 0.003 | 5.47 | 5.32 | 0.67 | 0.02 | 0.19 | 0.78 |
| V4 | (0, 0, 0.333) | 117 | 0.003 | 5.47 | 5.32 | 0.67 | 0.02 | 0.19 | 0.78 |
| V4 | (0, 0, −0.333) | 117 | 0.003 | 5.47 | 5.32 | 0.67 | 0.02 | 0.19 | 0.78 |

The mean over all the levels is:

```
    4.52     3.71     0.12
    3.71     4.54     0.14
    0.12     0.14     2.71
```

These levels have 100% of the weight at the electrons' edge, with their potentials in eV:

| Level | k | ΔE (meV) | Weight | xx | yy | zz | yz | xz | xy |
| --- | --- | --- | --- | --- | --- | --- | --- | --- | --- |
| C1 | (0, 0, 0) | 0 | 0.547 | 4.93 | 4.95 | 0.07 | 0.02 | 0.01 | 0.06 |
| C1 | (0, 0, 0.333) | 27 | 0.225 | 4.85 | 4.89 | 0.26 | 0.02 | 0.01 | 0.06 |
| C1 | (0, 0, −0.333) | 27 | 0.225 | 4.85 | 4.89 | 0.26 | 0.02 | 0.01 | 0.06 |

The mean over all the levels is:

```
    4.90     0.06     0.01
    0.06     4.93     0.02
    0.01     0.02     0.16
```

### The undoped crystal, and its dopants

A band holds carriers as N = 2(m kT/2πħ²)^(3/2) levels at its edge would, with m the density-of-states mass above. Heat then excites nᵢ = √(N_c N_v) exp(−E_g/2kT) of each kind. The gap is 0.756 + 0.717 = 1.473 eV, with the correction from the dielectric-dependent hybrid of r²SCAN, and is kept at its value for atoms at rest. Hybrids differ in how much exact exchange they mix in, and so in the gap. In the calculation of this polymorph's optics, HSE06 widens it by 1.121 − 0.722 = 0.399 eV. That would multiply nᵢ at 300 K by exp((0.717 − 0.399) eV/2kT), which is about 470, and shows how uncertain nᵢ is.

| T (K) | N_c (per cm³) | N_v (per cm³) | E_g/2kT | nᵢ (per cm³) | Fermi level above the valence top (eV) |
| --- | --- | --- | --- | --- | --- |
| 300 | 2.19×10¹⁸ | 1.64×10¹⁹ | 28.48 | 2.55×10⁶ | 0.762 |
| 600 | 6.09×10¹⁸ | 3.82×10¹⁹ | 14.24 | 9.96×10¹² | 0.784 |
| 900 | 1.17×10¹⁹ | 7.05×10¹⁹ | 9.49 | 2.16×10¹⁵ | 0.806 |

A singly charged acceptor that kept the band's shape would hold one of its holes as a hydrogen atom does. With the mean static permittivity of 13.34, it is bound by 13.606 eV × 0.547/13.34² = 41.8 meV, at a radius of 0.529 Å × 13.34/0.547 = 13 Å. The band is far from round, and a carrier that can't spread along one axis is bound more tightly, so this is rough.

A singly charged donor that kept the band's shape would hold one of its electrons as a hydrogen atom does. With the mean static permittivity of 13.34, it is bound by 13.606 eV × 0.218/13.34² = 16.6 meV, at a radius of 0.529 Å × 13.34/0.218 = 32 Å.

Doping fills the band, which moves the absorption edge up once the Fermi level is inside it, and the free carriers reflect light below their plasma energy ħ√((σ/τ)/(ε_vac ε∞)), where ε_vac is the vacuum's permittivity. Carriers with a mass over 3 are left out. With a mean ε∞ of 7.30, at 300 K:

| Carriers | Per cm³ | Fermi level into the band (eV) | Mean σ/τ (10¹⁶ S/(m s)) | Plasma energy (eV) |
| --- | --- | --- | --- | --- |
| holes | 10¹⁸ | −0.071 | 5.14 | 0.0186 |
| holes | 10¹⁹ | −0.005 | 50.7 | 0.0583 |
| holes | 10²⁰ | +0.127 | 446 | 0.173 |
| holes | 10²¹ | +0.453 | 4330 | 0.539 |
| electrons | 10¹⁸ | −0.016 | 12.7 | 0.0292 |
| electrons | 10¹⁹ | +0.080 | 114 | 0.0876 |
| electrons | 10²⁰ | +0.360 | 923 | 0.249 |

### The Hall effect

With one kind of carrier alone, a Hall measurement gives n/r in place of the carriers' density n. With one time between collisions, the factor r is 1 for a single parabolic band, and departs from it where bands are warped or where light and heavy carriers conduct together. The sums were taken on a mesh of 147×147×11. For each carrier, S is the sum of v²(−∂f/∂E) along an axis, in 1/mₑ, and A is that of the slopes times the band's curvature in the plane of two axes, in 1/mₑ². For a field along axis 3, r₃ = A₁₂/(S₁S₂), and likewise for the others. None is given where the carriers would have to move along an axis with a mass over 3, since they would hop. A time that changes with energy would raise r.

For holes, axes 1, 2 and 3 lie along [1 −2 0], [−1 0 0] and [0 0 1].

| T (K) | Per cm³ | S₁ | S₂ | S₃ | A₂₃ | A₁₃ | A₁₂ | r₃ |
| --- | --- | --- | --- | --- | --- | --- | --- | --- |
| 300 | 10¹⁷ | 2.760 | 2.726 | 2.200×10⁻⁶ | 5.629×10⁻⁶ | 5.927×10⁻⁷ | 14.80 | 1.97 |
| 300 | 10¹⁹ | 2.713 | 2.684 | 2.035×10⁻⁶ | 5.326×10⁻⁶ | 1.195×10⁻⁶ | 13.91 | 1.91 |
| 300 | 10²⁰ | 2.376 | 2.370 | 4.038×10⁻⁶ | 9.953×10⁻⁶ | 6.500×10⁻⁶ | 7.886 | 1.40 |
| 600 | 10¹⁷ | 2.521 | 2.505 | 4.725×10⁻⁶ | 1.178×10⁻⁵ | 8.292×10⁻⁶ | 10.79 | 1.71 |
| 600 | 10¹⁹ | 2.495 | 2.481 | 5.026×10⁻⁶ | 1.251×10⁻⁵ | 9.171×10⁻⁶ | 10.36 | 1.67 |
| 600 | 10²⁰ | 2.330 | 2.326 | 9.214×10⁻⁶ | 2.253×10⁻⁵ | 1.931×10⁻⁵ | 7.946 | 1.47 |
| 900 | 10¹⁷ | 2.389 | 2.380 | 1.147×10⁻⁵ | 2.693×10⁻⁶ | −3.095×10⁻⁶ | 8.979 | 1.58 |
| 900 | 10¹⁹ | 2.377 | 2.369 | 1.193×10⁻⁵ | 2.430×10⁻⁶ | −3.467×10⁻⁶ | 8.805 | 1.56 |
| 900 | 10²⁰ | 2.300 | 2.297 | 1.616×10⁻⁵ | −1.672×10⁻⁶ | −8.978×10⁻⁶ | 7.822 | 1.48 |

For electrons, axes 1, 2 and 3 lie along [−1 0 0], [−1 2 0] and [0 0 1].

| T (K) | Per cm³ | S₁ | S₂ | S₃ | A₂₃ | A₁₃ | A₁₂ | r₁ | r₂ | r₃ |
| --- | --- | --- | --- | --- | --- | --- | --- | --- | --- | --- |
| 300 | 10¹⁷ | 6.201 | 6.197 | 1.390 | 9.008 | 9.019 | 38.55 | 1.05 | 1.05 | 1.00 |
| 300 | 10¹⁹ | 5.829 | 5.826 | 0.5191 | 3.210 | 3.208 | 34.04 | 1.06 | 1.06 | 1.00 |
| 300 | 10²⁰ | 4.789 | 4.786 | 0.2461 | 1.375 | 1.342 | 23.39 | 1.17 | 1.14 | 1.02 |
| 600 | 10¹⁷ | 5.775 | 5.772 | 0.7299 | 4.602 | 4.600 | 33.60 | 1.09 | 1.09 | 1.01 |
| 600 | 10¹⁹ | 5.543 | 5.539 | 0.4825 | 2.956 | 2.947 | 30.96 | 1.11 | 1.10 | 1.01 |
| 600 | 10²⁰ | 4.651 | 4.648 | 0.2310 | 1.286 | 1.257 | 22.46 | 1.20 | 1.17 | 1.04 |
| 900 | 10¹⁷ | 5.361 | 5.358 | 0.5052 | 3.104 | 3.093 | 29.47 | 1.15 | 1.14 | 1.03 |
| 900 | 10¹⁹ | 5.193 | 5.190 | 0.4116 | 2.479 | 2.465 | 27.76 | 1.16 | 1.15 | 1.03 |

### Limits

A mass's error bar is its largest change when a tenth of the k-points is left out of the fit. That covers the sampling alone, and not the functional or the model. Along [0 0 1] the holes' mass is over 3, so their motion that way would be by hopping, and band transport's values along it aren't to be believed. Spin–orbit coupling is left out of F2-1, though heavy elements make up much of a band edge in the run that relaxed the cell, so that side's mass is uncertain. No Boltzmann mobility is given. It would need the elastic constants of this cell from DFT. Whether the crystal can be doped is a question for its defects.

## Thermoelectric transport in NaZn2AsSe (F2-1)

The bands are VASP's, in r²SCAN, with a Hubbard U where the polymorph has one.

The values are those of state F2-1, which stands for the polymorph. The bands, and any rates of scattering, are those of the calculation of the carriers.

### From the bands alone

The Seebeck coefficient S is the mean entropy that a carrier takes with it, over its charge. It depends on how the time between collisions changes with energy, and not on its size, so with few carriers, all of one kind, the bands nearly settle it. Rigid bands are filled to each doping. Two simple models show how much it hangs on the scattering: one time for all carriers, and a rate in proportion to the density of states, as sound waves give. σ/τ is the conductivity for each second of that one time. A mean S is tr(σS)/tr σ, in which each direction counts by its conductivity, so off-diagonal terms can put it outside the three entries shown. The second model's rate can turn the sign of S, which is that model's doing and no prediction. Where heat excites about as many carriers as the doping gives, electrons and holes cancel in S, which then hangs on the gap and on the ratio of their times.

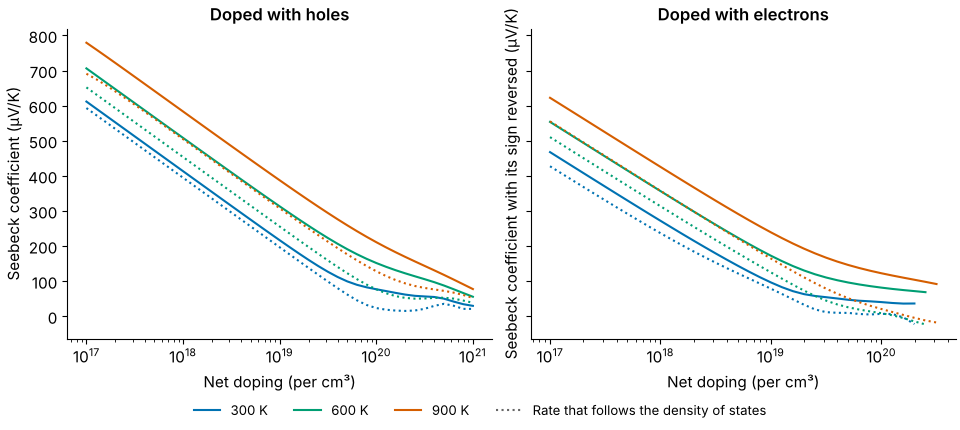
The Seebeck coefficient of NaZn2AsSe (F2-1) from its bands alone, for grains side by side. Solid lines give every carrier the same time between collisions, and dotted ones a rate of scattering in proportion to the density of states.

With holes, BoltzTraP2's sums give the following, with S in μV/K:

| T (K) | Net doping per cm³ | Fermi level into the band (eV) | S xx | S yy | S zz | Mean S | Mean S in the second model | σ/τ (S/(m s)) |
| --- | --- | --- | --- | --- | --- | --- | --- | --- |
| 300 | 10¹⁷ | −0.132 | +612 | +611 | +611 | +612 | +593 | 5.15×10¹⁵ |
| 300 | 3×10¹⁷ | −0.103 | +517 | +517 | +516 | +517 | +499 | 1.54×10¹⁶ |
| 300 | 10¹⁸ | −0.071 | +414 | +413 | +413 | +413 | +395 | 5.14×10¹⁶ |
| 300 | 3×10¹⁸ | −0.042 | +319 | +319 | +320 | +319 | +300 | 1.54×10¹⁷ |
| 300 | 10¹⁹ | −0.005 | +217 | +216 | +226 | +217 | +197 | 5.07×10¹⁷ |
| 300 | 3×10¹⁹ | +0.040 | +131 | +130 | +199 | +130 | +103 | 1.47×10¹⁸ |
| 300 | 10²⁰ | +0.127 | +77 | +77 | +257 | +77 | +24 | 4.46×10¹⁸ |
| 300 | 3×10²⁰ | +0.242 | +57 | +57 | +79 | +57 | +20 | 1.22×10¹⁹ |
| 300 | 10²¹ | +0.453 | +30 | +30 | +124 | +30 | +21 | 4.33×10¹⁹ |
| 600 | 10¹⁷ | −0.307 | +707 | +706 | +882 | +706 | +652 | 4.72×10¹⁵ |
| 600 | 3×10¹⁷ | −0.250 | +612 | +611 | +791 | +612 | +557 | 1.42×10¹⁶ |
| 600 | 10¹⁸ | −0.188 | +509 | +508 | +690 | +508 | +454 | 4.72×10¹⁶ |
| 600 | 3×10¹⁸ | −0.130 | +415 | +414 | +597 | +414 | +359 | 1.41×10¹⁷ |
| 600 | 10¹⁹ | −0.063 | +314 | +313 | +497 | +313 | +256 | 4.67×10¹⁷ |
| 600 | 3×10¹⁹ | +0.005 | +227 | +226 | +408 | +227 | +163 | 1.38×10¹⁸ |
| 600 | 10²⁰ | +0.102 | +152 | +152 | +289 | +152 | +77 | 4.37×10¹⁸ |
| 600 | 3×10²⁰ | +0.227 | +108 | +108 | +166 | +108 | +50 | 1.25×10¹⁹ |
| 600 | 10²¹ | +0.449 | +56 | +56 | +237 | +56 | +39 | 4.30×10¹⁹ |
| 900 | 10¹⁷ | −0.509 | +780 | +779 | −1115 | +779 | +691 | 4.49×10¹⁵ |
| 900 | 3×10¹⁷ | −0.423 | +687 | +687 | −604 | +687 | +607 | 1.34×10¹⁶ |
| 900 | 10¹⁸ | −0.330 | +584 | +583 | +516 | +584 | +505 | 4.48×10¹⁶ |
| 900 | 3×10¹⁸ | −0.244 | +490 | +489 | +768 | +489 | +410 | 1.34×10¹⁷ |
| 900 | 10¹⁹ | −0.147 | +388 | +387 | +696 | +388 | +308 | 4.46×10¹⁷ |
| 900 | 3×10¹⁹ | −0.054 | +298 | +298 | +602 | +298 | +217 | 1.33×10¹⁸ |
| 900 | 10²⁰ | +0.064 | +211 | +211 | +497 | +211 | +128 | 4.32×10¹⁸ |
| 900 | 3×10²⁰ | +0.204 | +147 | +147 | +426 | +147 | +82 | 1.27×10¹⁹ |
| 900 | 10²¹ | +0.440 | +78 | +78 | +390 | +78 | +52 | 4.22×10¹⁹ |

With four different tenths of the k-points left out of the fit, the mean S at 300 K and 10¹⁹ holes per cm³ is +216.8, +216.8, +227.3 and +216.8.

With electrons, BoltzTraP2's sums give the following, with S in μV/K:

| T (K) | Net doping per cm³ | Fermi level into the band (eV) | S xx | S yy | S zz | Mean S | Mean S in the second model | σ/τ (S/(m s)) |
| --- | --- | --- | --- | --- | --- | --- | --- | --- |
| 300 | 10¹⁷ | −0.079 | −475 | −475 | −403 | −468 | −427 | 1.29×10¹⁶ |
| 300 | 3×10¹⁷ | −0.050 | −381 | −381 | −308 | −374 | −335 | 3.87×10¹⁶ |
| 300 | 10¹⁸ | −0.016 | −279 | −279 | −205 | −272 | −237 | 1.27×10¹⁷ |
| 300 | 3×10¹⁸ | +0.020 | −189 | −189 | −113 | −183 | −156 | 3.70×10¹⁷ |
| 300 | 10¹⁹ | +0.080 | −99 | −99 | −37 | −97 | −79 | 1.14×10¹⁸ |
| 300 | 3×10¹⁹ | +0.187 | −54 | −54 | −89 | −55 | −13 | 3.10×10¹⁸ |
| 300 | 10²⁰ | +0.360 | −42 | −42 | +4 | −41 | −7 | 9.23×10¹⁸ |
| 600 | 10¹⁷ | −0.212 | −558 | −558 | −492 | −554 | −510 | 1.15×10¹⁶ |
| 600 | 3×10¹⁷ | −0.155 | −463 | −463 | −398 | −459 | −416 | 3.45×10¹⁶ |
| 600 | 10¹⁸ | −0.090 | −360 | −360 | −296 | −357 | −314 | 1.15×10¹⁷ |
| 600 | 3×10¹⁸ | −0.027 | −268 | −268 | −208 | −265 | −222 | 3.39×10¹⁷ |
| 600 | 10¹⁹ | +0.056 | −174 | −174 | −134 | −173 | −125 | 1.09×10¹⁸ |
| 600 | 3×10¹⁹ | +0.168 | −113 | −113 | −99 | −112 | −48 | 3.03×10¹⁸ |
| 600 | 10²⁰ | +0.341 | −84 | −84 | −10 | −82 | −9 | 8.95×10¹⁸ |
| 900 | 10¹⁷ | −0.369 | −625 | −625 | −562 | −622 | −555 | 1.06×10¹⁶ |
| 900 | 3×10¹⁷ | −0.283 | −531 | −531 | −468 | −528 | −461 | 3.16×10¹⁶ |
| 900 | 10¹⁸ | −0.188 | −428 | −428 | −366 | −426 | −358 | 1.05×10¹⁷ |
| 900 | 3×10¹⁸ | −0.098 | −336 | −336 | −276 | −334 | −264 | 3.13×10¹⁷ |
| 900 | 10¹⁹ | +0.010 | −241 | −241 | −187 | −239 | −165 | 1.01×10¹⁸ |
| 900 | 3×10¹⁹ | +0.133 | −171 | −171 | −119 | −170 | −82 | 2.87×10¹⁸ |
| 900 | 10²⁰ | +0.306 | −125 | −125 | −34 | −123 | −21 | 8.37×10¹⁸ |
| 900 | 3×10²⁰ | +0.485 | −94 | −94 | +17 | −93 | +17 | 1.99×10¹⁹ |

With four different tenths of the k-points left out of the fit, the mean S at 300 K and 10¹⁹ electrons per cm³ is −96.1, −96.5, −92.7 and −96.4.

### Limits

The error bar on a Seebeck coefficient from the bands alone is its largest change when a tenth of the k-points is left out of the fit. That covers the sampling alone, and not the functional or the model. Along [0 0 1] the holes' mass is over 3, so their motion that way would be by hopping, and band transport's values along it aren't to be believed. Spin–orbit coupling is left out of F2-1, though heavy elements make up much of a band edge in the run that relaxed the cell, so that side's mass is uncertain. No power factor is given. It would need the elastic constants of this cell from DFT. The bands are taken as rigid, and as they are at 0 K. Whether the crystal can be doped so far, or survives these temperatures, isn't decided here.
